# Simulated properties of Cs6SrCaEuHg2PbCl18, polymorph F1 (part 2 of 2)

The nominal charges in Cs6SrCaEuHg2PbCl18 are Cs +1, Sr +2, Ca +2, Eu +2, Hg +2, Pb +2 and Cl -1. A structure search gave the polymorphs and their orderings their names. “The learned potential” is the interatomic potential of that search. PET-MAD and PET-OMat are open learned potentials, and are named wherever they're used. Our DFT code, like VASP, is a plane-wave DFT code. These logs supplement a report on the compound, whose other calculations supply the inputs that aren't derived here.

F1-1, one ordering of polymorph F1, as relaxed in r²SCAN+rVV10 with no U, in fractional coordinates:
P4bm; a 7.590, b 7.590, c 33.214, α 90.0, β 90.0, γ 90.0
Cs 2b 0.500 0.000 0.576
Cs 2b 0.000 0.500 0.091
Cs 2b 0.000 0.500 0.246
Cs 2b 0.500 0.000 0.758
Cs 2b 0.500 0.000 0.908
Cs 2b 0.000 0.500 0.427
Sr 2a 0.500 0.500 0.336
Ca 2a 0.500 0.500 0.168
Eu 2a 0.000 0.000 0.001
Hg 2a 0.000 0.000 0.833
Hg 2a 0.500 0.500 0.502
Pb 2a 0.000 0.000 0.667
Cl 4c 0.170 0.330 0.668
Cl 4c 0.821 0.321 0.003
Cl 4c 0.253 0.753 0.166
Cl 4c 0.750 0.750 0.501
Cl 2a 0.000 0.000 0.581
Cl 2a 0.500 0.500 0.085
Cl 4c 0.672 0.828 0.334
Cl 4c 0.750 0.250 0.836
Cl 2a 0.500 0.500 0.248
Cl 2a 0.000 0.000 0.753
Cl 2a 0.000 0.000 0.919
Cl 2a 0.500 0.500 0.421
Cs has 10 Cl at 3.45–3.81 Å; Sr has 6 Cl at 2.81–2.91 Å; Ca has 6 Cl at 2.67–2.74 Å; Eu has 6 Cl at 2.72–2.82 Å; Hg has 6 Cl at 2.63–2.83 Å; Pb has 6 Cl at 2.82–2.86 Å.
By those neighbours, the Cs polyhedra share corners, edges and faces with one another and form a three-dimensional network; the Sr polyhedra share corners with one another and form sheets; the Ca polyhedra share corners with one another and form sheets; the Eu polyhedra share corners with one another and form sheets; the Hg polyhedra share corners with one another and form sheets; the Pb polyhedra share corners with one another and form sheets. All the bonds between cations and anions together form a three-dimensional network.

F1-441, an ordering of polymorph F1, as partly relaxed in r²SCAN+rVV10 with no U, in fractional coordinates:
P1; a 7.624, b 7.626, c 33.238, α 90.0, β 89.9, γ 90.0
Cs 0.001 0.500 0.586
Cs 0.499 0.004 0.087
Cs 0.502 0.002 0.253
Cs 0.999 0.498 0.735
Cs 0.999 0.492 0.910
Cs 0.503 0.000 0.435
Cs 0.502 0.001 0.586
Cs 0.002 0.503 0.087
Cs 0.000 0.502 0.253
Cs 0.500 0.000 0.736
Cs 0.494 0.992 0.910
Cs 0.005 0.501 0.435
Sr 0.501 0.503 0.170
Sr 0.502 0.501 0.342
Ca 0.001 0.002 0.171
Ca 0.498 0.496 0.826
Eu 0.002 0.001 0.340
Eu 0.997 0.995 0.828
Hg 0.503 0.498 0.507
Hg 0.003 0.998 0.506
Hg 0.000 0.999 0.663
Hg 0.499 0.500 0.664
Pb 0.998 0.000 0.000
Pb 0.499 0.500 0.996
Cl 0.744 0.256 0.665
Cl 0.672 0.826 0.999
Cl 0.198 0.292 0.170
Cl 0.253 0.751 0.507
Cl 0.998 0.002 0.585
Cl 0.497 0.503 0.084
Cl 0.176 0.683 0.339
Cl 0.756 0.757 0.664
Cl 0.697 0.791 0.827
Cl 0.291 0.806 0.171
Cl 0.504 0.501 0.255
Cl 0.005 0.994 0.746
Cl 0.824 0.325 0.000
Cl 0.319 0.176 0.340
Cl 0.251 0.249 0.506
Cl 0.792 0.296 0.827
Cl 0.992 0.998 0.912
Cl 0.501 0.502 0.426
Cl 0.257 0.742 0.664
Cl 0.322 0.175 0.998
Cl 0.804 0.713 0.170
Cl 0.754 0.248 0.505
Cl 0.502 0.500 0.585
Cl 0.003 0.001 0.088
Cl 0.829 0.320 0.340
Cl 0.244 0.242 0.664
Cl 0.295 0.204 0.829
Cl 0.711 0.199 0.170
Cl 0.999 0.003 0.254
Cl 0.494 0.499 0.746
Cl 0.173 0.675 0.998
Cl 0.684 0.827 0.339
Cl 0.754 0.750 0.506
Cl 0.205 0.697 0.829
Cl 0.503 0.496 0.909
Cl 0.007 0.998 0.423
Cs has 8 to 12 Cl at 3.46–4.14 Å (uncounted ones from 4.21); Sr has 6 Cl at 2.79–2.88 Å; Ca has 6 Cl at 2.66–2.77 Å; Eu has 6 Cl at 2.73–2.84 Å; Hg has 6 Cl at 2.60–2.77 Å; Pb has 6 Cl at 2.81–2.92 Å.
By those neighbours, the Cs polyhedra share corners, edges and faces with one another and form a three-dimensional network; the Sr polyhedra share corners with one another and form isolated groups; no two Ca share an anion; no two Eu share an anion; the Hg polyhedra share corners with one another and form sheets; the Pb polyhedra share corners with one another and form sheets. All the bonds between cations and anions together form a three-dimensional network.

A calculation below may use another cell or other axes, or relax the structure again.

## Thermal expansion and heat capacity of polymorph F1

The phonons here are calculated in the learned interatomic potential that was used for the structure search.

A harmonic crystal doesn't expand. A real one does because its frequencies change with strain, so that straining it can lower the phonons' free energy at the cost of some elastic energy. Two routes are taken. The first expands to first order about the static structure, which gives every direction. The second finds the least of the free energy over several volumes, which also gives the bulk modulus against temperature, but it keeps the static shape of the cell at each volume. Neither includes the change of frequency that the phonons' own amplitudes bring.

Polymorph F1 is an ensemble of orderings. The values are for ordering F1-1 (P4bm, 60 atoms) and ordering F1-441 (P1, 60 atoms), which stand for 63% and 34% of its weight at 300 K, each for itself and for any uncalculated orderings that are assigned to it. Its values are their averages with those weights, scaled to add up to one, at every temperature, and a spread is their weighted standard deviation. Each is a periodic ordering, so disorder within a crystal isn't included.

### Ordering F1-1

The ordering (P4bm, 60 atoms) was taken from DFT and relaxed again in the learned potential, since phonons need a structure at rest in the forces that are used. Its volume went from 31.893 to 31.556 Å³ per atom, a change of −1.1%, and the furthest that an atom moved within the cell was 0.232 Å. The conventional cell is then a = 7.603, b = 7.603 and c = 32.757 Å, with α = 90.0°, β = 90.0° and γ = 90.0°.

The force constants come from moving each of the 60 atoms of the primitive cell by ±0.02 Å along three axes, in a supercell of 1380 atoms whose shortest repeat is 38.0 Å. On a mesh of 10×10×2 wave vectors, which avoids Γ, the frequencies reach 9.32 THz and average 3.16 THz. As interpolated, the lowest is imaginary, at 0.47i THz, and the 0.11% of the modes that are imaginary or under 0.1 THz are left out of every sum.

The softest interpolated modes were calculated again in supercells that hold their wave vectors, which are given in the conventional cell's reciprocal axes.

| q | Atoms in the supercell | Lowest mode as interpolated (THz) | Calculated directly (THz) |
| --- | --- | --- | --- |
| (1/2, 1/2, 0) | 120 | 0.51i | 0.45i |

The mesh's modes are spread as follows, per atom of the crystal. Each mode is divided among the elements by their shares of its kinetic energy.

| Frequency (THz) | All | Cl | Ca | Sr | Cs | Eu | Hg | Pb |
| --- | --- | --- | --- | --- | --- | --- | --- | --- |
| 0.00 to 0.31 | 0.0040 | 0.0019 | 0.0000 | 0.0001 | 0.0014 | 0.0001 | 0.0003 | 0.0002 |
| 0.31 to 0.62 | 0.0423 | 0.0159 | 0.0003 | 0.0006 | 0.0177 | 0.0011 | 0.0049 | 0.0020 |
| 0.62 to 0.93 | 0.1202 | 0.0395 | 0.0004 | 0.0015 | 0.0534 | 0.0036 | 0.0124 | 0.0093 |
| 0.93 to 1.24 | 0.3708 | 0.0798 | 0.0005 | 0.0040 | 0.2373 | 0.0103 | 0.0243 | 0.0146 |
| 1.24 to 1.55 | 0.2402 | 0.0717 | 0.0005 | 0.0054 | 0.1171 | 0.0089 | 0.0228 | 0.0138 |
| 1.55 to 1.86 | 0.2398 | 0.1288 | 0.0018 | 0.0048 | 0.0733 | 0.0060 | 0.0194 | 0.0057 |
| 1.86 to 2.17 | 0.2180 | 0.1301 | 0.0013 | 0.0043 | 0.0411 | 0.0091 | 0.0228 | 0.0093 |
| 2.17 to 2.49 | 0.2145 | 0.1358 | 0.0012 | 0.0062 | 0.0209 | 0.0115 | 0.0274 | 0.0114 |
| 2.49 to 2.80 | 0.2462 | 0.1754 | 0.0011 | 0.0068 | 0.0181 | 0.0076 | 0.0321 | 0.0051 |
| 2.80 to 3.11 | 0.1982 | 0.1540 | 0.0017 | 0.0036 | 0.0098 | 0.0062 | 0.0125 | 0.0103 |
| 3.11 to 3.42 | 0.1908 | 0.1514 | 0.0059 | 0.0078 | 0.0041 | 0.0080 | 0.0062 | 0.0075 |
| 3.42 to 3.73 | 0.1432 | 0.1174 | 0.0033 | 0.0088 | 0.0022 | 0.0041 | 0.0052 | 0.0023 |
| 3.73 to 4.04 | 0.0772 | 0.0585 | 0.0028 | 0.0050 | 0.0009 | 0.0037 | 0.0013 | 0.0049 |
| 4.04 to 4.35 | 0.0520 | 0.0397 | 0.0025 | 0.0019 | 0.0004 | 0.0056 | 0.0003 | 0.0017 |
| 4.35 to 4.66 | 0.0357 | 0.0256 | 0.0014 | 0.0033 | 0.0002 | 0.0047 | 0.0001 | 0.0002 |
| 4.66 to 4.97 | 0.0280 | 0.0201 | 0.0030 | 0.0044 | 0.0001 | 0.0001 | 0.0001 | 0.0002 |
| 4.97 to 5.28 | 0.0488 | 0.0231 | 0.0112 | 0.0119 | 0.0002 | 0.0019 | 0.0003 | 0.0002 |
| 5.28 to 5.59 | 0.0315 | 0.0201 | 0.0050 | 0.0056 | 0.0001 | 0.0003 | 0.0002 | 0.0001 |
| 5.59 to 5.90 | 0.0163 | 0.0142 | 0.0018 | 0.0000 | 0.0000 | 0.0000 | 0.0003 | 0.0001 |
| 5.90 to 6.21 | 0.0293 | 0.0270 | 0.0014 | 0.0001 | 0.0000 | 0.0000 | 0.0006 | 0.0001 |
| 6.21 to 6.52 | 0.0163 | 0.0132 | 0.0026 | 0.0001 | 0.0001 | 0.0001 | 0.0001 | 0.0003 |
| 6.52 to 6.83 | 0.0862 | 0.0777 | 0.0012 | 0.0011 | 0.0000 | 0.0042 | 0.0018 | 0.0002 |
| 6.83 to 7.15 | 0.0632 | 0.0511 | 0.0066 | 0.0032 | 0.0001 | 0.0011 | 0.0011 | 0.0001 |
| 7.15 to 7.46 | 0.0573 | 0.0453 | 0.0056 | 0.0049 | 0.0001 | 0.0011 | 0.0003 | 0.0001 |
| 7.46 to 7.77 | 0.0477 | 0.0403 | 0.0038 | 0.0022 | 0.0001 | 0.0003 | 0.0008 | 0.0002 |
| 7.77 to 8.08 | 0.0643 | 0.0570 | 0.0039 | 0.0012 | 0.0001 | 0.0002 | 0.0017 | 0.0002 |
| 8.08 to 8.39 | 0.0480 | 0.0383 | 0.0089 | 0.0004 | 0.0000 | 0.0001 | 0.0003 | 0.0000 |
| 8.39 to 8.70 | 0.0393 | 0.0277 | 0.0108 | 0.0006 | 0.0000 | 0.0001 | 0.0001 | 0.0000 |
| 8.70 to 9.01 | 0.0157 | 0.0103 | 0.0052 | 0.0001 | 0.0000 | 0.0000 | 0.0000 | 0.0000 |
| 9.01 to 9.32 | 0.0117 | 0.0072 | 0.0043 | 0.0001 | 0.0000 | 0.0000 | 0.0000 | 0.0000 |

#### Heat capacity and entropy

With x = hν/kT, a mode adds k·x²eˣ/(eˣ − 1)² to the heat capacity, k[x/(eˣ − 1) − ln(1 − e⁻ˣ)] to the entropy, and hν/2 + kT ln(1 − e⁻ˣ) to the free energy. These are averaged over the mesh, and given per atom. The mean square frequency is 14.71 THz², which corresponds to a Debye temperature of (h/k)·√(5⟨ν²⟩/3) = 238 K.

| T (K) | Free energy (meV) | Energy (meV) | Entropy (k) | Cv (k) | Cv (J/(g K)) |
| --- | --- | --- | --- | --- | --- |
| 0 | 19.58 | 19.58 | 0.0000 | 0.0000 | 0.0000 |
| 30 | 19.04 | 20.67 | 0.6276 | 1.0711 | 0.1150 |
| 40 | 18.35 | 21.75 | 0.9869 | 1.4281 | 0.1533 |
| 50 | 17.35 | 23.10 | 1.3362 | 1.7005 | 0.1825 |
| 75 | 13.60 | 27.30 | 2.1192 | 2.1495 | 0.2307 |
| 100 | 8.31 | 32.24 | 2.7768 | 2.4133 | 0.2591 |
| 125 | 1.71 | 37.62 | 3.3344 | 2.5777 | 0.2767 |
| 150 | −6.00 | 43.30 | 3.8144 | 2.6845 | 0.2882 |
| 200 | −24.21 | 55.16 | 4.6056 | 2.8071 | 0.3013 |
| 250 | −45.47 | 67.41 | 5.2395 | 2.8706 | 0.3082 |
| 300 | −69.21 | 79.86 | 5.7664 | 2.9072 | 0.3121 |
| 350 | −95.05 | 92.44 | 6.2164 | 2.9301 | 0.3145 |
| 400 | −122.70 | 105.10 | 6.6087 | 2.9452 | 0.3162 |
| 450 | −151.93 | 117.81 | 6.9562 | 2.9558 | 0.3173 |
| 500 | −182.59 | 130.57 | 7.2681 | 2.9634 | 0.3181 |
| 600 | −247.62 | 156.15 | 7.8093 | 2.9734 | 0.3192 |
| 700 | −316.95 | 181.80 | 8.2682 | 2.9795 | 0.3199 |
| 800 | −389.95 | 207.50 | 8.6663 | 2.9835 | 0.3203 |
| 900 | −466.17 | 233.22 | 9.0179 | 2.9863 | 0.3206 |
| 1000 | −545.26 | 258.96 | 9.3326 | 2.9882 | 0.3208 |

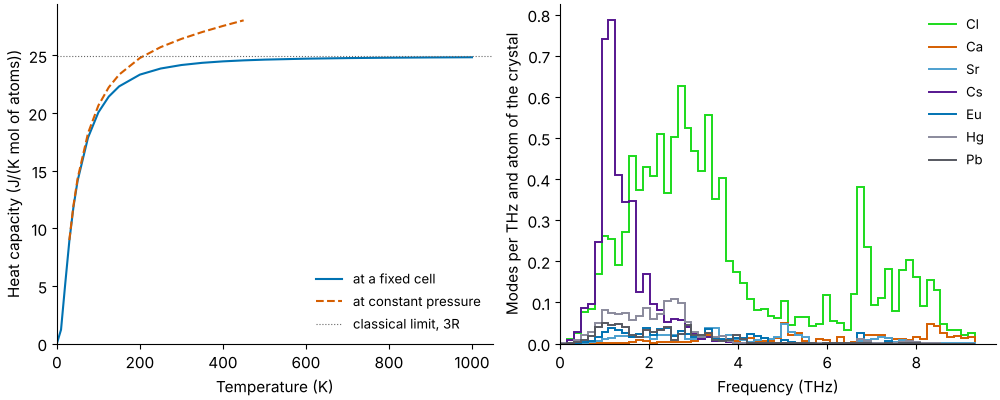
The lattice's heat capacity in ordering F1-1 (left), and the density of the phonons from which it comes, divided among the elements by their shares of each mode's kinetic energy (right). The curve at constant pressure ends before the strain from warming passes 1.7% in the mean or 3% in one direction.

#### Stiffness

The cell was strained by ±0.6% in each of the six Voigt directions, with shears as engineering strains, and its atoms were relaxed each time. x, y and z are the Cartesian axes in which the conventional cell's unit vectors are a = (1.000, 0.000, 0.000), b = (0.000, 1.000, 0.000), c = (0.000, 0.000, 1.000). Stresses are in GPa, and positive in tension.

| Strain | xx | yy | zz | yz | xz | xy | Energy (meV/atom) | Largest shift (Å) |
| --- | --- | --- | --- | --- | --- | --- | --- | --- |
| +xx | 0.233 | 0.133 | 0.110 | 0.000 | 0.000 | 0.000 | 0.140 | 0.014 |
| −xx | −0.241 | −0.141 | −0.113 | 0.000 | 0.000 | 0.000 | 0.144 | 0.013 |
| +yy | 0.133 | 0.233 | 0.110 | 0.000 | 0.000 | 0.000 | 0.141 | 0.014 |
| −yy | −0.141 | −0.241 | −0.113 | 0.000 | 0.000 | 0.000 | 0.144 | 0.013 |
| +zz | 0.109 | 0.109 | 0.380 | 0.000 | 0.000 | 0.000 | 0.229 | 0.009 |
| −zz | −0.114 | −0.114 | −0.406 | 0.000 | 0.000 | 0.000 | 0.239 | 0.007 |
| +yz | 0.000 | 0.000 | 0.000 | 0.051 | 0.000 | 0.000 | 0.032 | 0.013 |
| −yz | 0.000 | 0.000 | 0.000 | −0.051 | 0.000 | 0.000 | 0.032 | 0.013 |
| +xz | 0.000 | 0.000 | 0.000 | 0.000 | 0.051 | 0.000 | 0.032 | 0.013 |
| −xz | 0.000 | 0.000 | 0.000 | 0.000 | −0.051 | 0.000 | 0.032 | 0.013 |
| +xy | −0.001 | −0.001 | −0.001 | 0.000 | 0.000 | 0.109 | 0.066 | 0.008 |
| −xy | −0.001 | −0.001 | −0.001 | 0.000 | 0.000 | −0.109 | 0.066 | 0.008 |

Each column of the stiffness is the difference between two such stresses over 0.012. So C₁₁ = (0.233 − (−0.241))/0.012 = 39.5 GPa. Making the matrix symmetric and giving it the relaxed structure's symmetry changes no entry by more than 0.1 GPa.

| C (GPa) | xx | yy | zz | yz | xz | xy |
| --- | --- | --- | --- | --- | --- | --- |
| xx | 39.5 | 22.8 | 18.6 | 0.0 | 0.0 | 0.0 |
| yy | 22.8 | 39.5 | 18.6 | 0.0 | 0.0 | 0.0 |
| zz | 18.6 | 18.6 | 65.5 | 0.0 | 0.0 | 0.0 |
| yz | 0.0 | 0.0 | 0.0 | 8.5 | 0.0 | 0.0 |
| xz | 0.0 | 0.0 | 0.0 | 0.0 | 8.5 | 0.0 |
| xy | 0.0 | 0.0 | 0.0 | 0.0 | 0.0 | 18.1 |

Its least eigenvalue is 8.5 GPa, so it resists every strain. Its inverse is the compliance S, and one over the sum of S's upper left nine entries is the static bulk modulus under even pressure, 28.5 GPa.

#### Grüneisen parameters

The force constants were calculated again in each of the twelve strained cells. A mode with eigenvector e and angular frequency ω then has γᵢ = −⟨e|∂D/∂εᵢ|e⟩/(2ω²) = −∂ln ω/∂εᵢ, where D is the dynamical matrix, and its volume parameter is the mean of γ along x, y and z. The optical modes at Γ are these. Each tensor is given the relaxed structure's symmetry, since a supercell can have less. Modes within 0.005 THz share their mean. No separate long-range electric term is added to the phonons, so the splitting of longitudinal from transverse optical modes is missing at Γ and rough near it.

| Mode | THz | Mostly | γ xx | γ yy | γ zz | γ volume |
| --- | --- | --- | --- | --- | --- | --- |
| 4 | 0.35 | Cs 36% | 1.45 | 1.45 | −10.18 | −2.43 |
| 5 | 0.36 | Cs 36% | 1.45 | 1.45 | −10.18 | −2.43 |
| 6 | 0.44 | Cs 44% | 0.15 | 0.15 | −2.84 | −0.85 |
| 7 | 0.44 | Cs 44% | 0.15 | 0.15 | −2.84 | −0.85 |
| 8 | 0.65 | Cl 72% | 10.16 | 10.16 | −20.22 | 0.03 |
| 9 | 0.65 | Cl 73% | 10.16 | 10.16 | −20.22 | 0.03 |
| 10 | 0.74 | Pb 35% | 2.53 | 2.53 | −2.36 | 0.90 |
| 11 | 0.74 | Pb 35% | 2.53 | 2.53 | −2.36 | 0.90 |
| 12 | 0.79 | Cs 32% | 2.39 | 2.39 | −0.95 | 1.28 |
| 13 | 0.79 | Cs 32% | 2.39 | 2.39 | −0.95 | 1.28 |
| 14 | 0.86 | Cs 51% | 4.58 | 4.58 | −6.11 | 1.02 |
| 15 | 0.86 | Cs 51% | 4.58 | 4.58 | −6.11 | 1.02 |
| 16 | 0.90 | Cl 53% | 6.27 | 6.27 | −6.68 | 1.96 |
| 17 | 0.90 | Cl 54% | 6.27 | 6.27 | −6.68 | 1.96 |
| 18 | 0.93 | Cl 96% | 14.42 | 14.42 | 170.13 | 66.33 |
| 19 | 0.95 | Cl 40% | 2.46 | 2.46 | 7.77 | 4.23 |
| 20 | 0.95 | Cs 43% | 2.46 | 2.46 | 7.77 | 4.23 |
| 21 | 0.95 | Cl 65% | 2.46 | 2.46 | 7.77 | 4.23 |
| 22 | 0.98 | Cs 54% | 3.08 | 3.08 | −1.95 | 1.41 |
| 23 | 0.98 | Cs 54% | 3.08 | 3.08 | −1.95 | 1.41 |
| 24 | 1.02 | Cl 99% | 11.66 | 11.66 | 151.84 | 58.39 |
| 25 | 1.04 | Cs 86% | 3.50 | 3.50 | 1.52 | 2.84 |
| 26 | 1.04 | Cs 87% | 3.50 | 3.50 | 1.52 | 2.84 |
| 27 | 1.05 | Cs 73% | 3.22 | 3.22 | −0.49 | 1.98 |
| 28 | 1.05 | Cs 72% | 3.22 | 3.22 | −0.49 | 1.98 |
| 29 | 1.07 | Cs 52% | 1.51 | 1.51 | 4.65 | 2.56 |
| 30 | 1.09 | Cs 72% | 1.93 | 1.93 | 1.18 | 1.68 |
| 31 | 1.09 | Cs 60% | 1.93 | 1.93 | 1.18 | 1.68 |
| 32 | 1.09 | Cs 66% | 1.93 | 1.93 | 1.18 | 1.68 |
| 33 | 1.09 | Cs 60% | 1.93 | 1.93 | 1.18 | 1.68 |
| 34 | 1.11 | Cs 75% | 0.06 | 0.06 | 2.14 | 0.75 |
| 35 | 1.13 | Cs 68% | 1.79 | 1.79 | 0.78 | 1.46 |
| 36 | 1.13 | Cs 69% | 1.79 | 1.79 | 0.78 | 1.46 |
| 37 | 1.14 | Cs 76% | 1.79 | 1.79 | 0.78 | 1.46 |
| 38 | 1.26 | Cs 57% | 0.57 | 0.57 | 0.15 | 0.43 |
| 39 | 1.26 | Cs 57% | 0.57 | 0.57 | 0.15 | 0.43 |
| 40 | 1.32 | Cl 39% | 13.83 | 13.83 | 28.20 | 18.62 |
| 41 | 1.37 | Cl 64% | 14.47 | 14.47 | 24.43 | 17.79 |
| 42 | 1.38 | Cs 58% | 1.88 | 1.88 | 1.25 | 1.67 |
| 43 | 1.38 | Cs 59% | 1.88 | 1.88 | 1.25 | 1.67 |
| 44 | 1.39 | Cs 74% | 2.79 | 2.79 | 1.05 | 2.21 |
| 45 | 1.39 | Cs 73% | 2.79 | 2.79 | 1.05 | 2.21 |
| 46 | 1.45 | Cs 55% | 2.25 | 2.25 | 0.02 | 1.51 |
| 47 | 1.46 | Cs 55% | 2.25 | 2.25 | 0.02 | 1.51 |
| 48 | 1.51 | Cs 60% | 2.89 | 2.89 | 0.91 | 2.23 |
| 49 | 1.51 | Cs 61% | 2.89 | 2.89 | 0.91 | 2.23 |
| 50 | 1.53 | Cs 52% | 2.63 | 2.63 | 0.64 | 1.96 |
| 51 | 1.53 | Cs 52% | 2.63 | 2.63 | 0.64 | 1.96 |
| 52 | 1.57 | Cs 48% | −0.04 | −0.04 | 1.86 | 0.59 |
| 53 | 1.59 | Cl 65% | 3.37 | 3.37 | −0.90 | 1.95 |
| 54 | 1.60 | Cl 65% | 3.37 | 3.37 | −0.78 | 1.98 |
| 55 | 1.63 | Cs 98% | 2.56 | 2.56 | 3.59 | 2.90 |
| 56 | 1.65 | Cs 99% | 2.71 | 2.71 | 3.46 | 2.96 |
| 57 | 1.65 | Cs 83% | 2.71 | 2.71 | 3.46 | 2.96 |
| 58 | 1.66 | Cl 77% | 4.86 | 4.86 | −3.25 | 2.16 |
| 59 | 1.67 | Cl 76% | 4.86 | 4.86 | −3.25 | 2.16 |
| 60 | 1.68 | Cs 79% | 1.64 | 1.64 | 2.52 | 1.93 |
| 61 | 1.69 | Cs 85% | 2.78 | 2.78 | 2.17 | 2.57 |
| 62 | 1.70 | Cl 72% | 4.78 | 4.78 | −3.36 | 2.07 |
| 63 | 1.70 | Cl 80% | 4.78 | 4.78 | −3.36 | 2.07 |
| 64 | 1.90 | Cs 84% | 2.44 | 2.44 | 0.72 | 1.86 |
| 65 | 1.90 | Cl 70% | 2.44 | 2.44 | 0.72 | 1.86 |
| 66 | 1.90 | Cl 74% | 2.44 | 2.44 | 0.72 | 1.86 |
| 67 | 1.93 | Cl 89% | 0.29 | 0.29 | 2.42 | 1.00 |
| 68 | 1.94 | Cl 56% | 0.29 | 0.29 | 2.42 | 1.00 |
| 69 | 1.94 | Cl 63% | 0.29 | 0.29 | 2.42 | 1.00 |
| 70 | 1.94 | Cl 99% | −0.96 | −0.96 | 4.55 | 0.88 |
| 71 | 1.95 | Hg 50% | 0.17 | 0.17 | 3.44 | 1.26 |
| 72 | 1.98 | Hg 60% | −0.61 | −0.61 | 3.46 | 0.75 |
| 73 | 2.00 | Cl 86% | 1.78 | 1.78 | 0.16 | 1.24 |
| 74 | 2.00 | Cl 86% | 1.78 | 1.78 | 0.16 | 1.24 |
| 75 | 2.15 | Cs 35% | 2.22 | 2.22 | 5.02 | 3.15 |
| 76 | 2.18 | Cl 84% | 1.40 | 1.40 | −0.38 | 0.81 |
| 77 | 2.18 | Cl 84% | 1.40 | 1.40 | −0.38 | 0.81 |
| 78 | 2.19 | Cl 96% | 1.87 | 1.87 | −2.92 | 0.28 |
| 79 | 2.20 | Cl 96% | 1.87 | 1.87 | −2.92 | 0.28 |
| 80 | 2.21 | Cl 91% | 1.86 | 1.86 | −1.34 | 0.79 |
| 81 | 2.21 | Cl 91% | 1.86 | 1.86 | −1.34 | 0.79 |
| 82 | 2.23 | Cl 95% | 1.93 | 1.93 | −2.20 | 0.55 |
| 83 | 2.23 | Cl 95% | 1.93 | 1.93 | −2.20 | 0.55 |
| 84 | 2.26 | Cl 86% | 1.70 | 1.70 | −0.64 | 0.92 |
| 85 | 2.26 | Cl 86% | 1.70 | 1.70 | −0.64 | 0.92 |
| 86 | 2.35 | Pb 39% | 0.85 | 0.85 | 6.06 | 2.59 |
| 87 | 2.36 | Cl 69% | 0.82 | 0.82 | −0.21 | 0.48 |
| 88 | 2.36 | Cl 70% | 0.82 | 0.82 | −0.21 | 0.48 |
| 89 | 2.44 | Cl 99% | 0.57 | 0.57 | 3.54 | 1.56 |
| 90 | 2.48 | Cl 46% | 1.91 | 1.91 | 5.10 | 2.98 |
| 91 | 2.57 | Cl 66% | 0.72 | 0.72 | 0.15 | 0.53 |
| 92 | 2.58 | Cl 66% | 0.72 | 0.72 | 0.15 | 0.53 |
| 93 | 2.64 | Cl 78% | 2.48 | 2.48 | 4.33 | 3.10 |
| 94 | 2.68 | Cl 90% | 1.43 | 1.43 | 2.94 | 1.93 |
| 95 | 2.68 | Cl 91% | 1.43 | 1.43 | 2.94 | 1.93 |
| 96 | 2.68 | Cl 92% | 1.44 | 1.44 | 3.38 | 2.09 |
| 97 | 2.69 | Cl 78% | 1.44 | 1.44 | 3.38 | 2.09 |
| 98 | 2.69 | Cl 93% | 1.44 | 1.44 | 3.38 | 2.09 |
| 99 | 2.69 | Cl 95% | 0.67 | 0.67 | 2.89 | 1.41 |
| 100 | 2.69 | Cl 95% | 0.67 | 0.67 | 2.89 | 1.41 |
| 101 | 2.70 | Cl 79% | 2.28 | 2.28 | 4.11 | 2.89 |
| 102 | 2.73 | Cl 48% | 1.29 | 1.29 | 4.76 | 2.44 |
| 103 | 2.75 | Hg 67% | 2.27 | 2.27 | 1.13 | 1.89 |
| 104 | 2.75 | Hg 67% | 2.27 | 2.27 | 1.13 | 1.89 |
| 105 | 2.81 | Hg 66% | 1.78 | 1.78 | −0.31 | 1.08 |
| 106 | 2.81 | Hg 66% | 1.78 | 1.78 | −0.31 | 1.08 |
| 107 | 2.84 | Cl 99% | 0.32 | 0.32 | 1.93 | 0.86 |
| 108 | 2.85 | Cl 99% | 0.42 | 0.42 | 2.06 | 0.97 |
| 109 | 2.90 | Cl 79% | 1.22 | 1.22 | 0.79 | 1.08 |
| 110 | 2.90 | Cl 77% | 1.22 | 1.22 | 0.79 | 1.08 |
| 111 | 2.90 | Cl 88% | 1.22 | 1.22 | 0.79 | 1.08 |
| 112 | 2.91 | Cl 86% | 1.22 | 1.22 | 0.79 | 1.08 |
| 113 | 2.93 | Hg 44% | −0.09 | −0.09 | 5.14 | 1.66 |
| 114 | 2.94 | Cl 63% | 1.46 | 1.46 | 3.46 | 2.13 |
| 115 | 2.98 | Cl 84% | 5.51 | 5.51 | 3.83 | 4.95 |
| 116 | 2.98 | Cl 84% | 5.51 | 5.51 | 3.83 | 4.95 |
| 117 | 3.08 | Cl 90% | 3.74 | 3.74 | 1.42 | 2.97 |
| 118 | 3.11 | Cl 82% | 3.13 | 3.13 | 2.13 | 2.80 |
| 119 | 3.22 | Cl 93% | 4.40 | 4.40 | 0.01 | 2.94 |
| 120 | 3.27 | Cl 100% | 0.86 | 0.86 | 1.13 | 0.95 |
| 121 | 3.27 | Cl 100% | 0.86 | 0.86 | 1.13 | 0.95 |
| 122 | 3.29 | Cl 90% | 2.02 | 2.02 | 2.55 | 2.20 |
| 123 | 3.29 | Sr 46% | 2.02 | 2.02 | 2.55 | 2.20 |
| 124 | 3.32 | Cl 63% | 0.10 | 0.10 | −0.46 | −0.09 |
| 125 | 3.32 | Cl 63% | 0.10 | 0.10 | −0.46 | −0.09 |
| 126 | 3.36 | Cl 64% | 1.32 | 1.32 | 1.74 | 1.46 |
| 127 | 3.37 | Cl 68% | 1.32 | 1.32 | 1.74 | 1.46 |
| 128 | 3.37 | Cl 68% | 1.32 | 1.32 | 1.74 | 1.46 |
| 129 | 3.42 | Cl 97% | 0.70 | 0.70 | 1.23 | 0.87 |
| 130 | 3.42 | Cl 96% | 0.70 | 0.70 | 1.23 | 0.87 |
| 131 | 3.43 | Cl 70% | 1.37 | 1.37 | 0.70 | 1.14 |
| 132 | 3.43 | Cl 70% | 1.37 | 1.37 | 0.70 | 1.14 |
| 133 | 3.66 | Cl 100% | 1.35 | 1.35 | 1.05 | 1.25 |
| 134 | 3.74 | Cl 71% | 0.40 | 0.40 | 2.00 | 0.94 |
| 135 | 3.75 | Cl 98% | 1.34 | 1.34 | 1.25 | 1.31 |
| 136 | 3.78 | Cl 99% | 0.81 | 0.81 | 1.54 | 1.06 |
| 137 | 3.87 | Cl 84% | 0.25 | 0.25 | 1.43 | 0.64 |
| 138 | 3.93 | Cl 100% | 2.74 | 2.74 | 0.09 | 1.86 |
| 139 | 3.96 | Cl 89% | 4.43 | 4.43 | 9.22 | 6.03 |
| 140 | 4.03 | Eu 73% | 2.00 | 2.00 | −0.11 | 1.29 |
| 141 | 4.03 | Eu 73% | 2.00 | 2.00 | −0.11 | 1.29 |
| 142 | 4.06 | Cl 67% | 0.12 | 0.12 | 2.03 | 0.76 |
| 143 | 4.09 | Cl 100% | 2.72 | 2.72 | −0.12 | 1.78 |
| 144 | 4.15 | Cl 100% | 2.81 | 2.81 | −0.12 | 1.83 |
| 145 | 5.02 | Ca 41% | 0.18 | 0.18 | 4.95 | 1.77 |
| 146 | 5.06 | Sr 85% | 1.82 | 1.82 | −0.07 | 1.19 |
| 147 | 5.06 | Sr 85% | 1.82 | 1.82 | −0.07 | 1.19 |
| 148 | 5.33 | Cl 45% | −0.02 | −0.02 | 3.82 | 1.26 |
| 149 | 6.11 | Cl 97% | 3.48 | 3.48 | 1.47 | 2.81 |
| 150 | 6.11 | Cl 97% | 3.48 | 3.48 | 1.47 | 2.81 |
| 151 | 6.11 | Cl 97% | 3.48 | 3.48 | 1.47 | 2.81 |
| 152 | 6.11 | Cl 97% | 3.48 | 3.48 | 1.47 | 2.81 |
| 153 | 6.51 | Cl 100% | 1.76 | 1.76 | 0.87 | 1.46 |
| 154 | 6.55 | Cl 100% | 1.84 | 1.84 | 0.69 | 1.45 |
| 155 | 6.60 | Cl 96% | 1.25 | 1.25 | 4.93 | 2.48 |
| 156 | 6.63 | Cl 100% | 1.81 | 1.81 | 0.64 | 1.42 |
| 157 | 6.68 | Cl 100% | 3.33 | 3.33 | 0.36 | 2.34 |
| 158 | 6.76 | Cl 92% | 0.18 | 0.18 | 5.79 | 2.05 |
| 159 | 6.80 | Cl 85% | 1.97 | 1.97 | 0.63 | 1.52 |
| 160 | 6.80 | Cl 85% | 1.97 | 1.97 | 0.63 | 1.52 |
| 161 | 6.90 | Cl 87% | 0.16 | 0.16 | 5.71 | 2.01 |
| 162 | 7.00 | Cl 94% | 0.58 | 0.58 | 4.39 | 1.85 |
| 163 | 7.13 | Ca 99% | 2.34 | 2.34 | −0.40 | 1.43 |
| 164 | 7.13 | Ca 99% | 2.34 | 2.34 | −0.40 | 1.43 |
| 165 | 7.24 | Cl 96% | −0.12 | −0.12 | 5.55 | 1.77 |
| 166 | 7.34 | Cl 75% | 2.00 | 2.00 | 0.57 | 1.52 |
| 167 | 7.34 | Cl 75% | 2.00 | 2.00 | 0.57 | 1.52 |
| 168 | 7.37 | Cl 92% | 0.98 | 0.98 | 2.14 | 1.36 |
| 169 | 7.47 | Cl 95% | 0.28 | 0.28 | 5.14 | 1.90 |
| 170 | 7.56 | Cl 98% | 1.24 | 1.24 | 0.96 | 1.15 |
| 171 | 7.69 | Cl 91% | 0.49 | 0.49 | 5.02 | 2.00 |
| 172 | 7.89 | Cl 96% | 0.54 | 0.54 | 2.78 | 1.28 |
| 173 | 8.12 | Cl 87% | −0.19 | −0.19 | 5.20 | 1.61 |
| 174 | 8.23 | Cl 77% | 1.14 | 1.14 | 3.59 | 1.95 |
| 175 | 8.27 | Cl 86% | 1.41 | 1.41 | 2.68 | 1.83 |
| 176 | 8.42 | Cl 98% | 1.17 | 1.17 | 2.40 | 1.58 |
| 177 | 8.49 | Cl 99% | 1.21 | 1.21 | 2.34 | 1.59 |
| 178 | 8.55 | Cl 60% | 3.47 | 3.47 | 0.13 | 2.36 |
| 179 | 8.55 | Cl 60% | 3.47 | 3.47 | 0.13 | 2.36 |
| 180 | 8.92 | Cl 56% | 0.33 | 0.33 | 5.15 | 1.93 |

Over the whole mesh, with the branches numbered by frequency at each wave vector:

| Branch | Range (THz) | Mean γ | Its standard deviation | Heat capacity at 300 K (k) | Mostly |
| --- | --- | --- | --- | --- | --- |
| 1 | 0.47i to 0.61 | 63.71 | 100.79 | 0.840 | Cl 47% |
| 2 | 0.37i to 0.62 | 69.01 | 176.35 | 0.960 | Cl 42% |
| 3 | 0.32 to 0.81 | 3.43 | 7.65 | 0.999 | Cs 38% |
| 4 | 0.36 to 0.84 | 3.21 | 5.62 | 0.999 | Cs 41% |
| 5 | 0.41 to 0.87 | 3.36 | 4.31 | 0.999 | Cs 46% |
| 6 | 0.49 to 0.89 | 1.77 | 1.07 | 0.999 | Cs 46% |
| 7 | 0.55 to 0.91 | 2.64 | 4.93 | 0.999 | Cs 46% |
| 8 | 0.67 to 0.94 | 2.54 | 3.86 | 0.998 | Cs 48% |
| 9 | 0.68 to 0.96 | 1.35 | 0.57 | 0.998 | Cs 47% |
| 10 | 0.72 to 0.97 | 1.20 | 0.48 | 0.998 | Cs 48% |
| 11 | 0.76 to 0.99 | 1.54 | 0.28 | 0.998 | Cs 53% |
| 12 | 0.80 to 1.00 | 1.72 | 0.47 | 0.998 | Cs 58% |
| 13 | 0.82 to 1.02 | 1.82 | 0.43 | 0.998 | Cs 59% |
| 14 | 0.83 to 1.03 | 1.85 | 0.48 | 0.998 | Cs 61% |
| 15 | 0.85 to 1.04 | 1.86 | 0.49 | 0.998 | Cs 61% |
| 16 | 0.88 to 1.05 | 1.90 | 0.49 | 0.998 | Cs 60% |
| 17 | 0.91 to 1.07 | 2.03 | 1.21 | 0.998 | Cs 66% |
| 18 | 0.94 to 1.08 | 1.96 | 0.37 | 0.998 | Cs 66% |
| 19 | 0.95 to 1.09 | 1.98 | 0.51 | 0.998 | Cs 67% |
| 20 | 0.97 to 1.10 | 2.16 | 0.52 | 0.998 | Cs 69% |
| 21 | 0.98 to 1.11 | 2.17 | 0.56 | 0.998 | Cs 67% |
| 22 | 1.00 to 1.12 | 2.42 | 2.46 | 0.997 | Cs 66% |
| 23 | 1.00 to 1.14 | 2.35 | 1.62 | 0.997 | Cs 65% |
| 24 | 1.01 to 1.15 | 2.13 | 0.51 | 0.997 | Cs 65% |
| 25 | 1.02 to 1.16 | 2.17 | 0.71 | 0.997 | Cs 66% |
| 26 | 1.03 to 1.18 | 2.18 | 0.31 | 0.997 | Cs 67% |
| 27 | 1.05 to 1.19 | 2.56 | 2.84 | 0.997 | Cs 66% |
| 28 | 1.07 to 1.20 | 2.22 | 1.05 | 0.997 | Cs 64% |
| 29 | 1.08 to 1.21 | 2.10 | 0.73 | 0.997 | Cs 66% |
| 30 | 1.10 to 1.23 | 2.01 | 0.85 | 0.997 | Cs 66% |
| 31 | 1.11 to 1.25 | 2.20 | 2.28 | 0.997 | Cs 63% |
| 32 | 1.11 to 1.27 | 2.24 | 2.53 | 0.997 | Cs 65% |
| 33 | 1.14 to 1.29 | 2.16 | 2.67 | 0.997 | Cs 59% |
| 34 | 1.14 to 1.30 | 2.50 | 3.66 | 0.997 | Cs 58% |
| 35 | 1.16 to 1.33 | 1.76 | 0.77 | 0.997 | Cs 49% |
| 36 | 1.16 to 1.35 | 2.14 | 1.06 | 0.996 | Cs 52% |
| 37 | 1.25 to 1.40 | 2.29 | 1.90 | 0.996 | Cs 49% |
| 38 | 1.26 to 1.46 | 2.15 | 1.81 | 0.996 | Cs 49% |
| 39 | 1.27 to 1.49 | 2.57 | 1.95 | 0.996 | Cs 47% |
| 40 | 1.27 to 1.53 | 2.11 | 0.71 | 0.996 | Cs 45% |
| 41 | 1.33 to 1.55 | 2.55 | 1.61 | 0.996 | Cs 44% |
| 42 | 1.35 to 1.55 | 2.41 | 1.48 | 0.996 | Cl 38% |
| 43 | 1.36 to 1.57 | 3.04 | 3.00 | 0.995 | Cs 42% |
| 44 | 1.38 to 1.58 | 2.15 | 0.76 | 0.995 | Cs 42% |
| 45 | 1.41 to 1.59 | 2.92 | 2.12 | 0.995 | Cl 42% |
| 46 | 1.46 to 1.60 | 2.41 | 0.79 | 0.995 | Cs 43% |
| 47 | 1.46 to 1.61 | 2.64 | 0.90 | 0.995 | Cs 45% |
| 48 | 1.47 to 1.62 | 2.60 | 0.58 | 0.995 | Cs 46% |
| 49 | 1.51 to 1.63 | 2.26 | 0.37 | 0.995 | Cs 44% |
| 50 | 1.53 to 1.65 | 2.44 | 0.65 | 0.995 | Cs 47% |
| 51 | 1.53 to 1.67 | 2.37 | 0.49 | 0.994 | Cs 44% |
| 52 | 1.57 to 1.70 | 2.87 | 1.01 | 0.994 | Cs 46% |
| 53 | 1.58 to 1.71 | 2.81 | 1.13 | 0.994 | Cl 55% |
| 54 | 1.59 to 1.76 | 2.21 | 0.60 | 0.994 | Cl 53% |
| 55 | 1.62 to 1.77 | 2.29 | 0.56 | 0.994 | Cl 60% |
| 56 | 1.64 to 1.78 | 2.06 | 0.34 | 0.994 | Cl 63% |
| 57 | 1.66 to 1.79 | 1.91 | 0.39 | 0.994 | Cl 64% |
| 58 | 1.66 to 1.81 | 2.03 | 0.30 | 0.993 | Cl 63% |
| 59 | 1.69 to 1.83 | 2.21 | 0.64 | 0.993 | Cl 54% |
| 60 | 1.70 to 1.86 | 2.10 | 0.57 | 0.993 | Cl 52% |
| 61 | 1.71 to 1.87 | 1.92 | 0.49 | 0.993 | Cl 55% |
| 62 | 1.77 to 1.91 | 1.88 | 0.59 | 0.993 | Cl 50% |
| 63 | 1.81 to 1.96 | 2.10 | 0.74 | 0.992 | Cl 55% |
| 64 | 1.87 to 2.00 | 1.71 | 0.35 | 0.992 | Cl 55% |
| 65 | 1.88 to 2.02 | 1.52 | 0.27 | 0.992 | Cl 52% |
| 66 | 1.90 to 2.05 | 1.88 | 0.36 | 0.992 | Cl 55% |
| 67 | 1.91 to 2.15 | 1.67 | 0.25 | 0.992 | Cl 62% |
| 68 | 1.92 to 2.16 | 1.66 | 0.35 | 0.991 | Cl 61% |
| 69 | 1.93 to 2.17 | 1.73 | 0.32 | 0.991 | Cl 59% |
| 70 | 1.95 to 2.19 | 1.64 | 0.34 | 0.991 | Cl 64% |
| 71 | 1.95 to 2.20 | 1.50 | 0.41 | 0.991 | Cl 63% |
| 72 | 1.99 to 2.20 | 1.45 | 0.31 | 0.991 | Cl 62% |
| 73 | 2.03 to 2.22 | 1.36 | 0.47 | 0.990 | Cl 69% |
| 74 | 2.08 to 2.22 | 1.45 | 0.46 | 0.990 | Cl 69% |
| 75 | 2.10 to 2.23 | 1.16 | 0.44 | 0.990 | Cl 72% |
| 76 | 2.13 to 2.26 | 1.22 | 0.44 | 0.990 | Cl 71% |
| 77 | 2.15 to 2.28 | 1.49 | 0.55 | 0.990 | Cl 65% |
| 78 | 2.18 to 2.30 | 1.48 | 0.39 | 0.989 | Cl 68% |
| 79 | 2.19 to 2.35 | 1.42 | 0.52 | 0.989 | Cl 69% |
| 80 | 2.21 to 2.36 | 1.54 | 0.31 | 0.989 | Cl 63% |
| 81 | 2.22 to 2.38 | 1.78 | 0.37 | 0.989 | Cl 59% |
| 82 | 2.24 to 2.41 | 1.88 | 0.42 | 0.988 | Cl 59% |
| 83 | 2.24 to 2.46 | 1.91 | 0.43 | 0.988 | Cl 58% |
| 84 | 2.27 to 2.47 | 1.79 | 0.32 | 0.988 | Cl 62% |
| 85 | 2.28 to 2.50 | 1.79 | 0.45 | 0.988 | Cl 59% |
| 86 | 2.34 to 2.53 | 2.12 | 0.78 | 0.987 | Cl 59% |
| 87 | 2.36 to 2.55 | 2.12 | 0.71 | 0.987 | Cl 56% |
| 88 | 2.43 to 2.57 | 2.07 | 0.51 | 0.987 | Cl 63% |
| 89 | 2.46 to 2.58 | 1.93 | 0.33 | 0.987 | Cl 66% |
| 90 | 2.49 to 2.61 | 1.92 | 0.32 | 0.986 | Cl 69% |
| 91 | 2.55 to 2.62 | 1.98 | 0.50 | 0.986 | Cl 72% |
| 92 | 2.57 to 2.65 | 1.96 | 0.40 | 0.986 | Cl 68% |
| 93 | 2.59 to 2.67 | 2.05 | 0.30 | 0.986 | Cl 73% |
| 94 | 2.60 to 2.68 | 1.98 | 0.22 | 0.985 | Cl 75% |
| 95 | 2.62 to 2.70 | 1.83 | 0.18 | 0.985 | Cl 73% |
| 96 | 2.64 to 2.72 | 1.88 | 0.35 | 0.985 | Cl 73% |
| 97 | 2.64 to 2.73 | 1.78 | 0.24 | 0.985 | Cl 78% |
| 98 | 2.66 to 2.75 | 1.79 | 0.21 | 0.985 | Cl 72% |
| 99 | 2.67 to 2.77 | 1.81 | 0.23 | 0.984 | Cl 71% |
| 100 | 2.70 to 2.79 | 1.70 | 0.19 | 0.984 | Cl 69% |
| 101 | 2.71 to 2.83 | 1.86 | 0.22 | 0.984 | Cl 72% |
| 102 | 2.72 to 2.84 | 1.73 | 0.23 | 0.984 | Cl 77% |
| 103 | 2.74 to 2.84 | 1.92 | 0.12 | 0.983 | Cl 72% |
| 104 | 2.77 to 2.88 | 1.76 | 0.23 | 0.983 | Cl 74% |
| 105 | 2.79 to 2.90 | 1.74 | 0.23 | 0.983 | Cl 76% |
| 106 | 2.81 to 2.91 | 1.96 | 0.36 | 0.983 | Cl 75% |
| 107 | 2.84 to 2.97 | 1.76 | 0.63 | 0.982 | Cl 67% |
| 108 | 2.86 to 2.98 | 1.54 | 0.30 | 0.982 | Cl 78% |
| 109 | 2.87 to 3.02 | 1.59 | 0.41 | 0.982 | Cl 79% |
| 110 | 2.87 to 3.06 | 1.44 | 0.29 | 0.981 | Cl 80% |
| 111 | 2.88 to 3.09 | 1.72 | 0.84 | 0.981 | Cl 79% |
| 112 | 2.93 to 3.12 | 1.48 | 0.50 | 0.981 | Cl 83% |
| 113 | 2.93 to 3.16 | 1.32 | 0.26 | 0.980 | Cl 83% |
| 114 | 2.96 to 3.18 | 1.31 | 0.37 | 0.980 | Cl 86% |
| 115 | 2.97 to 3.23 | 1.59 | 0.77 | 0.979 | Cl 84% |
| 116 | 3.00 to 3.28 | 1.72 | 0.55 | 0.979 | Cl 82% |
| 117 | 3.02 to 3.29 | 1.58 | 0.50 | 0.978 | Cl 80% |
| 118 | 3.03 to 3.30 | 1.54 | 0.52 | 0.978 | Cl 83% |
| 119 | 3.04 to 3.31 | 1.68 | 0.59 | 0.978 | Cl 83% |
| 120 | 3.06 to 3.33 | 1.41 | 0.42 | 0.978 | Cl 80% |
| 121 | 3.10 to 3.35 | 1.45 | 0.47 | 0.977 | Cl 74% |
| 122 | 3.11 to 3.39 | 1.70 | 0.60 | 0.977 | Cl 78% |
| 123 | 3.14 to 3.41 | 1.35 | 0.45 | 0.976 | Cl 77% |
| 124 | 3.18 to 3.44 | 1.53 | 0.60 | 0.976 | Cl 77% |
| 125 | 3.22 to 3.47 | 1.38 | 0.34 | 0.976 | Cl 75% |
| 126 | 3.24 to 3.52 | 1.24 | 0.28 | 0.975 | Cl 74% |
| 127 | 3.38 to 3.56 | 1.14 | 0.24 | 0.975 | Cl 78% |
| 128 | 3.41 to 3.62 | 1.12 | 0.46 | 0.974 | Cl 80% |
| 129 | 3.41 to 3.65 | 1.13 | 0.38 | 0.974 | Cl 83% |
| 130 | 3.42 to 3.73 | 1.28 | 0.31 | 0.973 | Cl 76% |
| 131 | 3.42 to 3.81 | 1.14 | 0.33 | 0.973 | Cl 81% |
| 132 | 3.50 to 3.81 | 1.41 | 0.56 | 0.972 | Cl 86% |
| 133 | 3.59 to 3.82 | 1.12 | 0.48 | 0.972 | Cl 82% |
| 134 | 3.59 to 3.87 | 1.81 | 1.01 | 0.971 | Cl 87% |
| 135 | 3.62 to 3.91 | 1.62 | 1.00 | 0.970 | Cl 81% |
| 136 | 3.63 to 4.07 | 1.80 | 1.00 | 0.969 | Cl 80% |
| 137 | 3.64 to 4.10 | 1.26 | 0.53 | 0.969 | Cl 70% |
| 138 | 3.65 to 4.15 | 2.01 | 1.18 | 0.967 | Cl 80% |
| 139 | 3.90 to 4.36 | 1.95 | 1.04 | 0.966 | Cl 75% |
| 140 | 3.93 to 4.36 | 2.59 | 1.46 | 0.964 | Cl 76% |
| 141 | 4.00 to 4.46 | 2.73 | 1.36 | 0.962 | Cl 78% |
| 142 | 4.07 to 4.53 | 2.11 | 0.92 | 0.961 | Cl 73% |
| 143 | 4.13 to 4.70 | 1.72 | 0.74 | 0.959 | Cl 65% |
| 144 | 4.14 to 4.75 | 2.31 | 1.02 | 0.956 | Cl 77% |
| 145 | 4.55 to 5.09 | 2.18 | 1.05 | 0.951 | Cl 64% |
| 146 | 4.79 to 5.11 | 1.93 | 0.83 | 0.949 | Cl 55% |
| 147 | 4.94 to 5.50 | 1.68 | 0.77 | 0.947 | Cl 48% |
| 148 | 5.03 to 5.57 | 1.69 | 0.58 | 0.944 | Cl 47% |
| 149 | 5.05 to 5.95 | 2.23 | 0.80 | 0.941 | Cl 69% |
| 150 | 5.10 to 6.07 | 2.07 | 0.79 | 0.937 | Cl 67% |
| 151 | 5.12 to 6.11 | 2.46 | 0.68 | 0.933 | Cl 87% |
| 152 | 5.18 to 6.11 | 2.70 | 0.51 | 0.931 | Cl 90% |
| 153 | 5.41 to 6.59 | 2.10 | 0.68 | 0.927 | Cl 79% |
| 154 | 5.54 to 6.63 | 1.85 | 0.31 | 0.920 | Cl 85% |
| 155 | 6.30 to 6.74 | 1.82 | 0.27 | 0.913 | Cl 89% |
| 156 | 6.62 to 6.75 | 1.58 | 0.21 | 0.910 | Cl 93% |
| 157 | 6.64 to 6.76 | 1.68 | 0.17 | 0.909 | Cl 90% |
| 158 | 6.75 to 6.78 | 1.74 | 0.18 | 0.908 | Cl 88% |
| 159 | 6.78 to 6.91 | 1.82 | 0.18 | 0.907 | Cl 89% |
| 160 | 6.81 to 6.93 | 1.84 | 0.18 | 0.906 | Cl 88% |
| 161 | 6.86 to 7.10 | 1.98 | 0.28 | 0.904 | Cl 81% |
| 162 | 6.89 to 7.20 | 1.87 | 0.29 | 0.902 | Cl 80% |
| 163 | 6.96 to 7.23 | 1.75 | 0.34 | 0.900 | Cl 72% |
| 164 | 7.11 to 7.32 | 1.53 | 0.13 | 0.896 | Cl 74% |
| 165 | 7.28 to 7.35 | 1.58 | 0.16 | 0.893 | Cl 78% |
| 166 | 7.28 to 7.39 | 1.43 | 0.16 | 0.893 | Cl 84% |
| 167 | 7.35 to 7.68 | 1.56 | 0.23 | 0.887 | Cl 81% |
| 168 | 7.37 to 7.75 | 1.49 | 0.16 | 0.886 | Cl 88% |
| 169 | 7.54 to 7.88 | 1.71 | 0.27 | 0.882 | Cl 82% |
| 170 | 7.59 to 7.90 | 1.54 | 0.10 | 0.880 | Cl 89% |
| 171 | 7.68 to 8.01 | 1.71 | 0.26 | 0.878 | Cl 87% |
| 172 | 7.84 to 8.06 | 1.60 | 0.20 | 0.876 | Cl 89% |
| 173 | 7.92 to 8.15 | 1.74 | 0.04 | 0.874 | Cl 92% |
| 174 | 7.99 to 8.28 | 1.84 | 0.21 | 0.869 | Cl 84% |
| 175 | 8.03 to 8.39 | 1.78 | 0.22 | 0.867 | Cl 88% |
| 176 | 8.12 to 8.47 | 1.80 | 0.17 | 0.864 | Cl 83% |
| 177 | 8.29 to 8.55 | 2.01 | 0.23 | 0.862 | Cl 68% |
| 178 | 8.31 to 8.65 | 2.05 | 0.20 | 0.859 | Cl 62% |
| 179 | 8.53 to 9.12 | 1.87 | 0.18 | 0.850 | Cl 66% |
| 180 | 8.57 to 9.32 | 1.88 | 0.13 | 0.843 | Cl 62% |

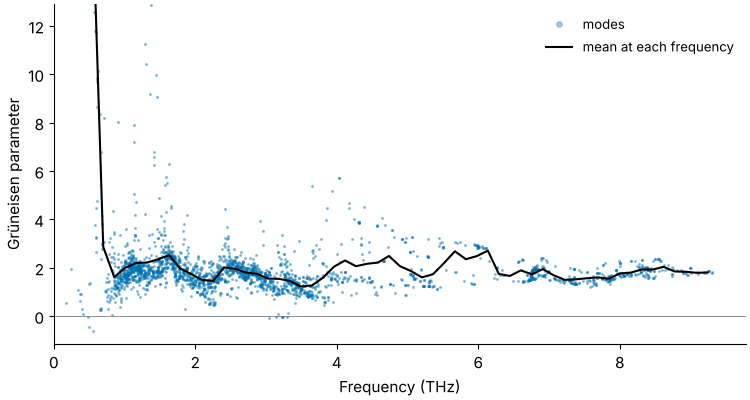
The volume Grüneisen parameters of 2,500 modes of ordering F1-1 picked at random from the mesh, of which 22 lie outside the plot. A positive one softens as the crystal swells. Modes with a negative one hold 0.3% of the heat capacity at 300 K.

#### Expansion to first order

Warming at a fixed cell builds up a thermal pressure, positive in compression, whose slope with temperature is Σ c·γᵢ/V over the modes, where c is a mode's heat capacity. Letting the cell yield turns that into α = S·Σ c·γ/V. At 300 K, Cv = 2.9072 k per atom and V = 31.556 Å³ per atom, so Cv/V = 1.2720 MPa/K.

| Direction | γ, weighted by heat capacity | Thermal pressure's slope (MPa/K) | α (10⁻⁶/K) |
| --- | --- | --- | --- |
| xx | 2.643 | 3.362 | 46.47 |
| yy | 2.643 | 3.362 | 46.47 |
| zz | 2.653 | 3.375 | 25.20 |
| yz | 0.000 | 0.000 | 0.00 |
| xz | 0.000 | 0.000 | 0.00 |
| xy | 0.000 | 0.000 | 0.00 |

The first three add up to a volume coefficient of 118.1×10⁻⁶/K, and the shears are engineering strains. The tensor's principal values are 25.2, 46.5, 46.5×10⁻⁶/K. Zero-point motion alone swells the static cell by 0.65% in volume. The heat capacity at constant pressure adds T·V·α·C·α, which is 0.2725 k per atom at 300 K.

| T (K) | γ = αBV/Cv | α along a (10⁻⁶/K) | along b | along c | α volume | Volume over the static one (%) | Cp (J/(K mol of atoms)) |
| --- | --- | --- | --- | --- | --- | --- | --- |
| 30 | 4.035 | 26.31 | 26.31 | 13.77 | 66.40 | 0.767 | 8.977 |
| 40 | 3.518 | 31.13 | 31.13 | 14.93 | 77.18 | 0.839 | 12.003 |
| 50 | 3.256 | 34.45 | 34.45 | 16.16 | 85.05 | 0.920 | 14.335 |
| 75 | 2.956 | 39.38 | 39.38 | 18.86 | 97.62 | 1.150 | 18.259 |
| 100 | 2.828 | 42.00 | 42.00 | 20.84 | 104.84 | 1.404 | 20.660 |
| 125 | 2.760 | 43.54 | 43.54 | 22.21 | 109.29 | 1.672 | 22.240 |
| 150 | 2.720 | 44.51 | 44.51 | 23.15 | 112.17 | 1.949 | 23.341 |
| 200 | 2.677 | 45.60 | 45.60 | 24.26 | 115.45 | 2.519 | 24.782 |
| 250 | 2.657 | 46.15 | 46.15 | 24.85 | 117.15 | 3.101 | 25.725 |
| 300 | 2.645 | 46.47 | 46.47 | 25.20 | 118.13 | 3.689 | 26.438 |
| 350 | 2.638 | 46.66 | 46.66 | 25.41 | 118.74 | 4.282 | 27.033 |
| 400 | 2.633 | 46.79 | 46.79 | 25.56 | 119.14 | 4.876 | 27.562 |
| 450 | 2.630 | 46.88 | 46.88 | 25.66 | 119.43 | 5.473 | 28.050 |

Under 30 K the mesh is too coarse for the few modes that count. By 500 K the strain from warming has passed 1.7% in the mean or 3% in one direction, and a theory of first order gives no value.

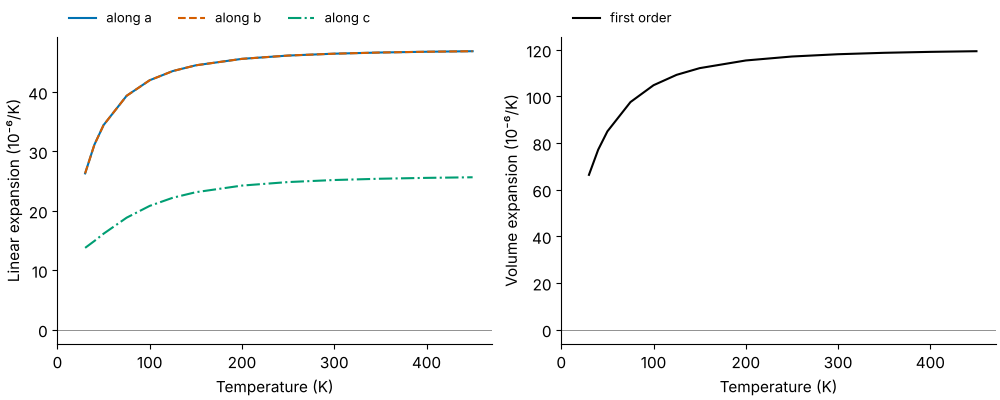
The coefficients of thermal expansion of ordering F1-1, along the conventional cell's axes to first order (left) and of its volume (right). The first-order curves end before the strain from warming passes 1.7% in the mean or 3% in one direction.

#### The quasi-harmonic approximation over volume

At each of these volumes the cell's shape and the atoms were relaxed in the static potential, and the phonons were calculated again. Energies are in meV per atom, the static one being measured from the static minimum.

| Change (%) | Volume (Å³/atom) | Static energy | Static pressure (GPa) | Lowest mode (THz) | Mean (THz) | Phonons' free energy at 0 K | 300 K | 600 K | 900 K | In the fit |
| --- | --- | --- | --- | --- | --- | --- | --- | --- | --- | --- |
| −3.5 | 30.451 | 3.70 | 1.117 | 0.15 | 3.361 | 20.85 | −64.13 | −237.82 | −451.64 | no |
| −2.0 | 30.924 | 1.17 | 0.607 | 0.15 | 3.273 | 20.30 | −66.22 | −241.89 | −457.71 | no |
| −1.0 | 31.240 | 0.29 | 0.294 | 0.16 | 3.215 | 19.94 | −67.74 | −244.87 | −462.16 | no |
| 0.0 | 31.556 | 0.00 | 0.000 | 0.47i | 3.156 | 19.58 | −69.21 | −247.62 | −466.17 | no |
| 1.0 | 31.871 | 0.27 | −0.276 | 0.98i | 3.094 | 19.21 | −69.96 | −248.59 | −467.19 | no |
| 2.0 | 32.187 | 0.26 | −0.288 | 0.15 | 3.111 | 19.30 | −71.85 | −253.01 | −474.35 | no |
| 3.5 | 32.660 | 1.55 | −0.582 | 0.23i | 3.050 | 18.92 | −74.02 | −257.24 | −480.63 | no |
| 5.0 | 33.133 | 3.67 | −0.847 | 0.74i | 2.988 | 18.55 | −75.43 | −259.58 | −483.74 | no |
| 7.0 | 33.764 | 5.71 | −0.941 | 0.09 | 2.983 | 18.51 | −78.40 | −266.05 | −493.90 | no |
| 9.5 | 34.553 | 11.06 | −1.214 | 0.05i | 2.925 | 18.14 | −81.55 | −272.30 | −503.24 | no |

Modes that are imaginary or under 0.1 THz are left out of the sums, and take their entropy with them. So the fit uses the longest run of volumes round the static one in which a real lowest mode keeps a third of its frequency, the share that is left out changes by under 0.05%, the cell relaxed, and the results lie on smooth curves.

Fewer than five volumes remain, or the least free energy lies outside them even at 0 K, so this route gives no value.

#### Error bars

The first-order calculation was repeated with a supercell of 720 atoms, a mesh of 8×8×2 and strains of ±1.0%. Its lowest mode is 0.17i THz. At 300 K the two runs give the following.

| Run | α along a (10⁻⁶/K) | along b | along c | α volume | γ = αBV/Cv | Static B (GPa) | Cp (J/(K mol of atoms)) | Entropy (J/(K mol of atoms)) |
| --- | --- | --- | --- | --- | --- | --- | --- | --- |
| Main | 46.47 | 46.47 | 25.20 | 118.13 | 2.65 | 28.48 | 26.44 | 47.94 |
| Repeated | 54.60 | 54.60 | 48.54 | 157.73 | 3.53 | 28.50 | 28.31 | 48.03 |

| Value | Source | Arithmetic | Change |
| --- | --- | --- | --- |
| Volume expansion, first order (10⁻⁶/K) | supercell, mesh and strain | 157.73 − 118.13 | 39.60 |
| Grüneisen parameter, αBV/Cv | supercell, mesh and strain | 3.53 − 2.65 | 0.88 |
| Cp (J/(K mol of atoms)) | supercell, mesh and strain | 28.31 − 26.44 | 1.87 |
| Cp (J/(K mol of atoms)) | the expansion's bar | 2 × 39.60/118.13 × 2.27, which is Cp − Cv | 1.52 |
| Vibrational entropy (J/(K mol of atoms)) | supercell, mesh and strain | 48.03 − 47.94 | 0.09 |
| Static bulk modulus (GPa) | supercell, mesh and strain | 28.50 − 28.48 | 0.02 |

A value's bar is the root of the sum of the squares of its changes, and at least one in the last place that is printed.

### Ordering F1-441

The ordering (P1, 60 atoms) was taken from DFT and relaxed again in the learned potential, since phonons need a structure at rest in the forces that are used. Its volume went from 32.210 to 32.063 Å³ per atom, a change of −0.5%, and the furthest that an atom moved within the cell was 0.292 Å. The conventional cell is then a = 7.608, b = 7.603 and c = 33.256 Å, with α = 90.0°, β = 90.0° and γ = 90.0°.

The force constants come from moving each of the 60 atoms of the primitive cell by ±0.02 Å along three axes, in a supercell of 1380 atoms whose shortest repeat is 38.0 Å. On a mesh of 10×10×2 wave vectors, which avoids Γ, the frequencies reach 9.89 THz and average 3.16 THz. The lowest is 0.14 THz, so none is imaginary.

The mesh's modes are spread as follows, per atom of the crystal. Each mode is divided among the elements by their shares of its kinetic energy.

| Frequency (THz) | All | Cl | Ca | Sr | Cs | Eu | Hg | Pb |
| --- | --- | --- | --- | --- | --- | --- | --- | --- |
| 0.00 to 0.33 | 0.0055 | 0.0019 | 0.0001 | 0.0001 | 0.0023 | 0.0002 | 0.0007 | 0.0003 |
| 0.33 to 0.66 | 0.1118 | 0.0397 | 0.0005 | 0.0014 | 0.0558 | 0.0024 | 0.0067 | 0.0053 |
| 0.66 to 0.99 | 0.2477 | 0.0731 | 0.0009 | 0.0022 | 0.1395 | 0.0053 | 0.0171 | 0.0097 |
| 0.99 to 1.32 | 0.3072 | 0.0613 | 0.0011 | 0.0028 | 0.1828 | 0.0070 | 0.0397 | 0.0124 |
| 1.32 to 1.65 | 0.2320 | 0.0996 | 0.0016 | 0.0048 | 0.0815 | 0.0092 | 0.0259 | 0.0095 |
| 1.65 to 1.98 | 0.2567 | 0.1502 | 0.0020 | 0.0046 | 0.0537 | 0.0079 | 0.0214 | 0.0168 |
| 1.98 to 2.31 | 0.2155 | 0.1325 | 0.0012 | 0.0042 | 0.0264 | 0.0135 | 0.0263 | 0.0114 |
| 2.31 to 2.64 | 0.1890 | 0.1260 | 0.0013 | 0.0063 | 0.0192 | 0.0086 | 0.0241 | 0.0035 |
| 2.64 to 2.97 | 0.2633 | 0.1972 | 0.0025 | 0.0084 | 0.0186 | 0.0124 | 0.0168 | 0.0075 |
| 2.97 to 3.30 | 0.1900 | 0.1514 | 0.0020 | 0.0075 | 0.0116 | 0.0072 | 0.0034 | 0.0069 |
| 3.30 to 3.63 | 0.1632 | 0.1383 | 0.0015 | 0.0058 | 0.0053 | 0.0048 | 0.0031 | 0.0045 |
| 3.63 to 3.96 | 0.0818 | 0.0671 | 0.0006 | 0.0052 | 0.0016 | 0.0018 | 0.0015 | 0.0041 |
| 3.96 to 4.29 | 0.0523 | 0.0322 | 0.0007 | 0.0129 | 0.0004 | 0.0010 | 0.0008 | 0.0044 |
| 4.29 to 4.61 | 0.0295 | 0.0176 | 0.0034 | 0.0052 | 0.0002 | 0.0022 | 0.0004 | 0.0005 |
| 4.61 to 4.94 | 0.0498 | 0.0304 | 0.0093 | 0.0044 | 0.0003 | 0.0036 | 0.0003 | 0.0015 |
| 4.94 to 5.27 | 0.0343 | 0.0207 | 0.0090 | 0.0019 | 0.0001 | 0.0024 | 0.0002 | 0.0001 |
| 5.27 to 5.60 | 0.0483 | 0.0335 | 0.0086 | 0.0017 | 0.0001 | 0.0039 | 0.0002 | 0.0004 |
| 5.60 to 5.93 | 0.0453 | 0.0366 | 0.0039 | 0.0030 | 0.0001 | 0.0010 | 0.0004 | 0.0003 |
| 5.93 to 6.26 | 0.0482 | 0.0393 | 0.0038 | 0.0040 | 0.0001 | 0.0003 | 0.0004 | 0.0003 |
| 6.26 to 6.59 | 0.0227 | 0.0200 | 0.0016 | 0.0004 | 0.0000 | 0.0005 | 0.0001 | 0.0001 |
| 6.59 to 6.92 | 0.0708 | 0.0596 | 0.0068 | 0.0018 | 0.0000 | 0.0018 | 0.0006 | 0.0001 |
| 6.92 to 7.25 | 0.0617 | 0.0516 | 0.0019 | 0.0059 | 0.0000 | 0.0012 | 0.0012 | 0.0000 |
| 7.25 to 7.58 | 0.0175 | 0.0152 | 0.0007 | 0.0012 | 0.0000 | 0.0001 | 0.0001 | 0.0001 |
| 7.58 to 7.91 | 0.0810 | 0.0699 | 0.0068 | 0.0020 | 0.0002 | 0.0012 | 0.0006 | 0.0004 |
| 7.91 to 8.24 | 0.0572 | 0.0458 | 0.0083 | 0.0020 | 0.0001 | 0.0003 | 0.0006 | 0.0000 |
| 8.24 to 8.57 | 0.0510 | 0.0367 | 0.0131 | 0.0004 | 0.0000 | 0.0001 | 0.0006 | 0.0000 |
| 8.57 to 8.90 | 0.0193 | 0.0155 | 0.0032 | 0.0001 | 0.0000 | 0.0000 | 0.0005 | 0.0000 |
| 8.90 to 9.23 | 0.0140 | 0.0103 | 0.0033 | 0.0001 | 0.0000 | 0.0000 | 0.0003 | 0.0000 |
| 9.23 to 9.56 | 0.0087 | 0.0071 | 0.0000 | 0.0000 | 0.0000 | 0.0000 | 0.0016 | 0.0000 |
| 9.56 to 9.89 | 0.0247 | 0.0199 | 0.0001 | 0.0000 | 0.0000 | 0.0000 | 0.0047 | 0.0000 |

#### Heat capacity and entropy

With x = hν/kT, a mode adds k·x²eˣ/(eˣ − 1)² to the heat capacity, k[x/(eˣ − 1) − ln(1 − e⁻ˣ)] to the entropy, and hν/2 + kT ln(1 − e⁻ˣ) to the free energy. These are averaged over the mesh, and given per atom. The mean square frequency is 15.19 THz², which corresponds to a Debye temperature of (h/k)·√(5⟨ν²⟩/3) = 241 K.

| T (K) | Free energy (meV) | Energy (meV) | Entropy (k) | Cv (k) | Cv (J/(g K)) |
| --- | --- | --- | --- | --- | --- |
| 0 | 19.59 | 19.59 | 0.0000 | 0.0000 | 0.0000 |
| 30 | 18.93 | 20.79 | 0.7182 | 1.1151 | 0.1197 |
| 40 | 18.15 | 21.90 | 1.0878 | 1.4557 | 0.1563 |
| 50 | 17.06 | 23.28 | 1.4419 | 1.7165 | 0.1843 |
| 75 | 13.08 | 27.49 | 2.2282 | 2.1511 | 0.2309 |
| 100 | 7.56 | 32.42 | 2.8856 | 2.4106 | 0.2588 |
| 125 | 0.72 | 37.80 | 3.4424 | 2.5743 | 0.2763 |
| 150 | −7.22 | 43.47 | 3.9219 | 2.6815 | 0.2879 |
| 200 | −25.89 | 55.33 | 4.7124 | 2.8057 | 0.3012 |
| 250 | −47.61 | 67.57 | 5.3461 | 2.8705 | 0.3081 |
| 300 | −71.81 | 80.02 | 5.8731 | 2.9080 | 0.3122 |
| 350 | −98.11 | 92.61 | 6.3232 | 2.9314 | 0.3147 |
| 400 | −126.21 | 105.27 | 6.7158 | 2.9470 | 0.3164 |
| 450 | −155.91 | 118.00 | 7.0635 | 2.9579 | 0.3175 |
| 500 | −187.03 | 130.76 | 7.3756 | 2.9657 | 0.3184 |
| 600 | −252.99 | 156.36 | 7.9173 | 2.9760 | 0.3195 |
| 700 | −323.25 | 182.04 | 8.3766 | 2.9823 | 0.3202 |
| 800 | −397.19 | 207.76 | 8.7751 | 2.9864 | 0.3206 |
| 900 | −474.35 | 233.50 | 9.1270 | 2.9893 | 0.3209 |
| 1000 | −554.38 | 259.27 | 9.4421 | 2.9913 | 0.3211 |

#### Stiffness

The cell was strained by ±0.6% in each of the six Voigt directions, with shears as engineering strains, and its atoms were relaxed each time. x, y and z are the Cartesian axes in which the conventional cell's unit vectors are a = (1.000, 0.000, −0.001), b = (0.000, 1.000, 0.000), c = (0.001, 0.000, 1.000). Stresses are in GPa, and positive in tension.

| Strain | xx | yy | zz | yz | xz | xy | Energy (meV/atom) | Largest shift (Å) |
| --- | --- | --- | --- | --- | --- | --- | --- | --- |
| +xx | 0.182 | 0.109 | 0.068 | 0.000 | 0.001 | 0.004 | 0.113 | 0.061 |
| −xx | −0.194 | −0.115 | −0.077 | 0.001 | −0.001 | −0.004 | 0.118 | 0.044 |
| +yy | 0.106 | 0.171 | 0.089 | 0.001 | 0.009 | 0.000 | 0.107 | 0.119 |
| −yy | −0.115 | −0.197 | −0.082 | 0.001 | −0.001 | 0.002 | 0.117 | 0.037 |
| +zz | 0.067 | 0.081 | 0.293 | 0.000 | 0.000 | 0.001 | 0.180 | 0.052 |
| −zz | −0.080 | −0.094 | −0.296 | −0.001 | 0.006 | −0.002 | 0.179 | 0.114 |
| +yz | −0.003 | −0.004 | 0.004 | 0.036 | 0.000 | 0.000 | 0.021 | 0.067 |
| −yz | −0.003 | −0.004 | 0.004 | −0.035 | −0.001 | 0.000 | 0.023 | 0.079 |
| +xz | −0.007 | −0.006 | 0.002 | 0.001 | 0.028 | 0.000 | 0.017 | 0.115 |
| −xz | −0.007 | −0.007 | 0.002 | 0.000 | −0.030 | 0.000 | 0.019 | 0.085 |
| +xy | 0.003 | −0.003 | 0.001 | 0.000 | 0.000 | 0.102 | 0.063 | 0.009 |
| −xy | −0.004 | 0.002 | −0.002 | 0.001 | 0.000 | −0.102 | 0.064 | 0.011 |

Each column of the stiffness is the difference between two such stresses over 0.012. So C₁₁ = (0.182 − (−0.194))/0.012 = 31.4 GPa. Making the matrix symmetric and giving it the relaxed structure's symmetry changes no entry by more than 0.5 GPa.

| C (GPa) | xx | yy | zz | yz | xz | xy |
| --- | --- | --- | --- | --- | --- | --- |
| xx | 31.4 | 18.5 | 12.1 | 0.0 | 0.1 | 0.6 |
| yy | 18.5 | 30.6 | 14.4 | 0.0 | 0.4 | −0.3 |
| zz | 12.1 | 14.4 | 49.1 | 0.1 | −0.2 | 0.3 |
| yz | 0.0 | 0.0 | 0.1 | 6.0 | 0.1 | −0.1 |
| xz | 0.1 | 0.4 | −0.2 | 0.1 | 4.9 | 0.0 |
| xy | 0.6 | −0.3 | 0.3 | −0.1 | 0.0 | 17.0 |

Its least eigenvalue is 4.9 GPa, so it resists every strain. Its inverse is the compliance S, and one over the sum of S's upper left nine entries is the static bulk modulus under even pressure, 22.0 GPa.

#### Grüneisen parameters

The force constants were calculated again in each of the twelve strained cells. A mode with eigenvector e and angular frequency ω then has γᵢ = −⟨e|∂D/∂εᵢ|e⟩/(2ω²) = −∂ln ω/∂εᵢ, where D is the dynamical matrix, and its volume parameter is the mean of γ along x, y and z. The optical modes at Γ are these. Modes within 0.005 THz share their mean. No separate long-range electric term is added to the phonons, so the splitting of longitudinal from transverse optical modes is missing at Γ and rough near it.

| Mode | THz | Mostly | γ xx | γ yy | γ zz | γ volume |
| --- | --- | --- | --- | --- | --- | --- |
| 4 | 0.12 | Cs 45% | 99.56 | −118.52 | 16.78 | −0.72 |
| 5 | 0.18 | Cs 50% | 109.17 | 1.20 | −9.78 | 33.53 |
| 6 | 0.35 | Cs 35% | 1.60 | 7.14 | 1.74 | 3.49 |
| 7 | 0.37 | Cs 45% | 3.86 | −4.35 | 0.38 | −0.03 |
| 8 | 0.38 | Cs 46% | −1.88 | −1.02 | −1.20 | −1.37 |
| 9 | 0.43 | Cs 43% | 7.28 | 0.02 | 2.03 | 3.11 |
| 10 | 0.54 | Cl 59% | 28.33 | −8.10 | −14.77 | 1.82 |
| 11 | 0.56 | Cs 55% | 7.06 | −5.67 | 5.75 | 2.38 |
| 12 | 0.60 | Cl 41% | −1.19 | 6.97 | 7.41 | 4.40 |
| 13 | 0.61 | Cl 83% | 6.81 | 1.53 | 26.41 | 11.58 |
| 14 | 0.62 | Cl 44% | 6.81 | 1.53 | 26.41 | 11.58 |
| 15 | 0.68 | Cs 54% | 1.95 | 0.51 | 0.76 | 1.07 |
| 16 | 0.68 | Cs 55% | 1.95 | 0.51 | 0.76 | 1.07 |
| 17 | 0.77 | Cl 40% | 8.48 | 2.44 | 7.31 | 6.08 |
| 18 | 0.81 | Cs 66% | 0.37 | 0.41 | 2.98 | 1.25 |
| 19 | 0.81 | Cs 59% | 0.37 | 0.41 | 2.98 | 1.25 |
| 20 | 0.82 | Cs 62% | 3.34 | 0.06 | 2.32 | 1.90 |
| 21 | 0.83 | Cs 69% | −0.05 | 5.65 | 1.05 | 2.21 |
| 22 | 0.86 | Cs 56% | 13.88 | 0.37 | −3.61 | 3.55 |
| 23 | 0.87 | Cs 55% | 1.71 | 10.68 | −2.32 | 3.36 |
| 24 | 0.92 | Cs 34% | 10.12 | 0.31 | −0.84 | 3.20 |
| 25 | 0.96 | Cs 69% | 2.90 | 3.91 | 3.25 | 3.35 |
| 26 | 0.96 | Cs 61% | 2.90 | 3.91 | 3.25 | 3.35 |
| 27 | 0.99 | Cs 54% | 3.51 | 1.32 | −0.95 | 1.29 |
| 28 | 1.00 | Cs 57% | 3.27 | 1.70 | −0.09 | 1.63 |
| 29 | 1.05 | Cs 58% | 1.02 | 1.91 | 2.11 | 1.68 |
| 30 | 1.07 | Cs 71% | 1.07 | 2.07 | 2.27 | 1.80 |
| 31 | 1.08 | Cs 70% | 1.07 | 2.07 | 2.27 | 1.80 |
| 32 | 1.09 | Cs 66% | 1.33 | 3.08 | 2.47 | 2.29 |
| 33 | 1.10 | Cs 45% | 1.30 | 0.45 | 0.68 | 0.81 |
| 34 | 1.12 | Cs 55% | 1.45 | 1.02 | 1.52 | 1.33 |
| 35 | 1.18 | Hg 47% | 1.09 | 1.36 | 5.08 | 2.51 |
| 36 | 1.19 | Cs 59% | 2.60 | 2.36 | 1.57 | 2.18 |
| 37 | 1.21 | Cs 71% | 4.95 | 1.19 | 0.97 | 2.37 |
| 38 | 1.25 | Cs 49% | 2.66 | 2.09 | 1.46 | 2.07 |
| 39 | 1.26 | Cs 77% | 3.03 | 2.20 | 3.86 | 3.03 |
| 40 | 1.27 | Cs 88% | 2.59 | 1.94 | 3.06 | 2.53 |
| 41 | 1.28 | Cs 62% | 2.56 | 2.66 | 3.21 | 2.81 |
| 42 | 1.33 | Cl 46% | 3.07 | 1.94 | 3.60 | 2.87 |
| 43 | 1.34 | Cs 93% | 1.63 | 2.10 | 3.39 | 2.37 |
| 44 | 1.40 | Hg 38% | 3.22 | 1.43 | 3.34 | 2.67 |
| 45 | 1.41 | Cs 51% | 3.22 | 1.43 | 3.34 | 2.67 |
| 46 | 1.41 | Cs 48% | 2.83 | 1.22 | 0.43 | 1.49 |
| 47 | 1.43 | Cs 47% | 1.62 | 2.09 | 1.42 | 1.71 |
| 48 | 1.44 | Cl 54% | 3.52 | 1.21 | 0.60 | 1.78 |
| 49 | 1.45 | Cl 62% | 4.19 | 5.71 | 7.13 | 5.68 |
| 50 | 1.48 | Cl 43% | 2.31 | 1.46 | −0.49 | 1.09 |
| 51 | 1.50 | Cs 59% | 4.04 | 4.21 | −0.57 | 2.56 |
| 52 | 1.52 | Cl 46% | 3.13 | 2.52 | 0.16 | 1.93 |
| 53 | 1.54 | Cl 57% | 3.05 | 1.83 | −0.50 | 1.46 |
| 54 | 1.58 | Cl 64% | 4.70 | 3.83 | −1.56 | 2.32 |
| 55 | 1.58 | Cl 57% | 2.04 | 3.54 | 0.03 | 1.87 |
| 56 | 1.60 | Cl 54% | 4.06 | 2.78 | −0.41 | 2.14 |
| 57 | 1.61 | Cs 89% | 1.88 | 2.62 | 1.41 | 1.97 |
| 58 | 1.64 | Cl 58% | 3.08 | 2.06 | 0.08 | 1.74 |
| 59 | 1.66 | Cl 71% | 3.83 | 2.62 | −0.55 | 1.97 |
| 60 | 1.68 | Cl 69% | 3.18 | 2.96 | −0.23 | 1.97 |
| 61 | 1.70 | Cs 72% | 0.49 | 1.08 | 2.62 | 1.39 |
| 62 | 1.75 | Cl 63% | 3.19 | 2.28 | −0.48 | 1.66 |
| 63 | 1.76 | Pb 61% | −0.55 | −0.23 | 3.95 | 1.06 |
| 64 | 1.77 | Cs 93% | 2.54 | 3.01 | 1.31 | 2.29 |
| 65 | 1.78 | Cl 74% | 2.31 | 1.67 | 0.11 | 1.37 |
| 66 | 1.79 | Cl 99% | −2.76 | −3.36 | 3.10 | −1.00 |
| 67 | 1.82 | Cl 71% | 2.93 | 1.54 | −0.01 | 1.49 |
| 68 | 1.84 | Cl 70% | −5.31 | −3.60 | 13.39 | 1.50 |
| 69 | 1.86 | Cl 38% | 0.39 | 0.47 | 3.25 | 1.37 |
| 70 | 1.86 | Cl 76% | 0.39 | 0.47 | 3.25 | 1.37 |
| 71 | 1.94 | Cl 60% | 2.62 | 1.36 | −0.84 | 1.05 |
| 72 | 1.97 | Cl 67% | 1.69 | 2.06 | −0.75 | 1.00 |
| 73 | 2.01 | Cl 83% | 1.53 | 0.62 | 1.42 | 1.19 |
| 74 | 2.01 | Hg 36% | 1.53 | 0.62 | 1.42 | 1.19 |
| 75 | 2.02 | Cl 81% | 1.35 | 1.65 | −1.38 | 0.54 |
| 76 | 2.05 | Cl 94% | 3.81 | 0.51 | −2.20 | 0.71 |
| 77 | 2.07 | Cl 90% | 0.80 | 2.90 | −1.87 | 0.61 |
| 78 | 2.10 | Hg 50% | 0.84 | 1.02 | 4.42 | 2.09 |
| 79 | 2.11 | Cl 91% | 2.40 | 0.96 | −1.68 | 0.56 |
| 80 | 2.12 | Cl 88% | 1.25 | 0.91 | −0.75 | 0.47 |
| 81 | 2.16 | Cl 75% | 1.05 | 0.89 | −0.33 | 0.54 |
| 82 | 2.16 | Cl 73% | 1.05 | 0.89 | −0.33 | 0.54 |
| 83 | 2.26 | Cl 74% | 1.16 | 0.99 | −0.54 | 0.54 |
| 84 | 2.26 | Cl 72% | 1.16 | 0.99 | −0.54 | 0.54 |
| 85 | 2.34 | Cl 78% | 1.20 | 0.45 | 0.45 | 0.70 |
| 86 | 2.40 | Cl 62% | 3.04 | 3.24 | 1.23 | 2.50 |
| 87 | 2.41 | Cl 80% | 1.72 | −0.12 | 1.79 | 1.13 |
| 88 | 2.45 | Cl 69% | 2.64 | 0.67 | 1.70 | 1.67 |
| 89 | 2.47 | Cl 66% | 0.86 | 0.24 | −0.31 | 0.26 |
| 90 | 2.48 | Cl 65% | 2.18 | 2.43 | 0.55 | 1.72 |
| 91 | 2.49 | Cl 65% | 2.18 | 2.43 | 0.55 | 1.72 |
| 92 | 2.53 | Cl 65% | 3.72 | 3.89 | 1.86 | 3.16 |
| 93 | 2.54 | Cl 75% | −0.51 | 3.23 | −0.13 | 0.86 |
| 94 | 2.58 | Cl 99% | 4.73 | 5.02 | 6.79 | 5.51 |
| 95 | 2.61 | Cl 91% | −0.50 | 0.03 | 1.44 | 0.32 |
| 96 | 2.62 | Cl 87% | −0.04 | 0.19 | 1.38 | 0.51 |
| 97 | 2.69 | Cl 41% | 1.32 | 1.47 | 3.41 | 2.07 |
| 98 | 2.71 | Cl 86% | 2.14 | 2.35 | 1.38 | 1.96 |
| 99 | 2.71 | Cl 73% | 1.79 | 1.25 | 1.65 | 1.56 |
| 100 | 2.74 | Cl 72% | 0.35 | 1.50 | 0.05 | 0.63 |
| 101 | 2.76 | Cl 39% | 1.00 | 1.10 | 3.37 | 1.82 |
| 102 | 2.78 | Hg 66% | 2.07 | 1.53 | 0.15 | 1.25 |
| 103 | 2.78 | Hg 58% | 1.29 | 2.02 | 0.01 | 1.11 |
| 104 | 2.79 | Cl 58% | 0.34 | 0.39 | 2.51 | 1.08 |
| 105 | 2.80 | Cl 89% | 1.54 | 1.41 | 1.52 | 1.49 |
| 106 | 2.81 | Cl 80% | 0.06 | 0.04 | 2.06 | 0.72 |
| 107 | 2.84 | Cl 87% | 1.91 | 1.86 | 2.06 | 1.94 |
| 108 | 2.85 | Cl 92% | 1.42 | 1.80 | 2.12 | 1.78 |
| 109 | 2.92 | Cl 76% | 1.78 | 1.80 | 1.09 | 1.56 |
| 110 | 2.93 | Cl 77% | 1.78 | 1.80 | 1.09 | 1.56 |
| 111 | 2.93 | Cl 78% | 1.78 | 1.80 | 1.09 | 1.56 |
| 112 | 2.99 | Cl 90% | 1.49 | 1.46 | 1.32 | 1.42 |
| 113 | 3.03 | Cl 88% | 1.09 | 1.35 | 0.97 | 1.14 |
| 114 | 3.03 | Cl 82% | 1.52 | 1.42 | 1.21 | 1.38 |
| 115 | 3.04 | Cl 83% | 1.52 | 1.42 | 1.21 | 1.38 |
| 116 | 3.04 | Cl 88% | 1.52 | 1.42 | 1.21 | 1.38 |
| 117 | 3.05 | Cl 71% | 2.89 | 3.03 | 1.98 | 2.63 |
| 118 | 3.18 | Cl 77% | 3.60 | 3.73 | 1.93 | 3.09 |
| 119 | 3.18 | Cl 78% | 3.60 | 3.73 | 1.93 | 3.09 |
| 120 | 3.19 | Cl 75% | 3.09 | 2.88 | 1.48 | 2.48 |
| 121 | 3.24 | Cl 84% | 2.70 | 2.57 | 0.80 | 2.02 |
| 122 | 3.24 | Cl 97% | 2.70 | 2.57 | 0.80 | 2.02 |
| 123 | 3.25 | Cl 97% | 1.65 | 1.84 | 1.34 | 1.61 |
| 124 | 3.27 | Cl 92% | 1.18 | 1.29 | 1.13 | 1.20 |
| 125 | 3.28 | Cl 78% | 1.18 | 1.29 | 1.13 | 1.20 |
| 126 | 3.29 | Cl 87% | 1.11 | 1.12 | 1.33 | 1.19 |
| 127 | 3.43 | Cl 85% | 0.23 | 0.35 | 1.20 | 0.59 |
| 128 | 3.43 | Cl 94% | 0.23 | 0.35 | 1.20 | 0.59 |
| 129 | 3.45 | Cl 99% | 0.37 | 0.22 | 0.99 | 0.53 |
| 130 | 3.47 | Cl 76% | 1.13 | 1.25 | 1.88 | 1.42 |
| 131 | 3.50 | Pb 53% | 2.43 | 2.33 | 0.88 | 1.88 |
| 132 | 3.50 | Pb 54% | 2.43 | 2.33 | 0.88 | 1.88 |
| 133 | 3.73 | Cl 79% | 0.34 | 0.52 | 1.36 | 0.74 |
| 134 | 3.74 | Cl 98% | 0.59 | 0.61 | 0.64 | 0.61 |
| 135 | 3.76 | Cl 99% | 2.06 | 2.05 | 0.22 | 1.45 |
| 136 | 3.78 | Cl 99% | 1.95 | 1.96 | 0.13 | 1.34 |
| 137 | 3.82 | Cl 67% | 0.23 | 0.09 | 1.52 | 0.61 |
| 138 | 3.95 | Cl 100% | 2.71 | 2.64 | 0.25 | 1.87 |
| 139 | 4.09 | Cl 100% | 2.64 | 2.67 | −0.08 | 1.74 |
| 140 | 4.22 | Sr 59% | −0.65 | −0.60 | 2.94 | 0.57 |
| 141 | 4.56 | Sr 45% | 2.07 | 1.72 | −0.07 | 1.24 |
| 142 | 4.57 | Sr 45% | 1.71 | 2.07 | −0.08 | 1.23 |
| 143 | 4.63 | Cl 67% | −0.24 | −0.18 | 2.09 | 0.56 |
| 144 | 4.89 | Cl 57% | −0.10 | 0.03 | 2.36 | 0.76 |
| 145 | 5.33 | Ca 38% | 1.58 | 0.88 | 0.24 | 0.90 |
| 146 | 5.34 | Ca 39% | 0.84 | 1.54 | 0.21 | 0.86 |
| 147 | 5.52 | Cl 83% | −0.04 | 0.19 | 5.55 | 1.90 |
| 148 | 5.82 | Cl 93% | −2.27 | −2.00 | −2.62 | −2.30 |
| 149 | 5.99 | Sr 41% | 1.66 | 1.05 | 0.53 | 1.08 |
| 150 | 6.00 | Sr 41% | 1.01 | 1.67 | 0.53 | 1.07 |
| 151 | 6.05 | Cl 92% | −1.11 | −0.94 | 1.61 | −0.14 |
| 152 | 6.17 | Cl 97% | 3.21 | 3.00 | 0.62 | 2.28 |
| 153 | 6.19 | Cl 97% | 2.85 | 3.35 | 0.55 | 2.25 |
| 154 | 6.30 | Cl 90% | −0.26 | −0.05 | 4.62 | 1.44 |
| 155 | 6.50 | Cl 100% | 1.50 | 1.55 | 0.92 | 1.32 |
| 156 | 6.63 | Cl 78% | −0.48 | −0.31 | 3.75 | 0.99 |
| 157 | 6.63 | Cl 100% | 1.78 | 1.81 | 0.60 | 1.40 |
| 158 | 6.65 | Cl 100% | 1.75 | 1.77 | 0.50 | 1.34 |
| 159 | 6.70 | Cl 100% | 1.53 | 1.59 | 1.43 | 1.52 |
| 160 | 6.89 | Cl 72% | −0.43 | −0.17 | 4.52 | 1.31 |
| 161 | 7.01 | Cl 91% | −0.14 | 0.09 | 4.31 | 1.42 |
| 162 | 7.15 | Cl 78% | 1.94 | 1.93 | 0.43 | 1.44 |
| 163 | 7.16 | Cl 78% | 1.91 | 1.93 | 0.42 | 1.42 |
| 164 | 7.18 | Cl 92% | −0.04 | 0.10 | 4.15 | 1.40 |
| 165 | 7.31 | Cl 87% | −0.51 | −0.34 | 4.06 | 1.07 |
| 166 | 7.59 | Cl 92% | −0.33 | −0.24 | 2.50 | 0.64 |
| 167 | 7.69 | Cl 99% | 0.84 | 0.93 | 0.79 | 0.85 |
| 168 | 7.77 | Cl 95% | 0.29 | 0.40 | 1.75 | 0.81 |
| 169 | 7.87 | Cl 52% | 1.79 | 1.65 | 0.65 | 1.36 |
| 170 | 7.88 | Cl 53% | 1.61 | 1.82 | 0.59 | 1.34 |
| 171 | 7.90 | Cl 94% | 0.85 | 0.88 | 1.40 | 1.05 |
| 172 | 7.97 | Cl 99% | 0.80 | 0.85 | 1.47 | 1.04 |
| 173 | 8.07 | Cl 73% | −0.41 | −0.33 | 3.94 | 1.07 |
| 174 | 8.29 | Cl 85% | −0.64 | −0.44 | 2.40 | 0.44 |
| 175 | 8.30 | Cl 55% | 1.75 | 1.70 | 1.14 | 1.53 |
| 176 | 8.31 | Cl 55% | 1.64 | 1.79 | 1.15 | 1.53 |
| 177 | 8.50 | Cl 98% | 0.84 | 0.97 | 1.47 | 1.09 |
| 178 | 9.23 | Cl 98% | 0.11 | 0.09 | −0.66 | −0.15 |
| 179 | 9.28 | Cl 79% | −1.47 | −1.37 | −4.81 | −2.55 |
| 180 | 9.58 | Cl 78% | −1.29 | −1.33 | −3.85 | −2.16 |

Over the whole mesh, with the branches numbered by frequency at each wave vector:

| Branch | Range (THz) | Mean γ | Its standard deviation | Heat capacity at 300 K (k) | Mostly |
| --- | --- | --- | --- | --- | --- |
| 1 | 0.14 to 0.52 | 3.20 | 10.14 | 1.000 | Cl 44% |
| 2 | 0.18 to 0.60 | 3.68 | 2.89 | 0.999 | Cs 57% |
| 3 | 0.20 to 0.62 | 2.89 | 3.23 | 0.999 | Cs 53% |
| 4 | 0.24 to 0.66 | 2.65 | 2.31 | 0.999 | Cs 50% |
| 5 | 0.30 to 0.68 | 1.88 | 1.37 | 0.999 | Cs 52% |
| 6 | 0.33 to 0.70 | 2.20 | 1.48 | 0.999 | Cs 47% |
| 7 | 0.39 to 0.74 | 2.40 | 1.19 | 0.999 | Cs 47% |
| 8 | 0.46 to 0.79 | 2.32 | 1.12 | 0.999 | Cs 46% |
| 9 | 0.51 to 0.81 | 2.35 | 1.18 | 0.999 | Cs 49% |
| 10 | 0.54 to 0.83 | 2.20 | 1.03 | 0.999 | Cs 49% |
| 11 | 0.56 to 0.85 | 2.22 | 0.63 | 0.999 | Cs 53% |
| 12 | 0.60 to 0.86 | 2.55 | 0.70 | 0.999 | Cs 53% |
| 13 | 0.63 to 0.88 | 2.57 | 0.95 | 0.999 | Cs 54% |
| 14 | 0.65 to 0.89 | 2.93 | 1.96 | 0.999 | Cs 55% |
| 15 | 0.69 to 0.90 | 2.63 | 0.85 | 0.998 | Cs 58% |
| 16 | 0.71 to 0.92 | 2.29 | 0.69 | 0.998 | Cs 59% |
| 17 | 0.73 to 0.95 | 2.37 | 0.62 | 0.998 | Cs 60% |
| 18 | 0.78 to 0.97 | 2.45 | 0.76 | 0.998 | Cs 59% |
| 19 | 0.80 to 0.99 | 2.27 | 0.52 | 0.998 | Cs 62% |
| 20 | 0.82 to 1.01 | 2.31 | 0.54 | 0.998 | Cs 61% |
| 21 | 0.84 to 1.03 | 2.19 | 0.47 | 0.998 | Cs 61% |
| 22 | 0.86 to 1.04 | 2.19 | 0.42 | 0.998 | Cs 60% |
| 23 | 0.88 to 1.05 | 2.16 | 0.49 | 0.998 | Cs 63% |
| 24 | 0.93 to 1.07 | 2.26 | 0.52 | 0.998 | Cs 63% |
| 25 | 0.96 to 1.09 | 2.30 | 0.61 | 0.998 | Cs 62% |
| 26 | 0.97 to 1.10 | 2.25 | 0.64 | 0.998 | Cs 62% |
| 27 | 0.99 to 1.11 | 2.25 | 0.48 | 0.998 | Cs 62% |
| 28 | 1.02 to 1.13 | 2.21 | 0.44 | 0.997 | Cs 62% |
| 29 | 1.03 to 1.14 | 2.33 | 0.60 | 0.997 | Cs 65% |
| 30 | 1.06 to 1.15 | 2.35 | 0.58 | 0.997 | Cs 65% |
| 31 | 1.08 to 1.16 | 2.24 | 0.54 | 0.997 | Cs 62% |
| 32 | 1.09 to 1.18 | 2.45 | 0.54 | 0.997 | Cs 61% |
| 33 | 1.11 to 1.19 | 2.38 | 0.59 | 0.997 | Cs 59% |
| 34 | 1.12 to 1.22 | 2.17 | 0.36 | 0.997 | Cs 59% |
| 35 | 1.15 to 1.23 | 2.26 | 0.58 | 0.997 | Cs 54% |
| 36 | 1.18 to 1.26 | 2.27 | 0.56 | 0.997 | Cs 55% |
| 37 | 1.20 to 1.29 | 2.26 | 0.55 | 0.997 | Cs 57% |
| 38 | 1.22 to 1.32 | 2.19 | 0.51 | 0.997 | Cs 51% |
| 39 | 1.24 to 1.34 | 2.12 | 0.43 | 0.996 | Cs 55% |
| 40 | 1.26 to 1.35 | 2.25 | 0.53 | 0.996 | Cs 54% |
| 41 | 1.28 to 1.36 | 2.19 | 0.51 | 0.996 | Cs 52% |
| 42 | 1.31 to 1.40 | 2.01 | 0.47 | 0.996 | Cs 54% |
| 43 | 1.33 to 1.42 | 2.03 | 0.49 | 0.996 | Cs 45% |
| 44 | 1.35 to 1.45 | 1.88 | 0.46 | 0.996 | Cl 39% |
| 45 | 1.36 to 1.49 | 1.92 | 0.46 | 0.996 | Cs 39% |
| 46 | 1.39 to 1.50 | 1.91 | 0.33 | 0.996 | Cl 42% |
| 47 | 1.40 to 1.52 | 1.85 | 0.38 | 0.995 | Cl 44% |
| 48 | 1.42 to 1.55 | 1.89 | 0.32 | 0.995 | Cl 46% |
| 49 | 1.43 to 1.57 | 1.88 | 0.34 | 0.995 | Cl 48% |
| 50 | 1.46 to 1.60 | 1.94 | 0.48 | 0.995 | Cl 48% |
| 51 | 1.47 to 1.61 | 1.86 | 0.34 | 0.995 | Cl 50% |
| 52 | 1.50 to 1.64 | 1.83 | 0.26 | 0.995 | Cl 51% |
| 53 | 1.55 to 1.65 | 1.91 | 0.52 | 0.994 | Cl 53% |
| 54 | 1.58 to 1.67 | 1.89 | 0.23 | 0.994 | Cl 54% |
| 55 | 1.60 to 1.69 | 1.83 | 0.26 | 0.994 | Cl 54% |
| 56 | 1.62 to 1.70 | 1.76 | 0.28 | 0.994 | Cl 53% |
| 57 | 1.63 to 1.72 | 1.73 | 0.34 | 0.994 | Cl 51% |
| 58 | 1.65 to 1.74 | 1.70 | 0.34 | 0.994 | Cl 51% |
| 59 | 1.67 to 1.76 | 1.66 | 0.29 | 0.994 | Cl 52% |
| 60 | 1.69 to 1.77 | 1.69 | 0.26 | 0.994 | Cl 52% |
| 61 | 1.70 to 1.81 | 1.82 | 0.85 | 0.993 | Cl 59% |
| 62 | 1.73 to 1.82 | 1.73 | 0.41 | 0.993 | Cl 57% |
| 63 | 1.75 to 1.84 | 1.72 | 0.35 | 0.993 | Cl 61% |
| 64 | 1.76 to 1.87 | 1.65 | 0.19 | 0.993 | Cl 59% |
| 65 | 1.78 to 1.88 | 1.86 | 0.63 | 0.993 | Cl 62% |
| 66 | 1.81 to 1.91 | 1.83 | 0.80 | 0.993 | Cl 64% |
| 67 | 1.81 to 1.93 | 1.66 | 0.48 | 0.992 | Cl 67% |
| 68 | 1.83 to 1.96 | 1.67 | 0.47 | 0.992 | Cl 63% |
| 69 | 1.85 to 1.98 | 1.59 | 0.48 | 0.992 | Cl 63% |
| 70 | 1.87 to 2.02 | 1.60 | 0.41 | 0.992 | Cl 64% |
| 71 | 1.94 to 2.05 | 1.46 | 0.53 | 0.992 | Cl 64% |
| 72 | 1.98 to 2.06 | 1.52 | 0.64 | 0.991 | Cl 63% |
| 73 | 2.01 to 2.08 | 1.55 | 0.55 | 0.991 | Cl 51% |
| 74 | 2.02 to 2.12 | 1.24 | 0.37 | 0.991 | Cl 62% |
| 75 | 2.05 to 2.13 | 1.22 | 0.37 | 0.991 | Cl 65% |
| 76 | 2.06 to 2.16 | 1.25 | 0.36 | 0.991 | Cl 59% |
| 77 | 2.07 to 2.18 | 1.14 | 0.32 | 0.990 | Cl 63% |
| 78 | 2.10 to 2.21 | 1.32 | 0.47 | 0.990 | Cl 64% |
| 79 | 2.13 to 2.24 | 1.25 | 0.28 | 0.990 | Cl 59% |
| 80 | 2.15 to 2.26 | 1.13 | 0.31 | 0.990 | Cl 59% |
| 81 | 2.16 to 2.36 | 1.30 | 0.38 | 0.989 | Cl 62% |
| 82 | 2.17 to 2.39 | 1.24 | 0.28 | 0.989 | Cl 64% |
| 83 | 2.26 to 2.45 | 1.18 | 0.26 | 0.989 | Cl 64% |
| 84 | 2.26 to 2.46 | 1.23 | 0.33 | 0.988 | Cl 62% |
| 85 | 2.31 to 2.48 | 1.26 | 0.33 | 0.988 | Cl 62% |
| 86 | 2.36 to 2.50 | 1.32 | 0.33 | 0.988 | Cl 65% |
| 87 | 2.40 to 2.52 | 1.44 | 0.36 | 0.987 | Cl 65% |
| 88 | 2.42 to 2.54 | 1.48 | 0.33 | 0.987 | Cl 67% |
| 89 | 2.45 to 2.58 | 1.39 | 0.29 | 0.987 | Cl 69% |
| 90 | 2.47 to 2.60 | 1.45 | 0.27 | 0.987 | Cl 64% |
| 91 | 2.50 to 2.60 | 1.48 | 0.29 | 0.986 | Cl 71% |
| 92 | 2.53 to 2.62 | 1.54 | 0.22 | 0.986 | Cl 69% |
| 93 | 2.56 to 2.64 | 1.62 | 0.40 | 0.986 | Cl 69% |
| 94 | 2.59 to 2.66 | 1.75 | 0.58 | 0.985 | Cl 72% |
| 95 | 2.62 to 2.68 | 1.54 | 0.38 | 0.985 | Cl 73% |
| 96 | 2.62 to 2.70 | 1.48 | 0.36 | 0.985 | Cl 71% |
| 97 | 2.66 to 2.73 | 1.61 | 0.20 | 0.985 | Cl 71% |
| 98 | 2.70 to 2.75 | 1.54 | 0.27 | 0.984 | Cl 74% |
| 99 | 2.71 to 2.78 | 1.59 | 0.23 | 0.984 | Cl 71% |
| 100 | 2.74 to 2.82 | 1.57 | 0.22 | 0.984 | Cl 72% |
| 101 | 2.76 to 2.85 | 1.54 | 0.20 | 0.984 | Cl 70% |
| 102 | 2.77 to 2.86 | 1.63 | 0.20 | 0.983 | Cl 75% |
| 103 | 2.79 to 2.87 | 1.69 | 0.18 | 0.983 | Cl 78% |
| 104 | 2.80 to 2.90 | 1.67 | 0.20 | 0.983 | Cl 77% |
| 105 | 2.81 to 2.92 | 1.62 | 0.21 | 0.983 | Cl 78% |
| 106 | 2.83 to 2.94 | 1.59 | 0.20 | 0.982 | Cl 79% |
| 107 | 2.85 to 2.95 | 1.58 | 0.19 | 0.982 | Cl 77% |
| 108 | 2.86 to 2.98 | 1.55 | 0.20 | 0.982 | Cl 76% |
| 109 | 2.87 to 3.00 | 1.60 | 0.23 | 0.982 | Cl 78% |
| 110 | 2.90 to 3.04 | 1.41 | 0.21 | 0.981 | Cl 77% |
| 111 | 2.92 to 3.06 | 1.44 | 0.22 | 0.981 | Cl 78% |
| 112 | 2.92 to 3.07 | 1.37 | 0.25 | 0.981 | Cl 79% |
| 113 | 2.94 to 3.11 | 1.46 | 0.27 | 0.981 | Cl 80% |
| 114 | 2.96 to 3.13 | 1.43 | 0.23 | 0.980 | Cl 79% |
| 115 | 2.98 to 3.15 | 1.48 | 0.20 | 0.980 | Cl 80% |
| 116 | 3.00 to 3.17 | 1.46 | 0.20 | 0.980 | Cl 80% |
| 117 | 3.05 to 3.19 | 1.35 | 0.33 | 0.979 | Cl 80% |
| 118 | 3.06 to 3.23 | 1.46 | 0.45 | 0.979 | Cl 79% |
| 119 | 3.08 to 3.29 | 1.41 | 0.48 | 0.978 | Cl 82% |
| 120 | 3.11 to 3.32 | 1.45 | 0.48 | 0.978 | Cl 83% |
| 121 | 3.13 to 3.34 | 1.43 | 0.44 | 0.978 | Cl 82% |
| 122 | 3.14 to 3.37 | 1.43 | 0.21 | 0.977 | Cl 84% |
| 123 | 3.15 to 3.40 | 1.54 | 0.39 | 0.977 | Cl 83% |
| 124 | 3.18 to 3.45 | 1.48 | 0.27 | 0.976 | Cl 80% |
| 125 | 3.30 to 3.52 | 1.26 | 0.27 | 0.975 | Cl 84% |
| 126 | 3.33 to 3.54 | 1.23 | 0.55 | 0.975 | Cl 86% |
| 127 | 3.41 to 3.60 | 1.22 | 0.59 | 0.974 | Cl 85% |
| 128 | 3.43 to 3.62 | 1.14 | 0.53 | 0.974 | Cl 86% |
| 129 | 3.44 to 3.64 | 0.95 | 0.37 | 0.974 | Cl 85% |
| 130 | 3.45 to 3.68 | 0.97 | 0.40 | 0.973 | Cl 84% |
| 131 | 3.48 to 3.75 | 1.07 | 0.64 | 0.973 | Cl 83% |
| 132 | 3.55 to 3.79 | 0.91 | 0.34 | 0.972 | Cl 85% |
| 133 | 3.56 to 3.87 | 0.85 | 0.36 | 0.971 | Cl 87% |
| 134 | 3.60 to 3.89 | 1.08 | 0.40 | 0.971 | Cl 84% |
| 135 | 3.61 to 4.06 | 1.06 | 0.42 | 0.970 | Cl 78% |
| 136 | 3.65 to 4.12 | 1.30 | 0.35 | 0.968 | Cl 78% |
| 137 | 3.66 to 4.22 | 1.51 | 0.47 | 0.966 | Cl 76% |
| 138 | 3.98 to 4.29 | 1.45 | 0.59 | 0.964 | Cl 67% |
| 139 | 4.07 to 4.53 | 1.13 | 0.37 | 0.962 | Cl 52% |
| 140 | 4.16 to 4.62 | 1.16 | 0.21 | 0.960 | Cl 54% |
| 141 | 4.52 to 4.64 | 1.13 | 0.17 | 0.956 | Cl 58% |
| 142 | 4.58 to 4.77 | 1.14 | 0.40 | 0.955 | Cl 57% |
| 143 | 4.65 to 5.02 | 1.33 | 0.49 | 0.952 | Cl 64% |
| 144 | 4.75 to 5.07 | 1.09 | 0.36 | 0.950 | Cl 58% |
| 145 | 4.85 to 5.52 | 0.89 | 0.28 | 0.946 | Cl 57% |
| 146 | 4.93 to 5.55 | 0.87 | 0.31 | 0.944 | Cl 58% |
| 147 | 5.10 to 5.57 | 1.20 | 0.42 | 0.941 | Cl 65% |
| 148 | 5.18 to 5.79 | 1.25 | 0.98 | 0.938 | Cl 76% |
| 149 | 5.21 to 5.89 | 1.54 | 0.48 | 0.936 | Cl 79% |
| 150 | 5.46 to 6.05 | 1.54 | 0.41 | 0.933 | Cl 76% |
| 151 | 5.60 to 6.11 | 1.11 | 0.64 | 0.931 | Cl 81% |
| 152 | 5.64 to 6.16 | 1.48 | 0.46 | 0.928 | Cl 77% |
| 153 | 5.90 to 6.21 | 1.32 | 0.62 | 0.926 | Cl 87% |
| 154 | 6.05 to 6.33 | 1.48 | 0.20 | 0.922 | Cl 85% |
| 155 | 6.18 to 6.53 | 1.49 | 0.12 | 0.919 | Cl 93% |
| 156 | 6.53 to 6.76 | 0.94 | 0.17 | 0.911 | Cl 76% |
| 157 | 6.56 to 6.80 | 1.20 | 0.13 | 0.910 | Cl 90% |
| 158 | 6.65 to 6.84 | 1.38 | 0.04 | 0.908 | Cl 90% |
| 159 | 6.74 to 6.89 | 1.47 | 0.07 | 0.906 | Cl 81% |
| 160 | 6.87 to 7.09 | 1.41 | 0.10 | 0.904 | Cl 82% |
| 161 | 6.92 to 7.12 | 1.44 | 0.03 | 0.902 | Cl 86% |
| 162 | 7.02 to 7.14 | 1.38 | 0.07 | 0.899 | Cl 82% |
| 163 | 7.13 to 7.19 | 1.30 | 0.14 | 0.897 | Cl 83% |
| 164 | 7.17 to 7.47 | 1.17 | 0.12 | 0.895 | Cl 86% |
| 165 | 7.38 to 7.63 | 1.08 | 0.08 | 0.887 | Cl 86% |
| 166 | 7.59 to 7.72 | 0.92 | 0.10 | 0.884 | Cl 92% |
| 167 | 7.68 to 7.77 | 1.05 | 0.04 | 0.882 | Cl 91% |
| 168 | 7.71 to 7.86 | 1.06 | 0.10 | 0.880 | Cl 86% |
| 169 | 7.77 to 7.90 | 1.13 | 0.05 | 0.879 | Cl 85% |
| 170 | 7.79 to 7.93 | 1.27 | 0.08 | 0.877 | Cl 62% |
| 171 | 7.91 to 8.07 | 1.06 | 0.11 | 0.875 | Cl 84% |
| 172 | 7.92 to 8.21 | 1.14 | 0.05 | 0.872 | Cl 86% |
| 173 | 7.97 to 8.29 | 0.84 | 0.56 | 0.868 | Cl 81% |
| 174 | 8.04 to 8.32 | 1.12 | 0.48 | 0.866 | Cl 68% |
| 175 | 8.30 to 8.44 | 0.89 | 0.60 | 0.864 | Cl 75% |
| 176 | 8.39 to 8.57 | 0.68 | 0.64 | 0.860 | Cl 72% |
| 177 | 8.49 to 8.96 | 0.08 | 0.88 | 0.852 | Cl 81% |
| 178 | 8.73 to 9.21 | 0.40 | 0.87 | 0.845 | Cl 75% |
| 179 | 9.28 to 9.67 | −1.92 | 0.29 | 0.828 | Cl 82% |
| 180 | 9.58 to 9.89 | −1.81 | 0.15 | 0.820 | Cl 80% |

#### Expansion to first order

Warming at a fixed cell builds up a thermal pressure, positive in compression, whose slope with temperature is Σ c·γᵢ/V over the modes, where c is a mode's heat capacity. Letting the cell yield turns that into α = S·Σ c·γ/V. At 300 K, Cv = 2.9080 k per atom and V = 32.063 Å³ per atom, so Cv/V = 1.2522 MPa/K.

| Direction | γ, weighted by heat capacity | Thermal pressure's slope (MPa/K) | α (10⁻⁶/K) |
| --- | --- | --- | --- |
| xx | 2.009 | 2.516 | 67.15 |
| yy | 1.465 | 1.834 | 13.50 |
| zz | 1.346 | 1.686 | 13.51 |
| yz | 0.113 | 0.141 | 24.91 |
| xz | −0.159 | −0.199 | −42.95 |
| xy | 0.032 | 0.040 | −0.01 |

The first three add up to a volume coefficient of 94.2×10⁻⁶/K, and the shears are engineering strains. The tensor's principal values are −2.7, 21.9, 75.0×10⁻⁶/K. Zero-point motion alone swells the static cell by 0.55% in volume. The heat capacity at constant pressure adds T·V·α·C·α, which is 0.1593 k per atom at 300 K.

| T (K) | γ = αBV/Cv | α along a (10⁻⁶/K) | along b | along c | α volume | Volume over the static one (%) | Cp (J/(K mol of atoms)) |
| --- | --- | --- | --- | --- | --- | --- | --- |
| 30 | 2.103 | 44.69 | −2.50 | 3.78 | 45.97 | 0.617 | 9.314 |
| 40 | 1.996 | 51.21 | 0.93 | 4.84 | 56.97 | 0.668 | 12.183 |
| 50 | 1.927 | 55.39 | 3.59 | 5.89 | 64.86 | 0.730 | 14.393 |
| 75 | 1.824 | 60.93 | 7.72 | 8.27 | 76.91 | 0.908 | 18.123 |
| 100 | 1.764 | 63.48 | 9.90 | 10.01 | 83.38 | 1.110 | 20.405 |
| 125 | 1.727 | 64.85 | 11.15 | 11.17 | 87.16 | 1.323 | 21.890 |
| 150 | 1.703 | 65.66 | 11.94 | 11.93 | 89.52 | 1.544 | 22.905 |
| 200 | 1.675 | 66.53 | 12.81 | 12.79 | 92.12 | 1.999 | 24.179 |
| 250 | 1.660 | 66.95 | 13.25 | 13.23 | 93.43 | 2.463 | 24.956 |
| 300 | 1.652 | 67.19 | 13.50 | 13.49 | 94.17 | 2.932 | 25.502 |
| 350 | 1.647 | 67.34 | 13.66 | 13.64 | 94.63 | 3.405 | 25.931 |
| 400 | 1.643 | 67.43 | 13.76 | 13.75 | 94.93 | 3.878 | 26.292 |

Under 30 K the mesh is too coarse for the few modes that count. By 450 K the strain from warming has passed 1.7% in the mean or 3% in one direction, and a theory of first order gives no value.

#### The quasi-harmonic approximation over volume

At each of these volumes the cell's shape and the atoms were relaxed in the static potential, and the phonons were calculated again. Energies are in meV per atom, the static one being measured from the static minimum.

| Change (%) | Volume (Å³/atom) | Static energy | Static pressure (GPa) | Lowest mode (THz) | Mean (THz) | Phonons' free energy at 0 K | 300 K | 600 K | 900 K | In the fit |
| --- | --- | --- | --- | --- | --- | --- | --- | --- | --- | --- |
| −3.5 | 30.941 | 2.92 | 0.864 | 0.75i | 3.297 | 20.46 | −66.91 | −242.98 | −459.06 | no |
| −2.0 | 31.421 | 0.92 | 0.472 | 0.25i | 3.238 | 20.09 | −69.12 | −247.62 | −466.24 | no |
| −1.0 | 31.742 | 0.23 | 0.228 | 0.14 | 3.197 | 19.83 | −70.51 | −250.43 | −470.52 | no |
| 0.0 | 32.063 | 0.00 | 0.000 | 0.13 | 3.157 | 19.59 | −71.81 | −252.99 | −474.35 | no |
| 1.0 | 32.383 | 0.22 | −0.213 | 0.10 | 3.118 | 19.34 | −73.14 | −255.61 | −478.26 | no |
| 2.0 | 32.704 | 0.81 | −0.389 | 0.12 | 3.096 | 19.21 | −73.83 | −256.99 | −480.32 | no |
| 3.5 | 33.185 | 2.37 | −0.640 | 0.28i | 3.051 | 18.93 | −75.25 | −259.65 | −484.18 | no |
| 5.0 | 33.666 | 4.63 | −0.866 | 0.44i | 3.006 | 18.66 | −75.82 | −260.34 | −484.86 | no |
| 7.0 | 34.307 | 8.67 | −1.146 | 0.57i | 2.944 | 18.28 | −77.53 | −263.54 | −489.50 | no |
| 9.5 | 35.109 | 15.05 | −1.391 | 1.00i | 2.883 | 17.92 | −79.42 | −267.10 | −494.66 | no |

Modes that are imaginary or under 0.1 THz are left out of the sums, and take their entropy with them. So the fit uses the longest run of volumes round the static one in which a real lowest mode keeps a third of its frequency, the share that is left out changes by under 0.05%, the cell relaxed, and the results lie on smooth curves.

Fewer than five volumes remain, or the least free energy lies outside them even at 0 K, so this route gives no value.

#### Error bars

A repeat of ordering F1-441 in a supercell of 720 atoms had atoms that moved by 0.17 Å under one sign of the yy strain and 0.05 Å under the other, and so fell into another minimum, so it gives no value, and the results are sensitive to those settings.

No second calculation gave a value, so there is no error bar.

### The polymorph's values

| At 300 K | Value | Error bar | The bar covers | Spread among orderings |
| --- | --- | --- | --- | --- |
| Volume expansion, first order (10⁻⁶/K) | 109.7 | not calculated | nothing | 11.4 |
| Grüneisen parameter, αBV/Cv | 2.30 | not calculated | nothing | 0.47 |
| Cp (J/(K mol of atoms)) | 26.11 | not calculated | nothing | 0.45 |
| Vibrational entropy (J/(K mol of atoms)) | 48.26 | not calculated | nothing | 0.42 |
| Static bulk modulus (GPa) | 26.2 | not calculated | nothing | 3.1 |
| Cp (J/(g K)) | 0.337 | not calculated | nothing | 0.006 |
| Debye temperature of the hot limit, from the mean square frequency (K) | 239 | not calculated | nothing | 2 |

The linear expansion of ordering F1-1 at 300 K, to first order and in 10⁻⁶/K, is:

| Run | Along a | Along b | Along c | Least principal value | Middle | Greatest |
| --- | --- | --- | --- | --- | --- | --- |
| Main | 46.5 | 46.5 | 25.2 | 25.2 | 46.5 | 46.5 |
| Repeated with other settings | 54.6 | 54.6 | 48.5 | 48.5 | 54.6 | 54.6 |

As a test, six supercells were drawn from the harmonic phonons' own distribution of displacements, with zero-point motion. This is the rms force that the harmonic constants miss in them, as a share of the whole, at the first of 100, 300 and 600 K where it passes 40%. The test's supercell is smaller than the phonons', and has harmonic constants of its own. A large share need not shift an element's mean frequency much.

| T (K) | All atoms of ordering F1-1 | Cl | Ca | Sr | Cs | Eu | Hg | Pb |
| --- | --- | --- | --- | --- | --- | --- | --- | --- |
| 100 | 39% | 38% | 17% | 23% | 40% | 20% | 58% | 43% |
| 300 | 64% | 64% | 30% | 33% | 68% | 29% | 76% | 69% |

| T (K) | All atoms of ordering F1-441 | Cl | Ca | Sr | Cs | Eu | Hg | Pb |
| --- | --- | --- | --- | --- | --- | --- | --- | --- |
| 100 | 37% | 36% | 20% | 20% | 46% | 21% | 50% | 25% |
| 300 | 66% | 65% | 30% | 35% | 77% | 31% | 76% | 37% |

Each error bar is the weighted mean of the orderings' own. No bar covers anharmonicity beyond the quasi-harmonic level or the functional's error. A repeat of ordering F1-441 in a supercell of 720 atoms had atoms that moved by 0.17 Å under one sign of the yy strain and 0.05 Å under the other, and so fell into another minimum, so it gives no value, and the results are sensitive to those settings. The two runs' linear values differ by over half of their range, so the anisotropy isn't resolved. For ordering F1-1 the route over volume gave too little to compare with, so the expansion's bar lacks the two theories' difference, which may be its largest part. For ordering F1-441 the route over volume gave too little to compare with, so the expansion's bar lacks the two theories' difference, which may be its largest part. With the force constants interpolated between the supercell's own wave vectors, ordering F1-1 has imaginary modes down to 0.51i THz, which are left out of any sum that meets them. At q = (1/2, 1/2, 0) in the conventional cell's reciprocal axes, interpolation gives 0.51i THz, and a supercell that holds that wave vector gives 0.45i THz. So the structure may distort when cold, and values that hang on the lowest modes are unsure. The potential has no spins, so magnetic order, its heat capacity and its coupling to the lattice are left out. In ordering F1-1 64% of the rms force at 300 K isn't harmonic, so its values at that temperature and above are rough. For Hg in ordering F1-1 58% of the rms force isn't harmonic at 100 K, so that element's motion is rough from there. In ordering F1-441 66% of the rms force at 300 K isn't harmonic, so its values at that temperature and above are rough. For Hg in ordering F1-441 50% of the rms force isn't harmonic at 100 K, so that element's motion is rough from there. No separate long-range electric term is added to the phonons, so the splitting of longitudinal from transverse optical modes is missing at Γ and rough near it. Values above room temperature assume that the phase survives. The electrons' heat capacity is left out.



Further known sources of error: the size of the finite steps or strains.

## Thermal conductivity of the lattice of polymorph F1

The phonons here are calculated in the learned interatomic potential that was used for the structure search.

Phonons carry heat in two ways. Each mode travels as a particle until it is scattered, which gives κ = Σ c·v·v·τ/V from its heat capacity c, group velocity v and lifetime τ. Where branches lie closer together than their widths, heat also passes between them like a wave. That second part, the coherence, comes from the terms of the Green–Kubo formula that join two different branches at one wave vector, each weighted by a Lorentzian of their difference in frequency with the sum of their widths. It is negligible in simple crystals, but its share grows with temperature, and it can dominate in large or soft cells. Both need the modes' widths, and so the cubic part of the energy.

Polymorph F1 is an ensemble of orderings. The values are for ordering F1-1 (P4bm, 60 atoms) and ordering F1-441 (P1, 60 atoms), which stand for 63% and 34% of its weight at 300 K, each for itself and for any uncalculated orderings that are assigned to it. Its values are their averages with those weights, scaled to add up to one, at every temperature, and a spread is their weighted standard deviation. Each is a periodic ordering, so disorder within a crystal isn't included.

### Ordering F1-1

The structure (60 atoms in the primitive cell) is at rest in the potential, and its harmonic constants come from a supercell of 1380 atoms.

#### How anharmonic it is

Six supercells were drawn at each temperature from the harmonic phonons' own distribution of displacements, with zero-point motion and without modes under 0.3 THz. The measure is the rms of the force that the harmonic constants miss, over the rms of the whole force. The test's supercell is smaller than the phonons', and has harmonic constants of its own. Perturbation theory is taken here to be rough where that passes 0.4.

| T (K) | All atoms | Cl | Ca | Sr | Cs | Eu | Hg | Pb |
| --- | --- | --- | --- | --- | --- | --- | --- | --- |
| 100 | 0.391 | 0.380 | 0.169 | 0.231 | 0.405 | 0.205 | 0.583 | 0.432 |
| 300 | 0.645 | 0.643 | 0.304 | 0.335 | 0.681 | 0.294 | 0.758 | 0.693 |
| 600 | 0.867 | 0.861 | 0.363 | 0.399 | 0.907 | 0.422 | 0.907 | 0.645 |

#### Third-order force constants

Each atom of the primitive cell was moved by ±0.03 Å along each axis, together with each atom within 6.86 Å of it, in a supercell of 240 atoms. That took 95,904 supercells. From the force F on a third atom, Φ = −[F(+,+) − F(+,−) − F(−,+) + F(−,−)]/(4h²), where h is the step. The constants were kept for the 60,828 ordered sets of three atoms, the first in the primitive cell, that all lie within that range of one another. They should not depend on the order of the three, and averaging over the orders changed them by 1.65%. They should also sum to zero over any one atom, since moving the whole crystal costs nothing. The cut-off breaks that rule slightly, and restoring it changed them by 1.56%.

#### Widths

A mode decays into two others, or merges with one, at a rate given by the golden rule, and its width is that rate over 2π. The sum runs over a mesh of 108 wave vectors, of which 20 are distinct, with tetrahedra for the conservation of energy. Natural isotopes add a width that doesn't depend on temperature. Widths here are full widths in THz, and a lifetime is τ = 1/(2π × width). These are the optical modes at Γ. The rule fails for a mode that is wider than its frequency, and overstates the isotopes' width in a flat branch. Modes within 0.005 THz, as those are that symmetry makes equal, share their mean width. No separate long-range electric term is added to the phonons, so the splitting of longitudinal from transverse optical modes is missing at Γ and rough near it.

| Mode | THz | Width at 100 K | 300 K | 600 K | From isotopes | Lifetime at 300 K (ps) |
| --- | --- | --- | --- | --- | --- | --- |
| 4 | 0.35 | 0.0196 | 0.0609 | 0.1222 | 0.0000 | 2.61 |
| 5 | 0.35 | 0.0196 | 0.0609 | 0.1222 | 0.0000 | 2.61 |
| 6 | 0.44 | 0.0071 | 0.0224 | 0.0450 | 0.0000 | 7.11 |
| 7 | 0.44 | 0.0071 | 0.0224 | 0.0450 | 0.0000 | 7.11 |
| 8 | 0.65 | 0.2194 | overdamped | overdamped | 0.0000 | overdamped |
| 9 | 0.65 | 0.2194 | overdamped | overdamped | 0.0000 | overdamped |
| 10 | 0.74 | 0.0302 | 0.0967 | 0.1945 | 0.0000 | 1.65 |
| 11 | 0.74 | 0.0302 | 0.0967 | 0.1945 | 0.0000 | 1.65 |
| 12 | 0.79 | 0.0322 | 0.1020 | 0.2050 | 0.0000 | 1.56 |
| 13 | 0.79 | 0.0322 | 0.1020 | 0.2050 | 0.0000 | 1.56 |
| 14 | 0.86 | 0.1014 | 0.3140 | 0.6301 | 0.0000 | 0.507 |
| 15 | 0.86 | 0.1014 | 0.3140 | 0.6301 | 0.0000 | 0.507 |
| 16 | 0.90 | 0.1152 | 0.3607 | 0.7244 | 0.0001 | 0.441 |
| 17 | 0.90 | 0.1152 | 0.3607 | 0.7244 | 0.0001 | 0.441 |
| 18 | 0.93 | overdamped | overdamped | overdamped | 0.0000 | overdamped |
| 19 | 0.95 | 0.1355 | 0.4274 | 0.8589 | 0.0000 | 0.372 |
| 20 | 0.95 | 0.1355 | 0.4274 | 0.8589 | 0.0000 | 0.372 |
| 21 | 0.95 | 0.1355 | 0.4274 | 0.8589 | 0.0000 | 0.372 |
| 22 | 0.98 | 0.0765 | 0.2436 | 0.4900 | 0.0000 | 0.653 |
| 23 | 0.98 | 0.0765 | 0.2436 | 0.4900 | 0.0000 | 0.653 |
| 24 | 1.02 | overdamped | overdamped | overdamped | 0.0001 | overdamped |
| 25 | 1.04 | 0.0664 | 0.2097 | 0.4214 | 0.0000 | 0.759 |
| 26 | 1.04 | 0.0664 | 0.2097 | 0.4214 | 0.0000 | 0.759 |
| 27 | 1.05 | 0.0724 | 0.2300 | 0.4625 | 0.0000 | 0.692 |
| 28 | 1.05 | 0.0724 | 0.2300 | 0.4625 | 0.0000 | 0.692 |
| 29 | 1.07 | 0.1268 | 0.3884 | 0.7787 | 0.0001 | 0.410 |
| 30 | 1.09 | 0.1209 | 0.3760 | 0.7548 | 0.0001 | 0.423 |
| 31 | 1.09 | 0.1209 | 0.3760 | 0.7548 | 0.0001 | 0.423 |
| 32 | 1.09 | 0.1209 | 0.3760 | 0.7548 | 0.0001 | 0.423 |
| 33 | 1.09 | 0.1209 | 0.3760 | 0.7548 | 0.0001 | 0.423 |
| 34 | 1.11 | 0.0491 | 0.1579 | 0.3179 | 0.0000 | 1.01 |
| 35 | 1.13 | 0.0628 | 0.2005 | 0.4034 | 0.0001 | 0.794 |
| 36 | 1.13 | 0.0628 | 0.2005 | 0.4034 | 0.0001 | 0.794 |
| 37 | 1.13 | 0.0628 | 0.2005 | 0.4034 | 0.0001 | 0.794 |
| 38 | 1.26 | 0.0477 | 0.1509 | 0.3034 | 0.0000 | 1.05 |
| 39 | 1.26 | 0.0477 | 0.1509 | 0.3034 | 0.0000 | 1.05 |
| 40 | 1.32 | 0.7960 | overdamped | overdamped | 0.0001 | overdamped |
| 41 | 1.37 | 0.7661 | overdamped | overdamped | 0.0001 | overdamped |
| 42 | 1.38 | 0.0499 | 0.1563 | 0.3139 | 0.0000 | 1.02 |
| 43 | 1.38 | 0.0499 | 0.1563 | 0.3139 | 0.0000 | 1.02 |
| 44 | 1.39 | 0.0890 | 0.2771 | 0.5562 | 0.0001 | 0.574 |
| 45 | 1.39 | 0.0890 | 0.2771 | 0.5562 | 0.0001 | 0.574 |
| 46 | 1.46 | 0.0805 | 0.2529 | 0.5080 | 0.0002 | 0.629 |
| 47 | 1.46 | 0.0805 | 0.2529 | 0.5080 | 0.0002 | 0.629 |
| 48 | 1.51 | 0.0907 | 0.2838 | 0.5700 | 0.0003 | 0.560 |
| 49 | 1.51 | 0.0907 | 0.2838 | 0.5700 | 0.0003 | 0.560 |
| 50 | 1.53 | 0.0778 | 0.2444 | 0.4910 | 0.0003 | 0.650 |
| 51 | 1.53 | 0.0778 | 0.2444 | 0.4910 | 0.0003 | 0.650 |
| 52 | 1.57 | 0.0507 | 0.1596 | 0.3209 | 0.0001 | 0.997 |
| 53 | 1.59 | 0.0920 | 0.2866 | 0.5754 | 0.0007 | 0.554 |
| 54 | 1.60 | 0.1120 | 0.3474 | 0.6970 | 0.0006 | 0.457 |
| 55 | 1.63 | 0.0718 | 0.2280 | 0.4585 | 0.0000 | 0.698 |
| 56 | 1.65 | 0.0690 | 0.2156 | 0.4330 | 0.0000 | 0.738 |
| 57 | 1.65 | 0.0690 | 0.2156 | 0.4330 | 0.0000 | 0.738 |
| 58 | 1.67 | 0.1624 | 0.5041 | 1.0116 | 0.0016 | 0.315 |
| 59 | 1.67 | 0.1624 | 0.5041 | 1.0116 | 0.0016 | 0.315 |
| 60 | 1.68 | 0.0623 | 0.1941 | 0.3898 | 0.0001 | 0.820 |
| 61 | 1.69 | 0.0815 | 0.2539 | 0.5096 | 0.0003 | 0.626 |
| 62 | 1.70 | 0.1824 | 0.5638 | 1.1311 | 0.0016 | 0.281 |
| 63 | 1.70 | 0.1824 | 0.5638 | 1.1311 | 0.0016 | 0.281 |
| 64 | 1.90 | 0.2246 | 0.6814 | 1.3646 | 0.0008 | 0.233 |
| 65 | 1.90 | 0.2246 | 0.6814 | 1.3646 | 0.0008 | 0.233 |
| 66 | 1.90 | 0.2246 | 0.6814 | 1.3646 | 0.0008 | 0.233 |
| 67 | 1.94 | 0.1740 | 0.5387 | 1.0808 | 0.0007 | 0.295 |
| 68 | 1.94 | 0.1740 | 0.5387 | 1.0808 | 0.0007 | 0.295 |
| 69 | 1.94 | 0.1740 | 0.5387 | 1.0808 | 0.0007 | 0.295 |
| 70 | 1.94 | 0.2317 | 0.7240 | 1.4539 | 0.0007 | 0.220 |
| 71 | 1.95 | 0.2911 | 0.8805 | 1.7627 | 0.0002 | 0.181 |
| 72 | 1.98 | 0.1676 | 0.5113 | 1.0247 | 0.0001 | 0.311 |
| 73 | 2.00 | 0.1751 | 0.5370 | 1.0765 | 0.0011 | 0.296 |
| 74 | 2.00 | 0.1751 | 0.5370 | 1.0765 | 0.0011 | 0.296 |
| 75 | 2.15 | 0.1458 | 0.4435 | 0.8884 | 0.0001 | 0.359 |
| 76 | 2.18 | 0.1635 | 0.4956 | 0.9924 | 0.0024 | 0.320 |
| 77 | 2.18 | 0.1635 | 0.4956 | 0.9924 | 0.0024 | 0.320 |
| 78 | 2.19 | 0.1568 | 0.4731 | 0.9470 | 0.0039 | 0.334 |
| 79 | 2.19 | 0.1568 | 0.4731 | 0.9470 | 0.0039 | 0.334 |
| 80 | 2.21 | 0.1844 | 0.5571 | 1.1151 | 0.0025 | 0.284 |
| 81 | 2.21 | 0.1844 | 0.5571 | 1.1151 | 0.0025 | 0.284 |
| 82 | 2.23 | 0.1474 | 0.4446 | 0.8900 | 0.0030 | 0.356 |
| 83 | 2.23 | 0.1474 | 0.4446 | 0.8900 | 0.0030 | 0.356 |
| 84 | 2.26 | 0.1916 | 0.5782 | 1.1575 | 0.0020 | 0.274 |
| 85 | 2.26 | 0.1916 | 0.5782 | 1.1575 | 0.0020 | 0.274 |
| 86 | 2.35 | 0.1670 | 0.5105 | 1.0233 | 0.0002 | 0.312 |
| 87 | 2.36 | 0.1496 | 0.4591 | 0.9210 | 0.0009 | 0.346 |
| 88 | 2.36 | 0.1496 | 0.4591 | 0.9210 | 0.0009 | 0.346 |
| 89 | 2.44 | 0.2066 | 0.6162 | 1.2319 | 0.0012 | 0.258 |
| 90 | 2.48 | 0.1548 | 0.4742 | 0.9511 | 0.0016 | 0.334 |
| 91 | 2.57 | 0.1340 | 0.4103 | 0.8227 | 0.0031 | 0.385 |
| 92 | 2.57 | 0.1340 | 0.4103 | 0.8227 | 0.0031 | 0.385 |
| 93 | 2.64 | 0.1633 | 0.4932 | 0.9871 | 0.0065 | 0.319 |
| 94 | 2.68 | 0.1634 | 0.4957 | 0.9928 | 0.0070 | 0.317 |
| 95 | 2.68 | 0.1634 | 0.4957 | 0.9928 | 0.0070 | 0.317 |
| 96 | 2.69 | 0.3108 | 0.9356 | 1.8722 | 0.0059 | 0.169 |
| 97 | 2.69 | 0.3108 | 0.9356 | 1.8722 | 0.0059 | 0.169 |
| 98 | 2.69 | 0.3108 | 0.9356 | 1.8722 | 0.0059 | 0.169 |
| 99 | 2.69 | 0.3684 | 1.1067 | 2.2141 | 0.0061 | 0.143 |
| 100 | 2.69 | 0.3684 | 1.1067 | 2.2141 | 0.0061 | 0.143 |
| 101 | 2.70 | 0.1447 | 0.4368 | 0.8744 | 0.0068 | 0.359 |
| 102 | 2.73 | 0.1704 | 0.5113 | 1.0231 | 0.0022 | 0.310 |
| 103 | 2.75 | 0.3888 | 1.1753 | 2.3541 | 0.0014 | 0.135 |
| 104 | 2.75 | 0.3888 | 1.1753 | 2.3541 | 0.0014 | 0.135 |
| 105 | 2.81 | 0.3622 | 1.1003 | 2.2048 | 0.0010 | 0.145 |
| 106 | 2.81 | 0.3622 | 1.1003 | 2.2048 | 0.0010 | 0.145 |
| 107 | 2.84 | 0.1708 | 0.5075 | 1.0141 | 0.0023 | 0.312 |
| 108 | 2.85 | 0.1566 | 0.4669 | 0.9335 | 0.0018 | 0.340 |
| 109 | 2.90 | 0.1801 | 0.5399 | 1.0802 | 0.0029 | 0.293 |
| 110 | 2.90 | 0.1801 | 0.5399 | 1.0802 | 0.0029 | 0.293 |
| 111 | 2.90 | 0.1801 | 0.5399 | 1.0802 | 0.0029 | 0.293 |
| 112 | 2.90 | 0.1801 | 0.5399 | 1.0802 | 0.0029 | 0.293 |
| 113 | 2.93 | 0.1964 | 0.6042 | 1.2130 | 0.0003 | 0.263 |
| 114 | 2.94 | 0.1670 | 0.4993 | 0.9987 | 0.0027 | 0.317 |
| 115 | 2.98 | 0.2007 | 0.7139 | 1.4549 | 0.0026 | 0.222 |
| 116 | 2.98 | 0.2007 | 0.7139 | 1.4549 | 0.0026 | 0.222 |
| 117 | 3.08 | 0.1760 | 0.5242 | 1.0478 | 0.0011 | 0.303 |
| 118 | 3.11 | 0.1845 | 0.5464 | 1.0916 | 0.0012 | 0.291 |
| 119 | 3.22 | 0.1896 | 0.5689 | 1.1381 | 0.0065 | 0.277 |
| 120 | 3.27 | 0.1154 | 0.3437 | 0.6872 | 0.0088 | 0.452 |
| 121 | 3.27 | 0.1154 | 0.3437 | 0.6872 | 0.0088 | 0.452 |
| 122 | 3.29 | 0.2112 | 0.6327 | 1.2662 | 0.0014 | 0.251 |
| 123 | 3.29 | 0.2112 | 0.6327 | 1.2662 | 0.0014 | 0.251 |
| 124 | 3.32 | 0.0552 | 0.1676 | 0.3359 | 0.0024 | 0.937 |
| 125 | 3.32 | 0.0552 | 0.1676 | 0.3359 | 0.0024 | 0.937 |
| 126 | 3.37 | 0.1797 | 0.5513 | 1.1064 | 0.0031 | 0.287 |
| 127 | 3.37 | 0.1797 | 0.5513 | 1.1064 | 0.0031 | 0.287 |
| 128 | 3.37 | 0.1797 | 0.5513 | 1.1064 | 0.0031 | 0.287 |
| 129 | 3.42 | 0.1711 | 0.4976 | 0.9925 | 0.0076 | 0.315 |
| 130 | 3.42 | 0.1711 | 0.4976 | 0.9925 | 0.0076 | 0.315 |
| 131 | 3.43 | 0.1411 | 0.4336 | 0.8704 | 0.0047 | 0.363 |
| 132 | 3.43 | 0.1411 | 0.4336 | 0.8704 | 0.0047 | 0.363 |
| 133 | 3.66 | 0.1623 | 0.4723 | 0.9422 | 0.0028 | 0.335 |
| 134 | 3.74 | 0.2834 | 0.8290 | 1.6545 | 0.0018 | 0.192 |
| 135 | 3.75 | 0.2223 | 0.6439 | 1.2835 | 0.0102 | 0.243 |
| 136 | 3.78 | 0.2435 | 0.7037 | 1.4024 | 0.0069 | 0.224 |
| 137 | 3.87 | 0.2593 | 0.7497 | 1.4943 | 0.0022 | 0.212 |
| 138 | 3.93 | 0.1816 | 0.5228 | 1.0416 | 0.0036 | 0.302 |
| 139 | 3.96 | 0.6727 | 2.0701 | overdamped | 0.0011 | 0.0768 |
| 140 | 4.03 | 0.1052 | 0.3024 | 0.6023 | 0.0025 | 0.522 |
| 141 | 4.03 | 0.1052 | 0.3024 | 0.6023 | 0.0025 | 0.522 |
| 142 | 4.06 | 0.2359 | 0.6818 | 1.3590 | 0.0002 | 0.233 |
| 143 | 4.09 | 0.1323 | 0.3792 | 0.7551 | 0.0088 | 0.410 |
| 144 | 4.15 | 0.1418 | 0.4145 | 0.8272 | 0.0055 | 0.379 |
| 145 | 5.02 | 0.0977 | 0.2850 | 0.5690 | 0.0069 | 0.545 |
| 146 | 5.06 | 0.0896 | 0.2554 | 0.5084 | 0.0009 | 0.621 |
| 147 | 5.06 | 0.0896 | 0.2554 | 0.5084 | 0.0009 | 0.621 |
| 148 | 5.33 | 0.1168 | 0.3325 | 0.6619 | 0.0023 | 0.475 |
| 149 | 6.11 | 0.5405 | 1.5277 | 3.0402 | 0.0026 | 0.104 |
| 150 | 6.11 | 0.5405 | 1.5277 | 3.0402 | 0.0026 | 0.104 |
| 151 | 6.11 | 0.5405 | 1.5277 | 3.0402 | 0.0026 | 0.104 |
| 152 | 6.11 | 0.5405 | 1.5277 | 3.0402 | 0.0026 | 0.104 |
| 153 | 6.51 | 0.3844 | 1.0070 | 1.9859 | 0.0110 | 0.156 |
| 154 | 6.55 | 0.0539 | 0.1567 | 0.3127 | 0.0035 | 0.993 |
| 155 | 6.60 | 0.0934 | 0.2837 | 0.5688 | 0.0079 | 0.546 |
| 156 | 6.63 | 0.0363 | 0.1005 | 0.1993 | 0.0058 | 1.50 |
| 157 | 6.68 | 0.0775 | 0.2422 | 0.4872 | 0.0111 | 0.628 |
| 158 | 6.76 | 0.3910 | 1.1210 | 2.2336 | 0.0720 | 0.133 |
| 159 | 6.80 | 0.0181 | 0.0530 | 0.1058 | 0.0597 | 1.41 |
| 160 | 6.80 | 0.0181 | 0.0530 | 0.1058 | 0.0597 | 1.41 |
| 161 | 6.90 | 0.2891 | 0.8218 | 1.6354 | 0.0252 | 0.188 |
| 162 | 7.00 | 0.5610 | 1.5336 | 3.0383 | 0.0126 | 0.103 |
| 163 | 7.13 | 0.0815 | 0.2377 | 0.4746 | 0.0123 | 0.637 |
| 164 | 7.13 | 0.0815 | 0.2377 | 0.4746 | 0.0123 | 0.637 |
| 165 | 7.24 | 0.2991 | 0.8588 | 1.7107 | 0.0033 | 0.185 |
| 166 | 7.34 | 0.0196 | 0.0557 | 0.1110 | 0.0515 | 1.48 |
| 167 | 7.34 | 0.0196 | 0.0557 | 0.1110 | 0.0515 | 1.48 |
| 168 | 7.37 | 0.2263 | 0.6683 | 1.3351 | 0.0493 | 0.222 |
| 169 | 7.47 | 0.3347 | 0.9167 | 1.8168 | 0.0025 | 0.173 |
| 170 | 7.56 | 0.1994 | 0.5084 | 0.9990 | 0.0168 | 0.303 |
| 171 | 7.69 | 0.1204 | 0.3279 | 0.6491 | 0.0147 | 0.464 |
| 172 | 7.89 | 0.4063 | 1.0452 | 2.0554 | 0.0302 | 0.148 |
| 173 | 8.12 | 0.3516 | 0.9324 | 1.8394 | 0.0078 | 0.169 |
| 174 | 8.23 | 0.1496 | 0.4005 | 0.7909 | 0.0121 | 0.386 |
| 175 | 8.27 | 0.0894 | 0.2396 | 0.4731 | 0.0317 | 0.587 |
| 176 | 8.42 | 0.3741 | 0.9334 | 1.8280 | 0.0075 | 0.169 |
| 177 | 8.49 | 0.3593 | 0.8908 | 1.7431 | 0.0030 | 0.178 |
| 178 | 8.55 | 0.0619 | 0.1757 | 0.3494 | 0.0258 | 0.790 |
| 179 | 8.55 | 0.0619 | 0.1757 | 0.3494 | 0.0258 | 0.790 |
| 180 | 8.92 | 0.1113 | 0.2940 | 0.5793 | 0.0015 | 0.539 |

Over the whole mesh at 300 K, with the branches numbered by frequency and the means weighted by heat capacity:

| Branch | Mean THz | Heat capacity (kJ/(m³ K)) | Mean speed (km/s) | Mean width (THz) | Particle conductivity (mW/(m K)) |
| --- | --- | --- | --- | --- | --- |
| 1 | 0.48 | 5.4 | 0.969 | overdamped | 6.0 |
| 2 | 0.50 | 6.2 | 0.753 | overdamped | 4.7 |
| 3 | 0.67 | 7.2 | 0.785 | 0.4608 | 2.6 |
| 4 | 0.69 | 7.3 | 0.609 | 0.4867 | 1.6 |
| 5 | 0.74 | 7.3 | 0.773 | 0.3245 | 3.2 |
| 6 | 0.79 | 7.3 | 0.581 | 0.4716 | 1.0 |
| 7 | 0.82 | 7.3 | 0.456 | 0.4008 | 0.4 |
| 8 | 0.84 | 7.3 | 0.550 | 0.3337 | 0.6 |
| 9 | 0.89 | 7.3 | 0.506 | 0.3278 | 0.7 |
| 10 | 0.92 | 7.3 | 0.334 | 0.3434 | 0.2 |
| 11 | 0.93 | 7.3 | 0.302 | 0.3492 | 0.2 |
| 12 | 0.95 | 7.3 | 0.369 | 0.3888 | 0.5 |
| 13 | 0.97 | 7.3 | 0.306 | 0.4138 | 0.1 |
| 14 | 0.98 | 7.3 | 0.331 | 0.4132 | 0.2 |
| 15 | 1.00 | 7.3 | 0.240 | 0.3320 | 0.1 |
| 16 | 1.01 | 7.3 | 0.268 | 0.3546 | 0.1 |
| 17 | 1.03 | 7.3 | 0.340 | 0.3773 | 0.2 |
| 18 | 1.04 | 7.3 | 0.308 | 0.4123 | 0.2 |
| 19 | 1.05 | 7.3 | 0.266 | 0.4206 | 0.1 |
| 20 | 1.06 | 7.3 | 0.235 | 0.3701 | 0.1 |
| 21 | 1.07 | 7.3 | 0.243 | 0.4244 | 0.1 |
| 22 | 1.08 | 7.3 | 0.201 | 0.3633 | 0.1 |
| 23 | 1.10 | 7.3 | 0.240 | 0.3543 | 0.1 |
| 24 | 1.11 | 7.3 | 0.203 | 0.3801 | 0.1 |
| 25 | 1.13 | 7.3 | 0.213 | 0.4532 | 0.1 |
| 26 | 1.14 | 7.3 | 0.314 | 0.4265 | 0.2 |
| 27 | 1.16 | 7.3 | 0.235 | 0.4803 | 0.1 |
| 28 | 1.17 | 7.3 | 0.243 | 0.4114 | 0.1 |
| 29 | 1.18 | 7.3 | 0.192 | 0.4229 | 0.1 |
| 30 | 1.19 | 7.3 | 0.215 | 0.3980 | 0.1 |
| 31 | 1.21 | 7.3 | 0.324 | 0.3479 | 0.2 |
| 32 | 1.22 | 7.3 | 0.279 | 0.3287 | 0.1 |
| 33 | 1.25 | 7.3 | 0.240 | 0.3769 | 0.1 |
| 34 | 1.26 | 7.3 | 0.317 | 0.3936 | 0.1 |
| 35 | 1.28 | 7.3 | 0.206 | 0.4391 | 0.1 |
| 36 | 1.30 | 7.3 | 0.301 | 0.4083 | 0.1 |
| 37 | 1.33 | 7.3 | 0.319 | 0.6070 | 0.1 |
| 38 | 1.35 | 7.3 | 0.456 | 0.6435 | 0.2 |
| 39 | 1.39 | 7.3 | 0.483 | 0.7339 | 0.3 |
| 40 | 1.40 | 7.3 | 0.433 | 0.6932 | 0.2 |
| 41 | 1.44 | 7.3 | 0.570 | 0.7884 | 0.3 |
| 42 | 1.45 | 7.3 | 0.406 | 1.1417 | 0.1 |
| 43 | 1.47 | 7.3 | 0.376 | 1.0145 | 0.1 |
| 44 | 1.48 | 7.3 | 0.392 | 0.9166 | 0.1 |
| 45 | 1.51 | 7.3 | 0.527 | 0.8910 | 0.2 |
| 46 | 1.52 | 7.3 | 0.405 | 0.9968 | 0.1 |
| 47 | 1.54 | 7.3 | 0.404 | 1.0417 | 0.1 |
| 48 | 1.55 | 7.3 | 0.370 | 0.9630 | 0.1 |
| 49 | 1.58 | 7.3 | 0.324 | 0.9443 | 0.1 |
| 50 | 1.59 | 7.3 | 0.284 | 0.8395 | 0.1 |
| 51 | 1.61 | 7.3 | 0.300 | 1.1666 | 0.1 |
| 52 | 1.63 | 7.3 | 0.323 | 1.0334 | 0.1 |
| 53 | 1.65 | 7.3 | 0.282 | 1.4731 | 0.1 |
| 54 | 1.66 | 7.2 | 0.344 | 1.1051 | 0.1 |
| 55 | 1.69 | 7.2 | 0.243 | 1.0877 | 0.0 |
| 56 | 1.70 | 7.2 | 0.371 | 1.0051 | 0.1 |
| 57 | 1.73 | 7.2 | 0.199 | 0.9881 | 0.0 |
| 58 | 1.75 | 7.2 | 0.300 | 1.1804 | 0.0 |
| 59 | 1.79 | 7.2 | 0.486 | 1.2536 | 0.1 |
| 60 | 1.81 | 7.2 | 0.440 | 1.0940 | 0.1 |
| 61 | 1.85 | 7.2 | 0.396 | 1.0559 | 0.1 |
| 62 | 1.87 | 7.2 | 0.583 | 1.0364 | 0.2 |
| 63 | 1.90 | 7.2 | 0.458 | 1.0865 | 0.1 |
| 64 | 1.92 | 7.2 | 0.459 | 0.8867 | 0.2 |
| 65 | 1.95 | 7.2 | 0.285 | 0.8937 | 0.1 |
| 66 | 1.96 | 7.2 | 0.422 | 0.8840 | 0.1 |
| 67 | 1.99 | 7.2 | 0.398 | 1.0724 | 0.1 |
| 68 | 2.01 | 7.2 | 0.329 | 0.8832 | 0.1 |
| 69 | 2.03 | 7.2 | 0.384 | 1.0836 | 0.1 |
| 70 | 2.05 | 7.2 | 0.413 | 1.0972 | 0.1 |
| 71 | 2.07 | 7.2 | 0.377 | 1.2417 | 0.1 |
| 72 | 2.09 | 7.2 | 0.484 | 1.0717 | 0.1 |
| 73 | 2.12 | 7.2 | 0.407 | 0.9007 | 0.1 |
| 74 | 2.14 | 7.2 | 0.432 | 0.8722 | 0.1 |
| 75 | 2.18 | 7.2 | 0.427 | 0.9401 | 0.1 |
| 76 | 2.19 | 7.2 | 0.309 | 0.9092 | 0.1 |
| 77 | 2.21 | 7.2 | 0.305 | 0.9382 | 0.1 |
| 78 | 2.24 | 7.2 | 0.197 | 0.8980 | 0.0 |
| 79 | 2.26 | 7.2 | 0.452 | 0.9092 | 0.1 |
| 80 | 2.28 | 7.2 | 0.552 | 0.8509 | 0.2 |
| 81 | 2.31 | 7.2 | 0.494 | 0.8496 | 0.2 |
| 82 | 2.33 | 7.2 | 0.641 | 0.8040 | 0.3 |
| 83 | 2.36 | 7.2 | 0.452 | 0.9307 | 0.1 |
| 84 | 2.39 | 7.2 | 0.548 | 1.0198 | 0.2 |
| 85 | 2.42 | 7.2 | 0.524 | 1.0540 | 0.2 |
| 86 | 2.43 | 7.2 | 0.695 | 1.8207 | 0.1 |
| 87 | 2.46 | 7.2 | 0.629 | 1.2598 | 0.2 |
| 88 | 2.48 | 7.2 | 0.485 | 1.0691 | 0.1 |
| 89 | 2.52 | 7.2 | 0.526 | 0.9078 | 0.2 |
| 90 | 2.54 | 7.2 | 0.446 | 1.0349 | 0.1 |
| 91 | 2.57 | 7.2 | 0.244 | 0.8875 | 0.0 |
| 92 | 2.59 | 7.2 | 0.278 | 0.8372 | 0.0 |
| 93 | 2.61 | 7.2 | 0.264 | 0.7655 | 0.1 |
| 94 | 2.63 | 7.2 | 0.292 | 0.7729 | 0.1 |
| 95 | 2.66 | 7.2 | 0.263 | 0.7761 | 0.0 |
| 96 | 2.67 | 7.2 | 0.292 | 0.8328 | 0.1 |
| 97 | 2.69 | 7.2 | 0.287 | 0.8153 | 0.0 |
| 98 | 2.70 | 7.2 | 0.237 | 0.8677 | 0.0 |
| 99 | 2.72 | 7.2 | 0.294 | 0.7817 | 0.1 |
| 100 | 2.73 | 7.2 | 0.289 | 0.7979 | 0.1 |
| 101 | 2.76 | 7.2 | 0.300 | 0.7645 | 0.1 |
| 102 | 2.78 | 7.2 | 0.321 | 0.7638 | 0.1 |
| 103 | 2.81 | 7.2 | 0.348 | 0.7888 | 0.1 |
| 104 | 2.82 | 7.2 | 0.202 | 0.7674 | 0.0 |
| 105 | 2.85 | 7.2 | 0.386 | 0.7495 | 0.1 |
| 106 | 2.88 | 7.2 | 0.437 | 0.7876 | 0.1 |
| 107 | 2.91 | 7.2 | 0.406 | 0.7552 | 0.1 |
| 108 | 2.93 | 7.2 | 0.471 | 0.7068 | 0.2 |
| 109 | 2.96 | 7.2 | 0.386 | 0.7108 | 0.1 |
| 110 | 2.97 | 7.2 | 0.310 | 0.6634 | 0.1 |
| 111 | 3.01 | 7.2 | 0.391 | 0.7163 | 0.1 |
| 112 | 3.03 | 7.2 | 0.439 | 0.6821 | 0.1 |
| 113 | 3.06 | 7.1 | 0.476 | 0.8296 | 0.1 |
| 114 | 3.07 | 7.1 | 0.549 | 0.7461 | 0.2 |
| 115 | 3.15 | 7.1 | 0.432 | 0.8121 | 0.1 |
| 116 | 3.18 | 7.1 | 0.505 | 0.9415 | 0.1 |
| 117 | 3.20 | 7.1 | 0.368 | 0.7094 | 0.1 |
| 118 | 3.22 | 7.1 | 0.514 | 0.7876 | 0.2 |
| 119 | 3.25 | 7.1 | 0.463 | 0.7586 | 0.2 |
| 120 | 3.26 | 7.1 | 0.377 | 0.7253 | 0.1 |
| 121 | 3.30 | 7.1 | 0.475 | 0.6695 | 0.2 |
| 122 | 3.33 | 7.1 | 0.382 | 0.6064 | 0.2 |
| 123 | 3.36 | 7.1 | 0.671 | 0.7999 | 1.4 |
| 124 | 3.38 | 7.1 | 0.439 | 0.6878 | 0.8 |
| 125 | 3.41 | 7.1 | 0.457 | 0.7263 | 0.2 |
| 126 | 3.44 | 7.1 | 0.377 | 0.7301 | 0.1 |
| 127 | 3.48 | 7.1 | 0.944 | 0.6043 | 0.9 |
| 128 | 3.50 | 7.1 | 0.610 | 0.6664 | 0.4 |
| 129 | 3.53 | 7.1 | 0.463 | 0.7255 | 0.2 |
| 130 | 3.56 | 7.1 | 0.924 | 0.6955 | 1.0 |
| 131 | 3.60 | 7.1 | 1.583 | 1.3901 | 1.3 |
| 132 | 3.64 | 7.1 | 0.763 | 0.7722 | 0.6 |
| 133 | 3.69 | 7.1 | 1.263 | 1.4335 | 0.7 |
| 134 | 3.71 | 7.1 | 0.715 | 1.5370 | 0.2 |
| 135 | 3.77 | 7.1 | 0.368 | 0.9105 | 0.1 |
| 136 | 3.81 | 7.1 | 0.976 | 0.7698 | 1.2 |
| 137 | 3.87 | 7.1 | 1.287 | 0.6304 | 4.5 |
| 138 | 3.94 | 7.1 | 0.847 | 0.5316 | 4.0 |
| 139 | 4.07 | 7.0 | 1.154 | 0.9771 | 2.3 |
| 140 | 4.14 | 7.0 | 1.395 | 1.8681 | 0.5 |
| 141 | 4.25 | 7.0 | 2.096 | 2.2588 | 0.8 |
| 142 | 4.30 | 7.0 | 1.274 | 1.0499 | 1.2 |
| 143 | 4.49 | 7.0 | 1.913 | 0.7355 | 3.0 |
| 144 | 4.63 | 7.0 | 3.351 | 1.5469 | 5.1 |
| 145 | 4.88 | 6.9 | 2.701 | 0.7797 | 11.7 |
| 146 | 4.91 | 6.9 | 1.250 | 1.1305 | 1.0 |
| 147 | 5.08 | 6.9 | 1.986 | 1.0791 | 8.3 |
| 148 | 5.17 | 6.9 | 0.541 | 0.4227 | 0.4 |
| 149 | 5.36 | 6.9 | 1.987 | 1.2985 | 1.6 |
| 150 | 5.50 | 6.8 | 2.081 | 1.2878 | 5.5 |
| 151 | 5.72 | 6.8 | 2.688 | 1.2785 | 6.0 |
| 152 | 5.81 | 6.8 | 1.720 | 1.3506 | 2.8 |
| 153 | 6.02 | 6.8 | 2.314 | 0.8075 | 9.1 |
| 154 | 6.25 | 6.7 | 2.201 | 0.4721 | 8.9 |
| 155 | 6.56 | 6.7 | 1.065 | 1.5503 | 0.7 |
| 156 | 6.69 | 6.6 | 0.296 | 0.7532 | 0.1 |
| 157 | 6.74 | 6.6 | 0.207 | 1.1102 | 0.2 |
| 158 | 6.77 | 6.6 | 0.101 | 1.1676 | 0.0 |
| 159 | 6.82 | 6.6 | 0.200 | 1.8500 | 0.0 |
| 160 | 6.85 | 6.6 | 0.289 | 1.9200 | 0.0 |
| 161 | 6.92 | 6.6 | 0.529 | 1.0737 | 0.2 |
| 162 | 6.97 | 6.6 | 0.472 | 1.7968 | 0.1 |
| 163 | 7.09 | 6.6 | 0.487 | 0.5125 | 0.2 |
| 164 | 7.21 | 6.5 | 0.464 | 0.2585 | 0.4 |
| 165 | 7.31 | 6.5 | 0.291 | 0.6028 | 0.1 |
| 166 | 7.34 | 6.5 | 0.227 | 0.5472 | 0.0 |
| 167 | 7.54 | 6.5 | 0.788 | 0.6654 | 0.7 |
| 168 | 7.59 | 6.5 | 1.097 | 0.7624 | 0.9 |
| 169 | 7.72 | 6.4 | 1.038 | 0.6561 | 1.3 |
| 170 | 7.77 | 6.4 | 0.829 | 0.8172 | 0.4 |
| 171 | 7.87 | 6.4 | 0.675 | 0.8691 | 0.2 |
| 172 | 7.92 | 6.4 | 0.468 | 0.9392 | 0.1 |
| 173 | 8.02 | 6.4 | 0.579 | 0.7958 | 0.2 |
| 174 | 8.18 | 6.3 | 0.534 | 0.7062 | 0.2 |
| 175 | 8.26 | 6.3 | 0.662 | 0.7057 | 0.7 |
| 176 | 8.31 | 6.3 | 0.582 | 0.6758 | 0.8 |
| 177 | 8.43 | 6.3 | 0.553 | 0.4636 | 0.6 |
| 178 | 8.50 | 6.3 | 0.703 | 0.4124 | 0.9 |
| 179 | 8.81 | 6.2 | 1.225 | 0.2793 | 2.5 |
| 180 | 9.02 | 6.1 | 1.113 | 0.2874 | 2.1 |

The heat capacity comes to 1.27 MJ/(m³ K), and the last column to 0.134 W/(m K). The mean mode moves at 0.58 km/s. Weighted by the particle conductivity, the median speed is 2.93 km/s, the median lifetime 0.58 ps and the median mean free path 1.8 nm.

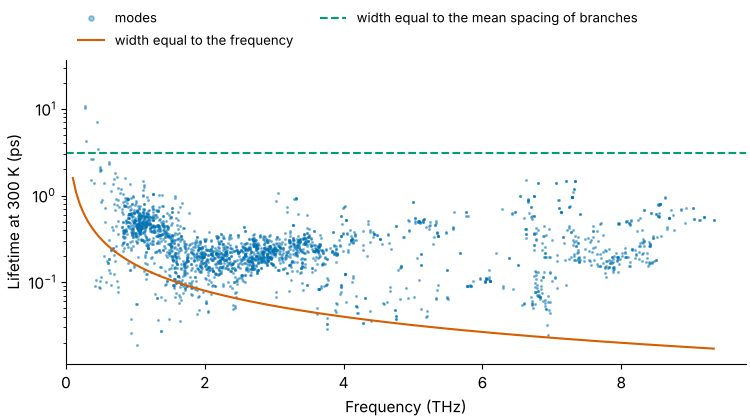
The lifetimes at 300 K of 2,500 modes of ordering F1-1, picked at random from the mesh's distinct wave vectors. Modes below the dashed line overlap their neighbours, as do some above it where branches crowd. Below the solid line a mode would hardly oscillate, and 103 of those drawn lie there.

#### The conductivity

Conductivities are in W/(m K). x, y and z are the Cartesian axes in which the conventional cell's unit vectors are a = (1.000, 0.000, 0.000), b = (0.000, 1.000, 0.000), c = (0.000, 0.000, 1.000).

| T (K) | xx | yy | zz | yz | xz | xy | Mean as particles | Mean between branches | Mean in total | Width ÷ frequency, capped at 100%, mean by heat capacity |
| --- | --- | --- | --- | --- | --- | --- | --- | --- | --- | --- |
| 50 | 0.578 | 0.578 | 0.498 | 0.000 | 0.000 | 0.000 | 0.310 | 0.241 | 0.551 | 6.9% |
| 100 | 0.683 | 0.683 | 0.472 | 0.000 | 0.000 | 0.000 | 0.284 | 0.329 | 0.613 | 12.8% |
| 150 | 0.634 | 0.634 | 0.465 | 0.000 | 0.000 | 0.000 | 0.231 | 0.347 | 0.577 | 18.2% |
| 200 | 0.574 | 0.574 | 0.452 | 0.000 | 0.000 | 0.000 | 0.188 | 0.346 | 0.534 | 23.5% |
| 300 | 0.485 | 0.485 | 0.420 | 0.000 | 0.000 | 0.000 | 0.134 | 0.329 | 0.463 | 33.6% |
| 400 | 0.425 | 0.425 | 0.388 | 0.000 | 0.000 | 0.000 | 0.103 | 0.310 | 0.413 | 42.7% |
| 500 | 0.382 | 0.382 | 0.360 | 0.000 | 0.000 | 0.000 | 0.083 | 0.291 | 0.375 | 50.9% |
| 600 | 0.349 | 0.349 | 0.335 | 0.000 | 0.000 | 0.000 | 0.070 | 0.275 | 0.345 | 58.2% |
| 750 | 0.312 | 0.312 | 0.304 | 0.000 | 0.000 | 0.000 | 0.056 | 0.253 | 0.309 | 67.4% |
| 900 | 0.283 | 0.283 | 0.278 | 0.000 | 0.000 | 0.000 | 0.047 | 0.234 | 0.282 | 74.4% |

At 300 K the principal values are 0.420, 0.485 and 0.485, and the terms between branches give 71% of the mean. From 300 to 600 K the mean goes as T to the power −0.43, where particles with a classical heat capacity would give −1. The value at 50 K hangs on few modes, and is the least sure.

With the heat capacity C, the mean conductivity gives the diffusivity κ/C, which sets how fast a change of temperature spreads, and the effusivity √(κC), which sets how much heat a surface takes up.

| T (K) | κ (W/(m K)) | C (MJ/(m³ K)) | Diffusivity (mm²/s) | Effusivity (W √s/(m² K)) |
| --- | --- | --- | --- | --- |
| 100 | 0.613 | 1.05 | 0.581 | 800 |
| 300 | 0.463 | 1.27 | 0.365 | 770 |
| 600 | 0.345 | 1.30 | 0.265 | 670 |

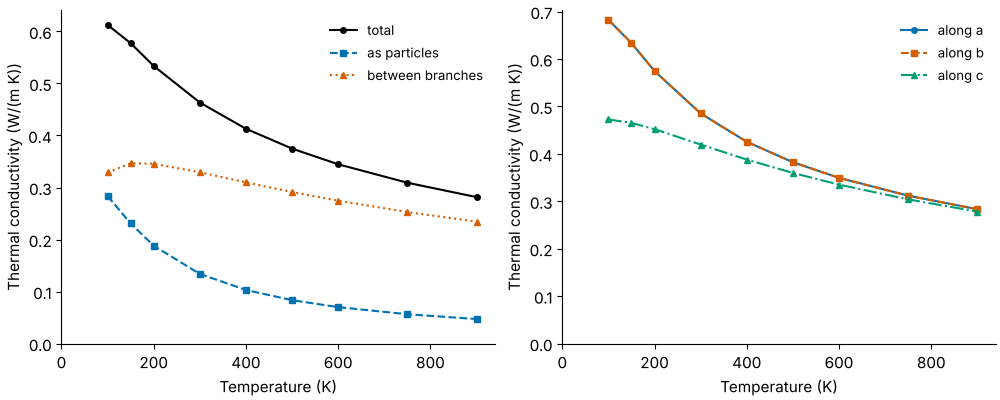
The lattice's thermal conductivity of ordering F1-1, from the first run (on a mesh, with Lorentzian lines), as the mean over directions with its two parts (left), and in total along the conventional cell's axes (right).

#### Which phonons carry it

| Frequency (THz) | Particle conductivity at 300 K (mW/(m K)) |
| --- | --- |
| 0.00 to 0.47 | 12.6 |
| 0.47 to 0.93 | 9.3 |
| 0.93 to 1.40 | 3.1 |
| 1.40 to 1.87 | 2.9 |
| 1.87 to 2.33 | 2.0 |
| 2.33 to 2.80 | 2.0 |
| 2.80 to 3.27 | 2.3 |
| 3.27 to 3.73 | 7.6 |
| 3.73 to 4.20 | 12.9 |
| 4.20 to 4.67 | 6.4 |
| 4.67 to 5.13 | 24.6 |
| 5.13 to 5.60 | 5.1 |
| 5.60 to 6.07 | 22.8 |
| 6.07 to 6.53 | 7.3 |
| 6.53 to 7.00 | 0.7 |
| 7.00 to 7.47 | 1.1 |
| 7.47 to 7.93 | 3.0 |
| 7.93 to 8.40 | 2.1 |
| 8.40 to 8.87 | 3.6 |
| 8.87 to 9.33 | 2.5 |

| Mean free path up to (nm) | Share of the particle conductivity |
| --- | --- |
| 0.060 | 0.8% |
| 0.12 | 4.0% |
| 0.24 | 13.8% |
| 0.48 | 21.9% |
| 0.96 | 36.6% |
| 1.9 | 50.9% |
| 3.9 | 87.5% |
| 7.7 | 93.4% |
| 15 | 95.5% |
| 31 | 95.5% |

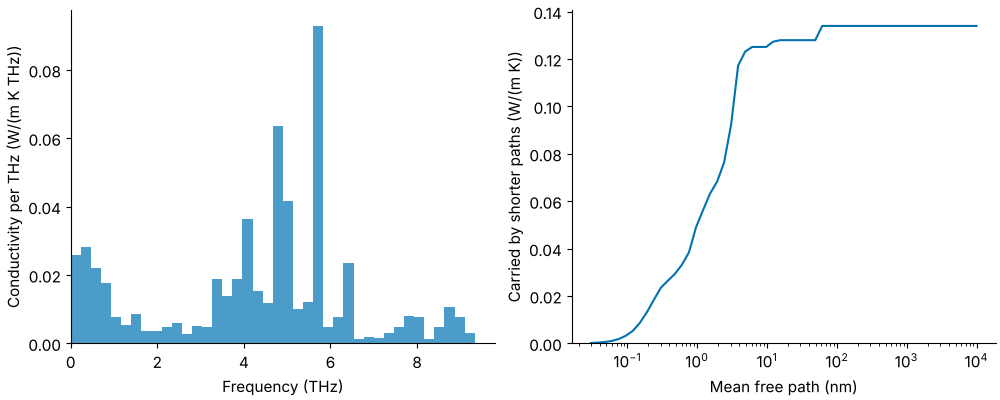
Which phonons of ordering F1-1 carry the particle part of the conductivity at 300 K, by frequency (left) and accumulated over mean free path (right). Half of it comes from under 4.8 THz, and half from paths shorter than 1.8 nm.

Walls a distance L apart add a rate of about v/L to each mode. This is the mean conductivity with them, taking the terms between branches as unchanged, beside that of an isotopically pure crystal.

| T (K) | Large crystal | L = 10 nm | L = 30 nm | L = 100 nm | L = 1,000 nm | No isotopes |
| --- | --- | --- | --- | --- | --- | --- |
| 100 | 0.613 | 0.512 | 0.556 | 0.586 | 0.608 | 0.621 |
| 300 | 0.463 | 0.439 | 0.452 | 0.459 | 0.463 | 0.465 |
| 600 | 0.345 | 0.337 | 0.341 | 0.343 | 0.345 | 0.345 |

#### Convergence

At 300 K, as means over directions in W/(m K):

| Run | Wave vectors | Range of the constants (Å) | As particles | Between branches | Total |
| --- | --- | --- | --- | --- | --- |
| Main | 108 | 6.86 | 0.134 | 0.329 | 0.463 |
| Coarser mesh | 25 | 6.86 | 0.124 | 0.345 | 0.469 |
| Coarser mesh and shorter range | 25 | 5.63 | 0.125 | 0.345 | 0.471 |

The runs' differences give an error bar on the mean at 300 K. Where the finer mesh gives more, what a mesh misses is taken to go as its spacing.

| Source | Arithmetic | Change (W/(m K)) |
| --- | --- | --- |
| Mesh | 0.469 − 0.463 | 0.006 |
| Range of the constants | 0.471 − 0.469 | 0.002 |

The root of the sum of their squares is 0.006 W/(m K).

A finite mesh misses the longest sound waves, and relaxation times treat collisions that keep the crystal momentum as if they resisted the flow. Both tend to make the value too low, and leaving out four-phonon scattering and defects makes it too high.

### Ordering F1-441

The structure (60 atoms in the primitive cell) is at rest in the potential, and its harmonic constants come from a supercell of 1380 atoms.

#### How anharmonic it is

Six supercells were drawn at each temperature from the harmonic phonons' own distribution of displacements, with zero-point motion and without modes under 0.3 THz. The measure is the rms of the force that the harmonic constants miss, over the rms of the whole force. The test's supercell is smaller than the phonons', and has harmonic constants of its own. Perturbation theory is taken here to be rough where that passes 0.4.

| T (K) | All atoms | Cl | Ca | Sr | Cs | Eu | Hg | Pb |
| --- | --- | --- | --- | --- | --- | --- | --- | --- |
| 100 | 0.372 | 0.360 | 0.197 | 0.200 | 0.460 | 0.208 | 0.500 | 0.246 |
| 300 | 0.661 | 0.652 | 0.296 | 0.349 | 0.769 | 0.314 | 0.762 | 0.365 |
| 600 | 0.819 | 0.815 | 0.449 | 0.480 | 0.900 | 0.470 | 0.810 | 0.459 |

#### Third-order force constants

Each atom of the primitive cell was moved by ±0.03 Å along each axis, together with each atom within 6.72 Å of it, in a supercell of 240 atoms. That took 89,712 supercells. From the force F on a third atom, Φ = −[F(+,+) − F(+,−) − F(−,+) + F(−,−)]/(4h²), where h is the step. The constants were kept for the 52,116 ordered sets of three atoms, the first in the primitive cell, that all lie within that range of one another. They should not depend on the order of the three, and averaging over the orders changed them by 2.52%. They should also sum to zero over any one atom, since moving the whole crystal costs nothing. The cut-off breaks that rule slightly, and restoring it changed them by 1.42%.

#### Widths

A mode decays into two others, or merges with one, at a rate given by the golden rule, and its width is that rate over 2π. The sum runs over a mesh of 108 wave vectors, of which 56 are distinct, with tetrahedra for the conservation of energy. Natural isotopes add a width that doesn't depend on temperature. Widths here are full widths in THz, and a lifetime is τ = 1/(2π × width). These are the optical modes at Γ. The rule fails for a mode that is wider than its frequency, and overstates the isotopes' width in a flat branch. No separate long-range electric term is added to the phonons, so the splitting of longitudinal from transverse optical modes is missing at Γ and rough near it.

| Mode | THz | Width at 100 K | 300 K | 600 K | From isotopes | Lifetime at 300 K (ps) |
| --- | --- | --- | --- | --- | --- | --- |
| 4 | 0.12 | overdamped | overdamped | overdamped | 0.0000 | overdamped |
| 5 | 0.18 | overdamped | overdamped | overdamped | 0.0000 | overdamped |
| 6 | 0.35 | 0.0800 | 0.2436 | overdamped | 0.0000 | 0.653 |
| 7 | 0.37 | 0.0392 | 0.1200 | 0.2404 | 0.0000 | 1.33 |
| 8 | 0.38 | 0.0159 | 0.0490 | 0.0983 | 0.0000 | 3.25 |
| 9 | 0.43 | 0.1481 | overdamped | overdamped | 0.0000 | overdamped |
| 10 | 0.54 | 0.2277 | overdamped | overdamped | 0.0000 | overdamped |
| 11 | 0.56 | 0.1040 | 0.3177 | overdamped | 0.0000 | 0.501 |
| 12 | 0.60 | 0.1426 | 0.4369 | overdamped | 0.0000 | 0.364 |
| 13 | 0.61 | 0.2951 | overdamped | overdamped | 0.0001 | overdamped |
| 14 | 0.62 | 0.1619 | 0.4962 | overdamped | 0.0000 | 0.321 |
| 15 | 0.68 | 0.0517 | 0.1597 | 0.3203 | 0.0000 | 0.996 |
| 16 | 0.68 | 0.0530 | 0.1633 | 0.3274 | 0.0000 | 0.975 |
| 17 | 0.77 | 0.1417 | 0.4349 | overdamped | 0.0000 | 0.366 |
| 18 | 0.81 | 0.0899 | 0.2767 | 0.5550 | 0.0000 | 0.575 |
| 19 | 0.81 | 0.1136 | 0.3479 | 0.6973 | 0.0000 | 0.457 |
| 20 | 0.82 | 0.1715 | 0.5217 | overdamped | 0.0000 | 0.305 |
| 21 | 0.83 | 0.1472 | 0.4504 | overdamped | 0.0000 | 0.353 |
| 22 | 0.86 | 0.1490 | 0.4597 | overdamped | 0.0000 | 0.346 |
| 23 | 0.87 | 0.1460 | 0.4505 | overdamped | 0.0001 | 0.353 |
| 24 | 0.92 | 0.1513 | 0.4702 | overdamped | 0.0000 | 0.338 |
| 25 | 0.96 | 0.1384 | 0.4246 | 0.8510 | 0.0000 | 0.375 |
| 26 | 0.96 | 0.1321 | 0.4084 | 0.8192 | 0.0000 | 0.390 |
| 27 | 0.99 | 0.0906 | 0.2846 | 0.5717 | 0.0000 | 0.559 |
| 28 | 1.00 | 0.0881 | 0.2751 | 0.5523 | 0.0000 | 0.579 |
| 29 | 1.05 | 0.1254 | 0.3830 | 0.7676 | 0.0000 | 0.416 |
| 30 | 1.07 | 0.0851 | 0.2639 | 0.5295 | 0.0001 | 0.603 |
| 31 | 1.08 | 0.0913 | 0.2827 | 0.5672 | 0.0001 | 0.563 |
| 32 | 1.09 | 0.0941 | 0.2906 | 0.5829 | 0.0000 | 0.548 |
| 33 | 1.10 | 0.1038 | 0.3180 | 0.6374 | 0.0000 | 0.500 |
| 34 | 1.12 | 0.0959 | 0.2942 | 0.5897 | 0.0000 | 0.541 |
| 35 | 1.18 | 0.3169 | 0.9689 | overdamped | 0.0001 | 0.164 |
| 36 | 1.19 | 0.1859 | 0.5701 | 1.1427 | 0.0001 | 0.279 |
| 37 | 1.21 | 0.1682 | 0.5163 | 1.0350 | 0.0001 | 0.308 |
| 38 | 1.25 | 0.1624 | 0.4925 | 0.9863 | 0.0001 | 0.323 |
| 39 | 1.26 | 0.1463 | 0.4468 | 0.8952 | 0.0001 | 0.356 |
| 40 | 1.27 | 0.1453 | 0.4462 | 0.8946 | 0.0000 | 0.357 |
| 41 | 1.28 | 0.1524 | 0.4673 | 0.9365 | 0.0002 | 0.340 |
| 42 | 1.33 | 0.2711 | 0.8222 | overdamped | 0.0003 | 0.194 |
| 43 | 1.34 | 0.0771 | 0.2378 | 0.4770 | 0.0000 | 0.669 |
| 44 | 1.40 | 0.2538 | 0.7763 | overdamped | 0.0001 | 0.205 |
| 45 | 1.41 | 0.1728 | 0.5245 | 1.0503 | 0.0002 | 0.303 |
| 46 | 1.41 | 0.1266 | 0.3873 | 0.7760 | 0.0002 | 0.411 |
| 47 | 1.43 | 0.1230 | 0.3762 | 0.7539 | 0.0001 | 0.423 |
| 48 | 1.44 | 0.1810 | 0.5541 | 1.1105 | 0.0008 | 0.287 |
| 49 | 1.45 | 0.7122 | overdamped | overdamped | 0.0003 | overdamped |
| 50 | 1.48 | 0.1569 | 0.4819 | 0.9661 | 0.0009 | 0.330 |
| 51 | 1.50 | 0.1696 | 0.5147 | 1.0307 | 0.0001 | 0.309 |
| 52 | 1.52 | 0.1861 | 0.5695 | 1.1412 | 0.0003 | 0.279 |
| 53 | 1.54 | 0.1829 | 0.5569 | 1.1155 | 0.0005 | 0.286 |
| 54 | 1.58 | 0.2563 | 0.7804 | 1.5631 | 0.0005 | 0.204 |
| 55 | 1.58 | 0.2094 | 0.6352 | 1.2718 | 0.0005 | 0.250 |
| 56 | 1.60 | 0.2028 | 0.6168 | 1.2353 | 0.0005 | 0.258 |
| 57 | 1.61 | 0.0962 | 0.2972 | 0.5962 | 0.0000 | 0.535 |
| 58 | 1.64 | 0.2042 | 0.6230 | 1.2482 | 0.0007 | 0.255 |
| 59 | 1.66 | 0.2751 | 0.8329 | overdamped | 0.0012 | 0.191 |
| 60 | 1.68 | 0.2431 | 0.7378 | 1.4773 | 0.0018 | 0.215 |
| 61 | 1.70 | 0.3295 | 1.0047 | overdamped | 0.0001 | 0.158 |
| 62 | 1.75 | 0.2321 | 0.7024 | 1.4060 | 0.0011 | 0.226 |
| 63 | 1.76 | 0.0843 | 0.2610 | 0.5241 | 0.0002 | 0.609 |
| 64 | 1.77 | 0.0818 | 0.2538 | 0.5093 | 0.0001 | 0.627 |
| 65 | 1.78 | 0.2316 | 0.7000 | 1.4012 | 0.0016 | 0.227 |
| 66 | 1.79 | 0.3674 | 1.1309 | overdamped | 0.0001 | 0.141 |
| 67 | 1.82 | 0.2008 | 0.6107 | 1.2231 | 0.0014 | 0.260 |
| 68 | 1.84 | 1.4088 | overdamped | overdamped | 0.0002 | overdamped |
| 69 | 1.86 | 0.6724 | overdamped | overdamped | 0.0002 | overdamped |
| 70 | 1.86 | 0.2112 | 0.6381 | 1.2773 | 0.0027 | 0.248 |
| 71 | 1.94 | 0.2356 | 0.7100 | 1.4208 | 0.0012 | 0.224 |
| 72 | 1.97 | 0.2488 | 0.7526 | 1.5066 | 0.0015 | 0.211 |
| 73 | 2.01 | 0.2074 | 0.6280 | 1.2572 | 0.0025 | 0.252 |
| 74 | 2.01 | 0.3288 | 0.9900 | 1.9811 | 0.0002 | 0.161 |
| 75 | 2.02 | 0.1902 | 0.5761 | 1.1533 | 0.0026 | 0.275 |
| 76 | 2.05 | 0.1504 | 0.4543 | 0.9093 | 0.0037 | 0.348 |
| 77 | 2.07 | 0.1352 | 0.4084 | 0.8175 | 0.0044 | 0.385 |
| 78 | 2.10 | 0.3650 | 1.0942 | overdamped | 0.0005 | 0.145 |
| 79 | 2.11 | 0.2599 | 0.7835 | 1.5681 | 0.0036 | 0.202 |
| 80 | 2.12 | 0.2369 | 0.7148 | 1.4307 | 0.0027 | 0.222 |
| 81 | 2.16 | 0.1864 | 0.5666 | 1.1349 | 0.0025 | 0.280 |
| 82 | 2.16 | 0.1740 | 0.5297 | 1.0612 | 0.0025 | 0.299 |
| 83 | 2.26 | 0.1353 | 0.4124 | 0.8263 | 0.0016 | 0.384 |
| 84 | 2.26 | 0.1271 | 0.3876 | 0.7766 | 0.0015 | 0.409 |
| 85 | 2.34 | 0.2341 | 0.7045 | 1.4098 | 0.0016 | 0.225 |
| 86 | 2.40 | 0.1686 | 0.5175 | 1.0379 | 0.0018 | 0.306 |
| 87 | 2.41 | 0.2382 | 0.7144 | 1.4293 | 0.0015 | 0.222 |
| 88 | 2.45 | 0.1872 | 0.5638 | 1.1284 | 0.0022 | 0.281 |
| 89 | 2.47 | 0.1572 | 0.4824 | 0.9674 | 0.0020 | 0.329 |
| 90 | 2.48 | 0.2530 | 0.7693 | 1.5412 | 0.0026 | 0.206 |
| 91 | 2.49 | 0.2345 | 0.7119 | 1.4261 | 0.0023 | 0.223 |
| 92 | 2.53 | 0.1915 | 0.5843 | 1.1710 | 0.0012 | 0.272 |
| 93 | 2.54 | 0.2703 | 0.8116 | 1.6237 | 0.0029 | 0.195 |
| 94 | 2.58 | 0.1985 | 0.5872 | 1.1729 | 0.0078 | 0.267 |
| 95 | 2.61 | 0.4171 | 1.2515 | 2.5034 | 0.0018 | 0.127 |
| 96 | 2.62 | 0.5114 | 1.5268 | overdamped | 0.0032 | 0.104 |
| 97 | 2.69 | 0.2185 | 0.6566 | 1.3139 | 0.0014 | 0.242 |
| 98 | 2.71 | 0.2002 | 0.6061 | 1.2136 | 0.0054 | 0.260 |
| 99 | 2.71 | 0.1947 | 0.5909 | 1.1839 | 0.0048 | 0.267 |
| 100 | 2.74 | 0.1857 | 0.5677 | 1.1381 | 0.0086 | 0.276 |
| 101 | 2.76 | 0.1862 | 0.5609 | 1.1230 | 0.0014 | 0.283 |
| 102 | 2.78 | 0.4169 | 1.2553 | 2.5132 | 0.0019 | 0.127 |
| 103 | 2.78 | 0.4254 | 1.2780 | 2.5579 | 0.0022 | 0.124 |
| 104 | 2.79 | 0.2782 | 0.8348 | 1.6702 | 0.0040 | 0.190 |
| 105 | 2.80 | 0.2002 | 0.6020 | 1.2046 | 0.0061 | 0.262 |
| 106 | 2.81 | 0.2247 | 0.6693 | 1.3379 | 0.0039 | 0.236 |
| 107 | 2.84 | 0.1823 | 0.5450 | 1.0899 | 0.0063 | 0.289 |
| 108 | 2.85 | 0.1853 | 0.5583 | 1.1175 | 0.0066 | 0.282 |
| 109 | 2.92 | 0.1559 | 0.4657 | 0.9312 | 0.0053 | 0.338 |
| 110 | 2.93 | 0.1360 | 0.4128 | 0.8270 | 0.0047 | 0.381 |
| 111 | 2.93 | 0.1385 | 0.4195 | 0.8401 | 0.0046 | 0.375 |
| 112 | 2.99 | 0.1682 | 0.5058 | 1.0122 | 0.0035 | 0.312 |
| 113 | 3.03 | 0.1378 | 0.4139 | 0.8282 | 0.0037 | 0.381 |
| 114 | 3.03 | 0.1386 | 0.4196 | 0.8403 | 0.0040 | 0.376 |
| 115 | 3.04 | 0.1558 | 0.4722 | 0.9459 | 0.0036 | 0.335 |
| 116 | 3.04 | 0.1488 | 0.4509 | 0.9032 | 0.0034 | 0.350 |
| 117 | 3.05 | 0.1762 | 0.5245 | 1.0484 | 0.0052 | 0.300 |
| 118 | 3.18 | 0.1446 | 0.4805 | 0.9724 | 0.0035 | 0.329 |
| 119 | 3.18 | 0.1614 | 0.5394 | 1.0921 | 0.0026 | 0.294 |
| 120 | 3.19 | 0.1951 | 0.5885 | 1.1782 | 0.0020 | 0.270 |
| 121 | 3.24 | 0.1843 | 0.5541 | 1.1087 | 0.0037 | 0.285 |
| 122 | 3.24 | 0.1327 | 0.3968 | 0.7936 | 0.0031 | 0.398 |
| 123 | 3.25 | 0.1276 | 0.3863 | 0.7738 | 0.0054 | 0.406 |
| 124 | 3.27 | 0.1483 | 0.4494 | 0.9004 | 0.0048 | 0.350 |
| 125 | 3.28 | 0.2203 | 0.6702 | 1.3432 | 0.0029 | 0.236 |
| 126 | 3.29 | 0.1904 | 0.5747 | 1.1508 | 0.0032 | 0.275 |
| 127 | 3.43 | 0.4279 | 1.3048 | 2.6162 | 0.0018 | 0.122 |
| 128 | 3.43 | 0.2864 | 0.8546 | 1.7094 | 0.0025 | 0.186 |
| 129 | 3.45 | 0.2007 | 0.5839 | 1.1644 | 0.0045 | 0.270 |
| 130 | 3.47 | 0.2334 | 0.6891 | 1.3763 | 0.0030 | 0.230 |
| 131 | 3.50 | 0.1954 | 0.5992 | 1.2022 | 0.0009 | 0.265 |
| 132 | 3.50 | 0.1937 | 0.5930 | 1.1895 | 0.0008 | 0.268 |
| 133 | 3.73 | 0.2937 | 0.8524 | 1.6995 | 0.0035 | 0.186 |
| 134 | 3.74 | 0.2683 | 0.7764 | 1.5475 | 0.0032 | 0.204 |
| 135 | 3.76 | 0.1856 | 0.5409 | 1.0789 | 0.0138 | 0.287 |
| 136 | 3.78 | 0.1801 | 0.5248 | 1.0467 | 0.0044 | 0.301 |
| 137 | 3.82 | 0.2326 | 0.6809 | 1.3591 | 0.0005 | 0.234 |
| 138 | 3.95 | 0.1717 | 0.5023 | 1.0025 | 0.0057 | 0.313 |
| 139 | 4.09 | 0.1294 | 0.3743 | 0.7461 | 0.0014 | 0.424 |
| 140 | 4.22 | 0.1964 | 0.5920 | 1.1861 | 0.0058 | 0.266 |
| 141 | 4.56 | 0.1241 | 0.3550 | 0.7069 | 0.0020 | 0.446 |
| 142 | 4.57 | 0.1246 | 0.3563 | 0.7095 | 0.0015 | 0.445 |
| 143 | 4.63 | 0.2222 | 0.6528 | 1.3036 | 0.0135 | 0.239 |
| 144 | 4.89 | 0.1589 | 0.4637 | 0.9255 | 0.0043 | 0.340 |
| 145 | 5.33 | 0.0682 | 0.1977 | 0.3945 | 0.0069 | 0.778 |
| 146 | 5.34 | 0.0754 | 0.2184 | 0.4358 | 0.0036 | 0.717 |
| 147 | 5.52 | 0.1273 | 0.3966 | 0.7974 | 0.0100 | 0.391 |
| 148 | 5.82 | 0.3813 | 1.1359 | 2.2726 | 0.0091 | 0.139 |
| 149 | 5.99 | 0.1059 | 0.3001 | 0.5972 | 0.0032 | 0.525 |
| 150 | 6.00 | 0.1051 | 0.2983 | 0.5936 | 0.0032 | 0.528 |
| 151 | 6.05 | 0.3668 | 1.1039 | 2.2102 | 0.0026 | 0.144 |
| 152 | 6.17 | 0.7676 | 2.1202 | 4.2078 | 0.0017 | 0.0750 |
| 153 | 6.19 | 0.9640 | 2.6468 | 5.2491 | 0.0011 | 0.0601 |
| 154 | 6.30 | 0.2441 | 0.7348 | 1.4711 | 0.0226 | 0.210 |
| 155 | 6.50 | 0.0651 | 0.1949 | 0.3900 | 0.0047 | 0.798 |
| 156 | 6.63 | 0.2795 | 0.8450 | 1.6926 | 0.0073 | 0.187 |
| 157 | 6.63 | 0.2174 | 0.5765 | 1.1384 | 0.0100 | 0.271 |
| 158 | 6.65 | 0.0629 | 0.1830 | 0.3651 | 0.0020 | 0.861 |
| 159 | 6.70 | 0.0708 | 0.2063 | 0.4117 | 0.0005 | 0.770 |
| 160 | 6.89 | 0.1911 | 0.5468 | 1.0890 | 0.0949 | 0.248 |
| 161 | 7.01 | 0.3446 | 0.9935 | 1.9805 | 0.0079 | 0.159 |
| 162 | 7.15 | 0.0288 | 0.0824 | 0.1640 | 0.3269 | 0.389 |
| 163 | 7.16 | 0.0284 | 0.0812 | 0.1616 | the rule fails | none |
| 164 | 7.18 | 0.8219 | 2.3759 | 4.7342 | 0.0362 | 0.0660 |
| 165 | 7.31 | 0.2846 | 0.8181 | 1.6295 | 0.0047 | 0.193 |
| 166 | 7.59 | 0.3050 | 0.8508 | 1.6883 | 0.0111 | 0.185 |
| 167 | 7.69 | 0.1265 | 0.3423 | 0.6770 | 0.0286 | 0.429 |
| 168 | 7.77 | 0.3012 | 0.8360 | 1.6580 | 0.0118 | 0.188 |
| 169 | 7.87 | 0.0751 | 0.2171 | 0.4327 | 0.0583 | 0.578 |
| 170 | 7.88 | 0.0866 | 0.2506 | 0.4995 | 0.0157 | 0.598 |
| 171 | 7.90 | 0.3265 | 0.8167 | 1.6008 | 0.0153 | 0.191 |
| 172 | 7.97 | 0.1720 | 0.4525 | 0.8922 | 0.0196 | 0.337 |
| 173 | 8.07 | 0.4401 | 1.2159 | 2.4100 | 0.0062 | 0.130 |
| 174 | 8.29 | 0.5696 | 1.6283 | 3.2404 | 0.0219 | 0.0964 |
| 175 | 8.30 | 0.0978 | 0.2889 | 0.5773 | 0.0829 | 0.428 |
| 176 | 8.31 | 0.0903 | 0.2657 | 0.5308 | 0.0511 | 0.502 |
| 177 | 8.50 | 0.4385 | 1.1475 | 2.2600 | 0.0094 | 0.138 |
| 178 | 9.23 | 0.4674 | 1.2985 | 2.5741 | 0.0000 | 0.123 |
| 179 | 9.28 | 1.0452 | 3.1608 | 6.3295 | 0.0000 | 0.0504 |
| 180 | 9.58 | 0.0750 | 0.1948 | 0.3829 | 0.0236 | 0.729 |

Over the whole mesh at 300 K, with the branches numbered by frequency and the means weighted by heat capacity:

| Branch | Mean THz | Heat capacity (kJ/(m³ K)) | Mean speed (km/s) | Mean width (THz) | Particle conductivity (mW/(m K)) |
| --- | --- | --- | --- | --- | --- |
| 1 | 0.44 | 7.0 | 0.564 | overdamped | 0.3 |
| 2 | 0.49 | 7.1 | 0.444 | overdamped | 0.2 |
| 3 | 0.52 | 7.1 | 0.513 | overdamped | 0.4 |
| 4 | 0.55 | 7.2 | 0.496 | 0.4799 | 1.0 |
| 5 | 0.58 | 7.2 | 0.463 | 0.4422 | 0.5 |
| 6 | 0.61 | 7.2 | 0.448 | 0.4661 | 0.5 |
| 7 | 0.64 | 7.2 | 0.470 | 0.4718 | 1.7 |
| 8 | 0.67 | 7.2 | 0.386 | 0.4426 | 0.2 |
| 9 | 0.70 | 7.2 | 0.405 | 0.4093 | 0.3 |
| 10 | 0.72 | 7.2 | 0.366 | 0.4014 | 0.2 |
| 11 | 0.75 | 7.2 | 0.361 | 0.4155 | 0.2 |
| 12 | 0.78 | 7.2 | 0.349 | 0.4567 | 0.2 |
| 13 | 0.80 | 7.2 | 0.334 | 0.5221 | 0.1 |
| 14 | 0.82 | 7.2 | 0.264 | 0.5092 | 0.1 |
| 15 | 0.84 | 7.2 | 0.292 | 0.5120 | 0.2 |
| 16 | 0.86 | 7.2 | 0.318 | 0.4852 | 0.1 |
| 17 | 0.89 | 7.2 | 0.275 | 0.5347 | 0.1 |
| 18 | 0.91 | 7.2 | 0.312 | 0.5469 | 0.1 |
| 19 | 0.93 | 7.2 | 0.320 | 0.5540 | 0.1 |
| 20 | 0.95 | 7.2 | 0.285 | 0.6011 | 0.1 |
| 21 | 0.96 | 7.2 | 0.298 | 0.5523 | 0.1 |
| 22 | 0.98 | 7.2 | 0.293 | 0.5739 | 0.1 |
| 23 | 1.00 | 7.2 | 0.276 | 0.5769 | 0.1 |
| 24 | 1.01 | 7.2 | 0.258 | 0.5984 | 0.1 |
| 25 | 1.03 | 7.2 | 0.220 | 0.5672 | 0.0 |
| 26 | 1.05 | 7.2 | 0.272 | 0.5620 | 0.1 |
| 27 | 1.06 | 7.2 | 0.244 | 0.5308 | 0.1 |
| 28 | 1.08 | 7.2 | 0.223 | 0.5719 | 0.0 |
| 29 | 1.10 | 7.2 | 0.216 | 0.5803 | 0.0 |
| 30 | 1.12 | 7.2 | 0.198 | 0.5637 | 0.0 |
| 31 | 1.13 | 7.2 | 0.225 | 0.5470 | 0.1 |
| 32 | 1.14 | 7.2 | 0.177 | 0.5503 | 0.0 |
| 33 | 1.16 | 7.2 | 0.196 | 0.5698 | 0.0 |
| 34 | 1.18 | 7.2 | 0.227 | 0.6059 | 0.0 |
| 35 | 1.20 | 7.2 | 0.183 | 0.6048 | 0.0 |
| 36 | 1.22 | 7.2 | 0.196 | 0.5711 | 0.0 |
| 37 | 1.24 | 7.2 | 0.217 | 0.6085 | 0.0 |
| 38 | 1.26 | 7.2 | 0.196 | 0.5724 | 0.0 |
| 39 | 1.28 | 7.2 | 0.259 | 0.6100 | 0.1 |
| 40 | 1.30 | 7.2 | 0.237 | 0.5911 | 0.1 |
| 41 | 1.32 | 7.2 | 0.201 | 0.5998 | 0.0 |
| 42 | 1.34 | 7.1 | 0.280 | 0.5746 | 0.1 |
| 43 | 1.37 | 7.1 | 0.260 | 0.6690 | 0.1 |
| 44 | 1.39 | 7.1 | 0.229 | 0.7133 | 0.0 |
| 45 | 1.42 | 7.1 | 0.204 | 0.7682 | 0.0 |
| 46 | 1.45 | 7.1 | 0.219 | 0.8487 | 0.0 |
| 47 | 1.46 | 7.1 | 0.263 | 0.8855 | 0.0 |
| 48 | 1.49 | 7.1 | 0.269 | 0.9068 | 0.0 |
| 49 | 1.51 | 7.1 | 0.349 | 0.9420 | 0.1 |
| 50 | 1.53 | 7.1 | 0.338 | 0.8416 | 0.1 |
| 51 | 1.56 | 7.1 | 0.290 | 0.8967 | 0.0 |
| 52 | 1.58 | 7.1 | 0.302 | 0.8946 | 0.0 |
| 53 | 1.61 | 7.1 | 0.285 | 0.9188 | 0.0 |
| 54 | 1.63 | 7.1 | 0.273 | 0.9019 | 0.0 |
| 55 | 1.65 | 7.1 | 0.292 | 0.8562 | 0.1 |
| 56 | 1.67 | 7.1 | 0.289 | 0.8406 | 0.1 |
| 57 | 1.69 | 7.1 | 0.285 | 0.8426 | 0.0 |
| 58 | 1.71 | 7.1 | 0.290 | 0.8559 | 0.1 |
| 59 | 1.73 | 7.1 | 0.246 | 0.8419 | 0.0 |
| 60 | 1.75 | 7.1 | 0.245 | 0.7972 | 0.0 |
| 61 | 1.77 | 7.1 | 0.251 | 0.8730 | 0.0 |
| 62 | 1.79 | 7.1 | 0.271 | 0.7845 | 0.1 |
| 63 | 1.81 | 7.1 | 0.256 | 0.7922 | 0.0 |
| 64 | 1.83 | 7.1 | 0.239 | 0.7890 | 0.0 |
| 65 | 1.86 | 7.1 | 0.199 | 0.7937 | 0.0 |
| 66 | 1.88 | 7.1 | 0.183 | 0.8288 | 0.0 |
| 67 | 1.90 | 7.1 | 0.215 | 0.8221 | 0.0 |
| 68 | 1.92 | 7.1 | 0.229 | 0.8650 | 0.0 |
| 69 | 1.95 | 7.1 | 0.235 | 0.9633 | 0.0 |
| 70 | 1.98 | 7.1 | 0.321 | 0.8479 | 0.1 |
| 71 | 2.00 | 7.1 | 0.284 | 0.8344 | 0.1 |
| 72 | 2.02 | 7.1 | 0.285 | 0.8332 | 0.0 |
| 73 | 2.05 | 7.1 | 0.351 | 0.8641 | 0.1 |
| 74 | 2.07 | 7.1 | 0.257 | 0.7761 | 0.0 |
| 75 | 2.09 | 7.1 | 0.175 | 0.7716 | 0.0 |
| 76 | 2.11 | 7.1 | 0.265 | 0.7410 | 0.0 |
| 77 | 2.14 | 7.1 | 0.224 | 0.8563 | 0.0 |
| 78 | 2.16 | 7.1 | 0.268 | 0.8751 | 0.0 |
| 79 | 2.19 | 7.1 | 0.284 | 0.9121 | 0.0 |
| 80 | 2.22 | 7.1 | 0.289 | 0.7456 | 0.1 |
| 81 | 2.26 | 7.1 | 0.269 | 0.6723 | 0.1 |
| 82 | 2.29 | 7.1 | 0.236 | 0.6711 | 0.0 |
| 83 | 2.32 | 7.1 | 0.375 | 0.8285 | 0.1 |
| 84 | 2.34 | 7.1 | 0.319 | 0.6800 | 0.1 |
| 85 | 2.38 | 7.1 | 0.411 | 0.7566 | 0.1 |
| 86 | 2.41 | 7.1 | 0.318 | 0.7547 | 0.1 |
| 87 | 2.44 | 7.1 | 0.279 | 0.8085 | 0.0 |
| 88 | 2.47 | 7.1 | 0.273 | 0.7984 | 0.0 |
| 89 | 2.49 | 7.1 | 0.267 | 0.8258 | 0.0 |
| 90 | 2.52 | 7.1 | 0.374 | 0.7486 | 0.1 |
| 91 | 2.55 | 7.1 | 0.268 | 0.7170 | 0.1 |
| 92 | 2.57 | 7.1 | 0.218 | 0.7527 | 0.0 |
| 93 | 2.60 | 7.1 | 0.228 | 0.7657 | 0.0 |
| 94 | 2.63 | 7.1 | 0.230 | 0.6702 | 0.1 |
| 95 | 2.65 | 7.1 | 0.271 | 0.8553 | 0.0 |
| 96 | 2.67 | 7.1 | 0.212 | 0.8296 | 0.0 |
| 97 | 2.70 | 7.1 | 0.233 | 0.6803 | 0.0 |
| 98 | 2.73 | 7.1 | 0.256 | 0.6250 | 0.1 |
| 99 | 2.75 | 7.1 | 0.211 | 0.6508 | 0.0 |
| 100 | 2.77 | 7.1 | 0.182 | 0.6163 | 0.0 |
| 101 | 2.79 | 7.1 | 0.200 | 0.6738 | 0.0 |
| 102 | 2.81 | 7.1 | 0.196 | 0.6247 | 0.0 |
| 103 | 2.82 | 7.1 | 0.177 | 0.5842 | 0.0 |
| 104 | 2.85 | 7.1 | 0.208 | 0.6131 | 0.0 |
| 105 | 2.87 | 7.1 | 0.261 | 0.6045 | 0.1 |
| 106 | 2.88 | 7.1 | 0.233 | 0.5944 | 0.0 |
| 107 | 2.90 | 7.0 | 0.234 | 0.5791 | 0.1 |
| 108 | 2.92 | 7.0 | 0.259 | 0.5774 | 0.1 |
| 109 | 2.94 | 7.0 | 0.248 | 0.5529 | 0.1 |
| 110 | 2.97 | 7.0 | 0.298 | 0.5296 | 0.1 |
| 111 | 2.99 | 7.0 | 0.349 | 0.5305 | 0.2 |
| 112 | 3.01 | 7.0 | 0.284 | 0.5303 | 0.1 |
| 113 | 3.04 | 7.0 | 0.264 | 0.5710 | 0.1 |
| 114 | 3.06 | 7.0 | 0.338 | 0.5718 | 0.1 |
| 115 | 3.08 | 7.0 | 0.314 | 0.6227 | 0.1 |
| 116 | 3.10 | 7.0 | 0.262 | 0.5851 | 0.1 |
| 117 | 3.13 | 7.0 | 0.230 | 0.5919 | 0.0 |
| 118 | 3.17 | 7.0 | 0.306 | 0.5875 | 0.1 |
| 119 | 3.21 | 7.0 | 0.421 | 0.7120 | 0.1 |
| 120 | 3.24 | 7.0 | 0.390 | 0.6054 | 0.1 |
| 121 | 3.27 | 7.0 | 0.413 | 0.5686 | 0.1 |
| 122 | 3.30 | 7.0 | 0.324 | 0.5872 | 0.1 |
| 123 | 3.33 | 7.0 | 0.447 | 0.5739 | 0.2 |
| 124 | 3.37 | 7.0 | 0.448 | 0.5774 | 0.4 |
| 125 | 3.41 | 7.0 | 0.336 | 0.5781 | 0.1 |
| 126 | 3.46 | 7.0 | 0.489 | 0.8153 | 0.2 |
| 127 | 3.49 | 7.0 | 0.410 | 0.7508 | 0.1 |
| 128 | 3.52 | 7.0 | 0.328 | 0.7226 | 0.1 |
| 129 | 3.55 | 7.0 | 0.482 | 0.6701 | 0.4 |
| 130 | 3.58 | 7.0 | 0.393 | 0.8781 | 0.1 |
| 131 | 3.63 | 7.0 | 0.412 | 0.6973 | 0.2 |
| 132 | 3.65 | 7.0 | 0.415 | 0.8227 | 0.1 |
| 133 | 3.70 | 7.0 | 0.683 | 0.8395 | 0.5 |
| 134 | 3.75 | 7.0 | 0.651 | 0.7034 | 0.5 |
| 135 | 3.80 | 7.0 | 0.860 | 1.0089 | 0.4 |
| 136 | 3.91 | 6.9 | 1.577 | 0.8861 | 2.4 |
| 137 | 3.98 | 6.9 | 2.158 | 1.3916 | 2.9 |
| 138 | 4.13 | 6.9 | 0.289 | 0.7397 | 0.1 |
| 139 | 4.28 | 6.9 | 1.118 | 0.7379 | 1.5 |
| 140 | 4.42 | 6.9 | 0.839 | 1.1621 | 0.6 |
| 141 | 4.60 | 6.9 | 0.418 | 0.7599 | 0.2 |
| 142 | 4.67 | 6.9 | 0.823 | 0.5798 | 1.0 |
| 143 | 4.82 | 6.8 | 1.973 | 0.7420 | 4.8 |
| 144 | 4.91 | 6.8 | 1.758 | 0.5410 | 3.9 |
| 145 | 5.11 | 6.8 | 1.494 | 0.4584 | 3.2 |
| 146 | 5.18 | 6.8 | 1.622 | 0.8984 | 1.6 |
| 147 | 5.37 | 6.8 | 1.428 | 0.8592 | 3.4 |
| 148 | 5.49 | 6.7 | 0.830 | 0.6556 | 1.8 |
| 149 | 5.63 | 6.7 | 1.131 | 0.9607 | 1.6 |
| 150 | 5.72 | 6.7 | 1.843 | 0.9689 | 3.4 |
| 151 | 5.83 | 6.7 | 0.739 | 0.8638 | 0.8 |
| 152 | 5.93 | 6.7 | 1.089 | 0.8518 | 1.6 |
| 153 | 6.03 | 6.6 | 0.641 | 1.3999 | 0.2 |
| 154 | 6.20 | 6.6 | 0.795 | 0.6640 | 0.5 |
| 155 | 6.30 | 6.6 | 0.418 | 0.5274 | 0.2 |
| 156 | 6.62 | 6.5 | 0.338 | 1.2080 | 0.1 |
| 157 | 6.66 | 6.5 | 0.403 | 0.5810 | 0.2 |
| 158 | 6.76 | 6.5 | 0.238 | 0.2935 | 0.1 |
| 159 | 6.85 | 6.5 | 0.242 | 0.4989 | 0.1 |
| 160 | 6.91 | 6.5 | 0.289 | 0.5439 | 0.2 |
| 161 | 6.97 | 6.5 | 0.298 | 0.7185 | 0.1 |
| 162 | 7.11 | 6.5 | 0.232 | 0.4428 | 0.1 |
| 163 | 7.16 | 6.4 | 0.155 | the rule fails | 0.0 |
| 164 | 7.26 | 6.4 | 0.476 | 1.7217 | 0.1 |
| 165 | 7.55 | 6.4 | 0.649 | 0.6429 | 0.4 |
| 166 | 7.65 | 6.3 | 0.339 | 0.5648 | 0.1 |
| 167 | 7.73 | 6.3 | 0.241 | 0.6473 | 0.0 |
| 168 | 7.79 | 6.3 | 0.292 | 0.8614 | 0.1 |
| 169 | 7.84 | 6.3 | 0.288 | 1.1120 | 0.0 |
| 170 | 7.90 | 6.3 | 0.206 | 0.4602 | 0.1 |
| 171 | 7.96 | 6.3 | 0.313 | 0.7583 | 0.1 |
| 172 | 8.07 | 6.3 | 0.549 | 0.3854 | 0.3 |
| 173 | 8.20 | 6.2 | 0.339 | 0.7302 | 0.1 |
| 174 | 8.26 | 6.2 | 0.644 | 0.4949 | 0.9 |
| 175 | 8.35 | 6.2 | 0.387 | 0.5609 | 0.2 |
| 176 | 8.49 | 6.2 | 0.693 | 0.6346 | 0.8 |
| 177 | 8.73 | 6.1 | 1.188 | 0.8163 | 1.0 |
| 178 | 8.97 | 6.1 | 0.827 | 0.8909 | 0.4 |
| 179 | 9.51 | 5.9 | 0.688 | 1.0713 | 0.3 |
| 180 | 9.75 | 5.9 | 0.571 | 0.3203 | 0.5 |

The heat capacity comes to 1.25 MJ/(m³ K), and the last column to 0.0577 W/(m K). The mean mode moves at 0.41 km/s. Weighted by the particle conductivity, the median speed is 2.01 km/s, the median lifetime 0.32 ps and the median mean free path 0.88 nm.

#### The conductivity

Conductivities are in W/(m K). x, y and z are the Cartesian axes in which the conventional cell's unit vectors are a = (1.000, 0.000, −0.001), b = (0.000, 1.000, 0.000), c = (0.001, 0.000, 1.000).

| T (K) | xx | yy | zz | yz | xz | xy | Mean as particles | Mean between branches | Mean in total | Width ÷ frequency, capped at 100%, mean by heat capacity |
| --- | --- | --- | --- | --- | --- | --- | --- | --- | --- | --- |
| 50 | 0.368 | 0.360 | 0.263 | 0.000 | −0.002 | 0.007 | 0.117 | 0.214 | 0.330 | 7.3% |
| 100 | 0.455 | 0.451 | 0.320 | 0.000 | −0.001 | 0.005 | 0.119 | 0.289 | 0.408 | 13.0% |
| 150 | 0.438 | 0.436 | 0.340 | 0.000 | −0.001 | 0.004 | 0.098 | 0.306 | 0.405 | 18.4% |
| 200 | 0.411 | 0.409 | 0.346 | 0.000 | −0.001 | 0.003 | 0.081 | 0.308 | 0.389 | 23.9% |
| 300 | 0.368 | 0.367 | 0.340 | 0.000 | 0.000 | 0.002 | 0.058 | 0.301 | 0.358 | 34.4% |
| 400 | 0.338 | 0.338 | 0.327 | 0.000 | 0.000 | 0.002 | 0.044 | 0.290 | 0.334 | 44.6% |
| 500 | 0.316 | 0.316 | 0.312 | 0.000 | 0.000 | 0.002 | 0.036 | 0.279 | 0.315 | 53.6% |
| 600 | 0.299 | 0.299 | 0.298 | 0.000 | 0.000 | 0.002 | 0.030 | 0.268 | 0.299 | 60.7% |
| 750 | 0.278 | 0.279 | 0.278 | 0.000 | 0.000 | 0.001 | 0.024 | 0.254 | 0.279 | 67.7% |
| 900 | 0.262 | 0.262 | 0.261 | 0.000 | 0.000 | 0.001 | 0.020 | 0.241 | 0.262 | 72.7% |

At 300 K the principal values are 0.340, 0.365 and 0.370, and the terms between branches give 84% of the mean. From 300 to 600 K the mean goes as T to the power −0.26, where particles with a classical heat capacity would give −1. The value at 50 K hangs on few modes, and is the least sure.

With the heat capacity C, the mean conductivity gives the diffusivity κ/C, which sets how fast a change of temperature spreads, and the effusivity √(κC), which sets how much heat a surface takes up.

| T (K) | κ (W/(m K)) | C (MJ/(m³ K)) | Diffusivity (mm²/s) | Effusivity (W √s/(m² K)) |
| --- | --- | --- | --- | --- |
| 100 | 0.408 | 1.04 | 0.394 | 650 |
| 300 | 0.358 | 1.25 | 0.286 | 670 |
| 600 | 0.299 | 1.28 | 0.233 | 620 |

#### Which phonons carry it

| Frequency (THz) | Particle conductivity at 300 K (mW/(m K)) |
| --- | --- |
| 0.00 to 0.49 | 3.7 |
| 0.49 to 0.99 | 3.0 |
| 0.99 to 1.48 | 1.2 |
| 1.48 to 1.98 | 1.1 |
| 1.98 to 2.47 | 1.0 |
| 2.47 to 2.96 | 1.2 |
| 2.96 to 3.46 | 1.9 |
| 3.46 to 3.95 | 6.6 |
| 3.95 to 4.45 | 2.6 |
| 4.45 to 4.94 | 8.6 |
| 4.94 to 5.43 | 13.0 |
| 5.43 to 5.93 | 5.5 |
| 5.93 to 6.42 | 2.1 |
| 6.42 to 6.92 | 0.6 |
| 6.92 to 7.41 | 0.4 |
| 7.41 to 7.90 | 0.8 |
| 7.90 to 8.40 | 1.5 |
| 8.40 to 8.89 | 1.9 |
| 8.89 to 9.39 | 0.4 |
| 9.39 to 9.88 | 0.7 |

| Mean free path up to (nm) | Share of the particle conductivity |
| --- | --- |
| 0.030 | 0.2% |
| 0.060 | 2.0% |
| 0.12 | 9.0% |
| 0.24 | 21.1% |
| 0.48 | 32.0% |
| 0.96 | 54.1% |
| 1.9 | 95.5% |
| 3.9 | 97.5% |
| 7.7 | 97.5% |

Walls a distance L apart add a rate of about v/L to each mode. This is the mean conductivity with them, taking the terms between branches as unchanged, beside that of an isotopically pure crystal.

| T (K) | Large crystal | L = 10 nm | L = 30 nm | L = 100 nm | L = 1,000 nm | No isotopes |
| --- | --- | --- | --- | --- | --- | --- |
| 100 | 0.408 | 0.384 | 0.398 | 0.405 | 0.408 | 0.413 |
| 300 | 0.358 | 0.353 | 0.356 | 0.358 | 0.358 | 0.359 |
| 600 | 0.299 | 0.297 | 0.298 | 0.299 | 0.299 | 0.299 |

#### Convergence

At 300 K, as means over directions in W/(m K):

| Run | Wave vectors | Range of the constants (Å) | As particles | Between branches | Total |
| --- | --- | --- | --- | --- | --- |
| Main | 108 | 6.72 | 0.058 | 0.301 | 0.358 |
| Coarser mesh | 25 | 6.72 | 0.060 | 0.293 | 0.352 |
| Coarser mesh and shorter range | 25 | 5.51 | 0.066 | 0.294 | 0.360 |

The runs' differences give an error bar on the mean at 300 K. Where the finer mesh gives more, what a mesh misses is taken to go as its spacing.

| Source | Arithmetic | Change (W/(m K)) |
| --- | --- | --- |
| Mesh, carried on to an endless one | (0.358 − 0.352)/(∛(108/25) − 1) | 0.010 |
| Range of the constants | 0.360 − 0.352 | 0.008 |

The root of the sum of their squares is 0.013 W/(m K).

A finite mesh misses the longest sound waves, and relaxation times treat collisions that keep the crystal momentum as if they resisted the flow. Both tend to make the value too low, and leaving out four-phonon scattering and defects makes it too high.

### The polymorph's values

| T (K) | Mean over directions (W/(m K)) | Share from coherence between branches | Spread among orderings |
| --- | --- | --- | --- |
| 100 | 0.541 | 58% | 0.097 |
| 200 | 0.483 | 69% | 0.069 |
| 300 | 0.426 | 75% | 0.050 |
| 600 | 0.328 | 83% | 0.022 |
| 900 | 0.275 | 86% | 0.0094 |

At 300 K the mean is 0.426 ± 0.009 W/(m K). That bar is the mean's alone, and covers the mesh and the range of the third-order constants, but those constants weren't tested against DFT for ordering F1-1 or ordering F1-441. It doesn't cover the harmonic supercell's size, four-phonon scattering, the shift of frequencies with temperature or defects, which may matter more.

At 300 K ordering F1-1 conducts 0.485, 0.485 and 0.420 W/(m K) along its conventional axes a, b and c. Half of its particle part comes from mean free paths under 1.8 nm, and grains of 30 nm would bring the average over the orderings down to 0.418 W/(m K).

The error bar is the weighted mean of the orderings' own, which are 0.006 for ordering F1-1 and 0.013 for ordering F1-441. A screw axis or glide plane pairs bands on the zone's faces. Where the mesh has points there, their heat can be counted as coherence, so that share may be too high and the particle part too low. The total is hardly affected, but the figures for grains and free paths rest on the particle part. In ordering F1-1 the modes' widths at 300 K average 34% of their frequencies, counting none as over 100%, and modes wider than their frequency hold 4.1% of the heat capacity. The theory takes the widths to be small, so the value is far rougher than its bar. This is the lattice's part alone. If it is a metal, as in the DFT that relaxed it, the electrons carry heat too and scatter the phonons, and both are left out. In ordering F1-441 the modes' widths at 300 K average 34% of their frequencies, counting none as over 100%, and modes wider than their frequency hold 2.0% of the heat capacity. The theory takes the widths to be small, so the value is far rougher than its bar. With the force constants interpolated between the supercell's own wave vectors, ordering F1-1 has imaginary modes down to 0.51i THz, which are left out of any sum that meets them. At q = (1/2, 1/2, 0) in the conventional cell's reciprocal axes, interpolation gives 0.51i THz, and a supercell that holds that wave vector gives 0.45i THz. So the structure may distort when cold, and values that hang on the lowest modes are unsure. The potential has no spins, so magnetic order, its heat capacity and its coupling to the lattice are left out. In ordering F1-1 64% of the rms force at 300 K isn't harmonic, so its values at that temperature and above are rough. For Hg in ordering F1-1 58% of the rms force isn't harmonic at 100 K, so that element's motion is rough from there. In ordering F1-441 66% of the rms force at 300 K isn't harmonic, so its values at that temperature and above are rough. For Hg in ordering F1-441 50% of the rms force isn't harmonic at 100 K, so that element's motion is rough from there. No separate long-range electric term is added to the phonons, so the splitting of longitudinal from transverse optical modes is missing at Γ and rough near it. The values are for a perfect crystal, and assume that the phase survives at each temperature.

The terms between branches here have Lorentzian lines, which overstate the pairs of modes that lie far apart in frequency. A rough test took the modes as damped oscillators instead, with 16 wave vectors, a small supercell and the widths found before. At 300 K it lowers the mean conductivity of ordering F1-1 by 8%, or 12% in the worst direction; and the mean conductivity of ordering F1-441 by 11%, or 14% in the worst direction. So the values with Lorentzians are probably too high by about that much, which their bars don't cover.

These values are the first run's, whose Lorentzian lines overstate the terms between branches. Those of the later run, with no mesh and with damped oscillators, replace them.

Further known sources of error: the Lorentzian lines, which overstate the terms between branches.

## Local structure and the atoms' vibrations of polymorph F1

The phonons here are calculated in the learned interatomic potential that was used for the structure search.

Total scattering and X-ray absorption fine structure see distances between atoms, blurred by vibration. Neighbours tend to move together, so the blur is less than their separate motions would give. For two atoms joined by the unit vector d, the mean square relative displacement is σ² = d·U₁·d + d·U₂·d − 2⟨(d·u₁)(d·u₂)⟩, where U is an atom's own mean square displacement and the last term is summed over all the phonons with their phases.

Polymorph F1 is an ensemble of orderings. This covers ordering F1-1 (P4bm, 60 atoms) and ordering F1-441 (P1, 60 atoms), which stand for 63% and 34% of its weight at 300 K, each for itself and for any uncalculated orderings that are assigned to it.

### Ordering F1-1

The phonons are the learned potential's, from a supercell of 1380 atoms and a mesh of 10×10×2 wave vectors. Distances are those of its static structure, with no thermal expansion.

#### Near contacts

Each row is a set of contacts that symmetry makes equal, in the first shell of its two elements. Two elements are listed if their shortest distance is within 1.25 times the larger of their nearest-neighbour distances. A shell ends at the widest gap in their distances that begins within 1.35 times the shortest. σ² is in Å². The last column is the share of the two atoms' separate motion at 300 K that their moving together removes.

| Pair | Length (Å) | In the primitive cell | σ² at 20 K | σ² at 100 K | σ² at 200 K | σ² at 300 K | σ² at 450 K | σ² at 600 K | Correlation |
| --- | --- | --- | --- | --- | --- | --- | --- | --- | --- |
| Ca–Cl | 2.686 | 2 | 0.0036 | 0.0041 | 0.0056 | 0.0076 | 0.0109 | 0.0142 | 70% |
| Ca–Cl | 2.688 | 8 | 0.0036 | 0.0040 | 0.0055 | 0.0074 | 0.0105 | 0.0137 | 68% |
| Ca–Cl | 2.696 | 2 | 0.0037 | 0.0042 | 0.0058 | 0.0079 | 0.0113 | 0.0148 | 69% |
| Sr–Cl | 2.814 | 8 | 0.0031 | 0.0037 | 0.0054 | 0.0074 | 0.0107 | 0.0140 | 78% |
| Sr–Cl | 2.857 | 2 | 0.0032 | 0.0040 | 0.0060 | 0.0083 | 0.0120 | 0.0158 | 68% |
| Sr–Cl | 2.868 | 2 | 0.0039 | 0.0062 | 0.0104 | 0.0149 | 0.0220 | 0.0291 | 61% |
| Cs–Cl | 3.495 | 4 | 0.0072 | 0.0146 | 0.0271 | 0.0400 | 0.0596 | 0.0793 | 51% |
| Cs–Cl | 3.511 | 4 | 0.0074 | 0.0153 | 0.0284 | 0.0421 | 0.0627 | 0.0834 | 49% |
| Cs–Cl | 3.517 | 4 | 0.0075 | 0.0149 | 0.0278 | 0.0411 | 0.0613 | 0.0815 | 54% |
| Cs–Cl | 3.525 | 4 | 0.0076 | 0.0153 | 0.0285 | 0.0422 | 0.0629 | 0.0837 | 53% |
| Cs–Cl | 3.540 | 4 | 0.0077 | 0.0161 | 0.0301 | 0.0445 | 0.0663 | 0.0883 | 48% |
| Cs–Cl | 3.543 | 4 | 0.0077 | 0.0161 | 0.0301 | 0.0446 | 0.0665 | 0.0885 | 48% |
| Cs–Cl | 3.605 | 4 | 0.0076 | 0.0163 | 0.0306 | 0.0453 | 0.0675 | 0.0898 | 41% |
| Cs–Cl | 3.607 | 4 | 0.0078 | 0.0170 | 0.0318 | 0.0472 | 0.0704 | 0.0936 | 45% |
| Cs–Cl | 3.615 | 4 | 0.0078 | 0.0174 | 0.0327 | 0.0484 | 0.0722 | 0.0961 | 36% |
| Cs–Cl | 3.616 | 4 | 0.0079 | 0.0174 | 0.0326 | 0.0484 | 0.0722 | 0.0960 | 44% |
| Cs–Cl | 3.616 | 4 | 0.0081 | 0.0182 | 0.0344 | 0.0510 | 0.0761 | 0.1013 | 40% |
| Cs–Cl | 3.617 | 4 | 0.0077 | 0.0168 | 0.0315 | 0.0467 | 0.0696 | 0.0926 | 39% |
| Cs–Cl | 3.626 | 4 | 0.0082 | 0.0187 | 0.0353 | 0.0523 | 0.0781 | 0.1039 | 39% |
| Cs–Cl | 3.627 | 4 | 0.0080 | 0.0179 | 0.0337 | 0.0500 | 0.0745 | 0.0992 | 34% |
| Cs–Cl | 3.680 | 4 | 0.0091 | 0.0220 | 0.0419 | 0.0623 | 0.0931 | 0.1239 | 27% |
| Cs–Cl | 3.699 | 4 | 0.0093 | 0.0228 | 0.0435 | 0.0646 | 0.0965 | 0.1285 | 25% |
| Cs–Cl | 3.749 | 4 | 0.0097 | 0.0245 | 0.0469 | 0.0697 | 0.1042 | 0.1387 | 14% |
| Cs–Cl | 3.768 | 4 | 0.0098 | 0.0250 | 0.0479 | 0.0712 | 0.1064 | 0.1417 | 12% |
| Cs–Cl | 3.803 | 8 | 0.0122 | 0.0352 | 0.0682 | 0.1017 | 0.1521 | 0.2026 | 3% |
| Cs–Cl | 3.803 | 8 | 0.0122 | 0.0349 | 0.0677 | 0.1010 | 0.1511 | 0.2012 | 3% |
| Cs–Cl | 3.803 | 8 | 0.0117 | 0.0327 | 0.0633 | 0.0944 | 0.1412 | 0.1881 | 13% |
| Cs–Cl | 3.804 | 8 | 0.0117 | 0.0326 | 0.0631 | 0.0940 | 0.1406 | 0.1873 | 12% |
| Cs–Cl | 3.804 | 8 | 0.0132 | 0.0397 | 0.0773 | 0.1153 | 0.1726 | 0.2299 | 9% |
| Cs–Cl | 3.805 | 8 | 0.0131 | 0.0394 | 0.0767 | 0.1145 | 0.1714 | 0.2283 | 8% |
| Cs–Cl | 4.594 | 4 | 0.0121 | 0.0361 | 0.0701 | 0.1045 | 0.1564 | 0.2083 | −9% |
| Cs–Cl | 4.600 | 4 | 0.0119 | 0.0352 | 0.0683 | 0.1018 | 0.1523 | 0.2029 | −8% |
| Cs–Cl | 4.602 | 4 | 0.0117 | 0.0341 | 0.0662 | 0.0987 | 0.1477 | 0.1967 | −14% |
| Cs–Cl | 4.603 | 4 | 0.0117 | 0.0341 | 0.0662 | 0.0987 | 0.1477 | 0.1967 | −14% |
| Cs–Cl | 4.627 | 4 | 0.0111 | 0.0314 | 0.0607 | 0.0905 | 0.1354 | 0.1803 | −2% |
| Cs–Cl | 4.637 | 4 | 0.0109 | 0.0309 | 0.0596 | 0.0888 | 0.1328 | 0.1769 | −1% |
| Eu–Cl | 2.811 | 8 | 0.0029 | 0.0036 | 0.0053 | 0.0075 | 0.0108 | 0.0142 | 78% |
| Eu–Cl | 2.842 | 2 | 0.0030 | 0.0037 | 0.0057 | 0.0081 | 0.0117 | 0.0154 | 69% |
| Eu–Cl | 2.858 | 2 | 0.0037 | 0.0062 | 0.0105 | 0.0153 | 0.0225 | 0.0298 | 60% |
| Hg–Cl | 2.558 | 2 | 0.0057 | 0.0163 | 0.0310 | 0.0459 | 0.0685 | 0.0912 | 42% |
| Hg–Cl | 2.559 | 2 | 0.0040 | 0.0095 | 0.0173 | 0.0255 | 0.0378 | 0.0503 | 32% |
| Hg–Cl | 2.565 | 2 | 0.0059 | 0.0174 | 0.0330 | 0.0490 | 0.0732 | 0.0974 | 37% |
| Hg–Cl | 2.571 | 2 | 0.0043 | 0.0107 | 0.0197 | 0.0290 | 0.0432 | 0.0574 | 24% |
| Hg–Cl | 2.688 | 8 | 0.0061 | 0.0160 | 0.0303 | 0.0449 | 0.0670 | 0.0892 | 32% |
| Hg–Cl | 2.688 | 8 | 0.0061 | 0.0160 | 0.0302 | 0.0447 | 0.0667 | 0.0888 | 32% |
| Pb–Cl | 2.808 | 8 | 0.0037 | 0.0052 | 0.0087 | 0.0125 | 0.0184 | 0.0244 | 70% |
| Pb–Cl | 2.842 | 2 | 0.0068 | 0.0202 | 0.0387 | 0.0575 | 0.0858 | 0.1143 | 27% |
| Pb–Cl | 2.855 | 2 | 0.0069 | 0.0207 | 0.0396 | 0.0589 | 0.0880 | 0.1171 | 26% |

Where a shell is narrow, a measurement sees its thermal σ² and the static variance of its lengths added together. By kind, and split at any gap of over 0.2 Å, these are:

| Pair | Contacts in the primitive cell | Mean length (Å) | Static variance (Å²) | Thermal σ² at 20 K (Å²) | At 300 K | Range of lengths (Å) | Range of σ² at 300 K |
| --- | --- | --- | --- | --- | --- | --- | --- |
| Ca–Cl | 12 | 2.689 | 0.0000 | 0.0036 | 0.0075 | 2.686 to 2.696 | 0.0074 to 0.0079 |
| Sr–Cl | 12 | 2.830 | 0.0005 | 0.0033 | 0.0088 | 2.814 to 2.868 | 0.0074 to 0.0149 |
| Cs–Cl from 3.50 Å | 120 | 3.687 | 0.0127 | 0.0098 | 0.0718 | 3.495 to 3.805 | 0.0400 to 0.1153 |
| Cs–Cl from 4.59 Å | 24 | 4.611 | 0.0002 | 0.0116 | 0.0972 | 4.594 to 4.637 | 0.0888 to 0.1045 |
| Eu–Cl | 12 | 2.824 | 0.0004 | 0.0031 | 0.0089 | 2.811 to 2.858 | 0.0075 to 0.0153 |
| Hg–Cl | 24 | 2.646 | 0.0035 | 0.0057 | 0.0423 | 2.558 to 2.688 | 0.0255 to 0.0490 |
| Pb–Cl | 12 | 2.821 | 0.0004 | 0.0048 | 0.0277 | 2.808 to 2.855 | 0.0125 to 0.0589 |

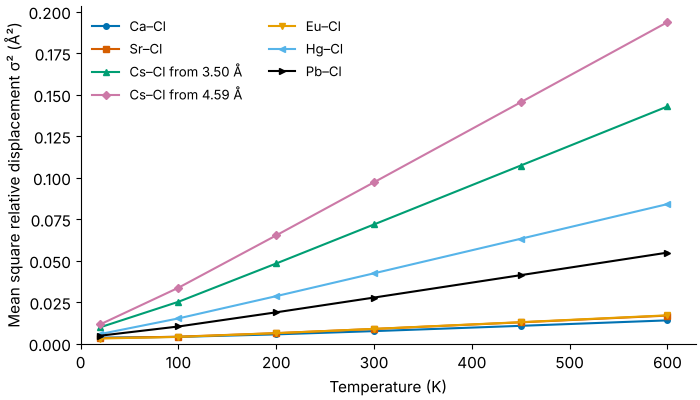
The mean σ² of each kind of near contact in ordering F1-1. A stiff bond has a small value that rises slowly.

#### Pair distribution

Every pair within 13.5 Å adds a Gaussian of variance σ² at its distance. With ρᵢⱼ(r) the pairs of two elements per Å and per atom, each counted from both of its atoms, ρ the atoms per Å³ and w an element's weight, G(r) = Σ wᵢ·wⱼ·ρᵢⱼ(r)/(⟨w⟩²·r) − 4πr·ρ. Here ρ = 1/31.555. For X-rays w is taken as the atomic number, and for neutrons it is the natural element's scattering length in pymatgen's table. At 300 K, in 1/Å²:

| r (Å) | X-rays | neutrons |
| --- | --- | --- |
| 1.20 | −0.48 | −0.48 |
| 1.30 | −0.52 | −0.52 |
| 1.40 | −0.56 | −0.56 |
| 1.50 | −0.60 | −0.60 |
| 1.60 | −0.64 | −0.64 |
| 1.70 | −0.68 | −0.68 |
| 1.80 | −0.72 | −0.72 |
| 1.90 | −0.75 | −0.75 |
| 2.00 | −0.79 | −0.78 |
| 2.10 | −0.80 | −0.79 |
| 2.20 | −0.78 | −0.75 |
| 2.30 | −0.70 | −0.63 |
| 2.40 | −0.54 | −0.40 |
| 2.50 | −0.33 | −0.11 |
| 2.60 | −0.01 | 0.35 |
| 2.70 | 0.55 | 1.02 |
| 2.80 | 0.92 | 1.32 |
| 2.90 | 0.20 | 0.42 |
| 3.00 | −0.66 | −0.58 |
| 3.10 | −0.93 | −0.92 |
| 3.20 | −0.88 | −0.88 |
| 3.30 | −0.65 | −0.60 |
| 3.40 | −0.31 | −0.11 |
| 3.50 | 0.02 | 0.55 |
| 3.60 | 0.24 | 1.23 |
| 3.70 | 0.25 | 1.74 |
| 3.80 | 0.09 | 1.90 |
| 3.90 | −0.18 | 1.63 |
| 4.00 | −0.45 | 1.04 |
| 4.10 | −0.57 | 0.34 |
| 4.20 | −0.44 | −0.26 |
| 4.30 | −0.03 | −0.65 |
| 4.40 | 0.54 | −0.82 |
| 4.50 | 1.06 | −0.87 |
| 4.60 | 1.38 | −0.90 |
| 4.70 | 1.46 | −0.94 |
| 4.80 | 1.25 | −1.00 |
| 4.90 | 0.78 | −1.07 |
| 5.00 | 0.20 | −1.11 |
| 5.10 | −0.15 | −1.04 |
| 5.20 | 0.17 | −0.75 |
| 5.30 | 1.10 | −0.26 |
| 5.40 | 1.51 | 0.00 |
| 5.50 | 0.69 | −0.11 |
| 5.60 | −0.33 | −0.16 |
| 5.70 | −0.68 | 0.00 |
| 5.80 | −0.47 | 0.35 |
| 5.90 | −0.05 | 0.88 |
| 6.00 | 0.30 | 1.36 |
| 6.10 | 0.44 | 1.58 |
| 6.20 | 0.34 | 1.49 |
| 6.30 | 0.08 | 1.20 |
| 6.40 | −0.22 | 0.82 |
| 6.50 | −0.53 | 0.44 |
| 6.60 | −0.81 | 0.09 |
| 6.70 | −1.05 | −0.21 |
| 6.80 | −1.23 | −0.46 |
| 6.90 | −1.33 | −0.64 |
| 7.00 | −1.37 | −0.75 |
| 7.10 | −1.36 | −0.80 |
| 7.20 | −1.24 | −0.74 |
| 7.30 | −0.90 | −0.53 |
| 7.40 | −0.17 | −0.14 |
| 7.50 | 0.81 | 0.33 |
| 7.60 | 1.48 | 0.63 |
| 7.70 | 1.34 | 0.58 |
| 7.80 | 0.64 | 0.32 |
| 7.90 | 0.03 | 0.16 |
| 8.00 | −0.17 | 0.23 |

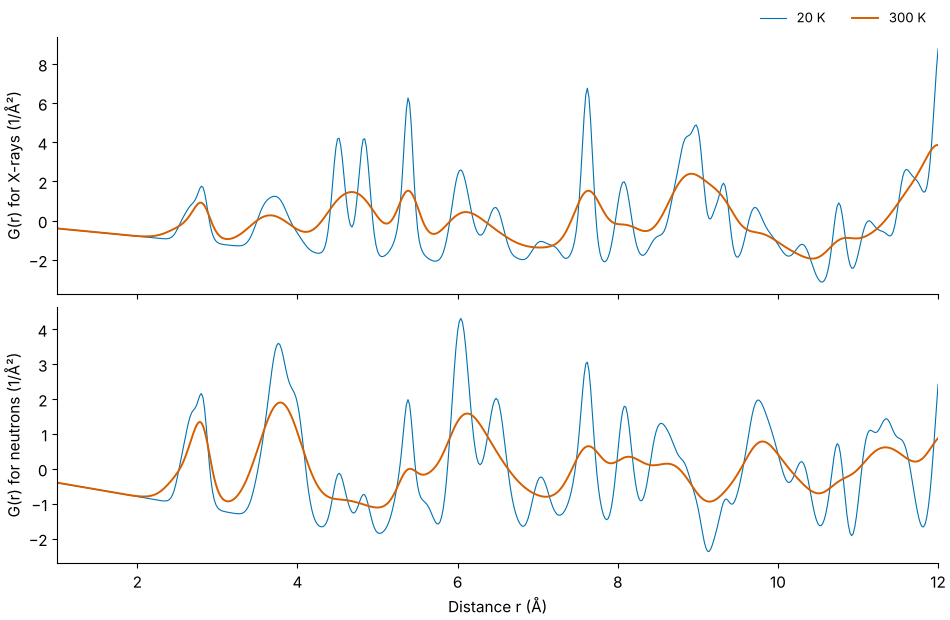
The reduced pair distribution function of ordering F1-1 at 20 and 300 K, weighted for X-rays and for neutrons. The peaks' widths come from harmonic vibration alone, with no instrument's blur.

#### Kinetic energies and isotopes

An atom's kinetic energy K is half of its share of every mode's energy, and its mean force constant is its mass times its mean square angular frequency. K exceeds the classical 3kT/2 by an amount that, when hot, goes as the force constant over the mass, so among one element's sites the stiffest draws the heavy isotopes most. Modes too soft to count elsewhere are given their classical energy here. For a nominal isotope one unit heavier than the element's mean mass m, whether or not it has one, ln β = (K/kT − 3/2)/(m + 1), to first order in the mass. For the first site below at 300 K that is (40.085/25.852 − 1.5)/(35.45 + 1) = 1.39×10⁻³. Between two phases at equilibrium the difference of their 1000 ln β is the vibrational part of the fractionation, per thousand. In the heaviest elements the nucleus's size matters more.

| Element | Atoms | Nearest neighbour (Å) | K at 20 K (meV) | K at 300 K | K at 600 K | Force constant (N/m) | 1000 ln β at 300 K | At 600 K |
| --- | --- | --- | --- | --- | --- | --- | --- | --- |
| Cl | 4 | 2.808 | 11.111 | 40.085 | 78.216 | 37 | 1.39 | 0.35 |
| Cl | 4 | 2.811 | 12.554 | 40.462 | 78.408 | 48 | 1.79 | 0.45 |
| Cl | 4 | 2.688 | 12.457 | 40.567 | 78.465 | 51 | 1.90 | 0.48 |
| Cl | 4 | 2.688 | 11.387 | 40.141 | 78.245 | 39 | 1.45 | 0.37 |
| Cl | 2 | 2.565 | 10.544 | 40.126 | 78.239 | 39 | 1.43 | 0.36 |
| Cl | 2 | 2.696 | 11.464 | 40.341 | 78.349 | 45 | 1.66 | 0.42 |
| Cl | 4 | 2.814 | 12.649 | 40.514 | 78.435 | 50 | 1.84 | 0.47 |
| Cl | 4 | 2.688 | 11.371 | 40.134 | 78.241 | 39 | 1.44 | 0.36 |
| Cl | 2 | 2.686 | 11.505 | 40.364 | 78.361 | 45 | 1.68 | 0.43 |
| Cl | 2 | 2.558 | 10.557 | 40.131 | 78.242 | 39 | 1.44 | 0.36 |
| Cl | 2 | 2.571 | 11.080 | 40.267 | 78.311 | 43 | 1.58 | 0.40 |
| Cl | 2 | 2.559 | 11.226 | 40.330 | 78.344 | 45 | 1.65 | 0.42 |
| Ca | 2 | 2.686 | 19.149 | 42.239 | 79.318 | 113 | 3.26 | 0.83 |
| Sr | 2 | 2.814 | 12.118 | 40.305 | 78.328 | 108 | 0.67 | 0.17 |
| Cs | 2 | 3.525 | 4.785 | 38.971 | 77.652 | 20 | 0.06 | 0.01 |
| Cs | 2 | 3.511 | 4.688 | 38.960 | 77.647 | 19 | 0.05 | 0.01 |
| Cs | 2 | 3.495 | 4.684 | 38.962 | 77.648 | 19 | 0.05 | 0.01 |
| Cs | 2 | 3.517 | 4.761 | 38.968 | 77.651 | 20 | 0.05 | 0.01 |
| Cs | 2 | 3.543 | 4.850 | 38.976 | 77.655 | 21 | 0.06 | 0.01 |
| Cs | 2 | 3.540 | 4.813 | 38.974 | 77.654 | 21 | 0.06 | 0.01 |
| Eu | 2 | 2.811 | 8.949 | 39.647 | 77.994 | 106 | 0.22 | 0.06 |
| Hg | 2 | 2.558 | 6.974 | 39.290 | 77.814 | 82 | 0.10 | 0.02 |
| Hg | 2 | 2.559 | 6.987 | 39.296 | 77.817 | 83 | 0.10 | 0.03 |
| Pb | 2 | 2.808 | 6.880 | 39.257 | 77.797 | 79 | 0.09 | 0.02 |

### Ordering F1-441

The phonons are the learned potential's, from a supercell of 1380 atoms and a mesh of 10×10×2 wave vectors. Distances are those of its static structure, with no thermal expansion.

#### Near contacts

Each row is a set of contacts that symmetry makes equal, in the first shell of its two elements. Two elements are listed if their shortest distance is within 1.25 times the larger of their nearest-neighbour distances. A shell ends at the widest gap in their distances that begins within 1.35 times the shortest. σ² is in Å². The last column is the share of the two atoms' separate motion at 300 K that their moving together removes.

| Pair | Length (Å) | In the primitive cell | σ² at 20 K | σ² at 100 K | σ² at 200 K | σ² at 300 K | σ² at 450 K | σ² at 600 K | Correlation |
| --- | --- | --- | --- | --- | --- | --- | --- | --- | --- |
| Ca–Cl | 2.681 | 1 | 0.0036 | 0.0040 | 0.0055 | 0.0074 | 0.0106 | 0.0138 | 78% |
| Ca–Cl | 2.681 | 1 | 0.0036 | 0.0040 | 0.0055 | 0.0074 | 0.0106 | 0.0138 | 77% |
| Ca–Cl | 2.682 | 1 | 0.0036 | 0.0040 | 0.0055 | 0.0074 | 0.0106 | 0.0138 | 77% |
| Ca–Cl | 2.682 | 1 | 0.0036 | 0.0040 | 0.0055 | 0.0074 | 0.0106 | 0.0139 | 77% |
| Ca–Cl | 2.698 | 1 | 0.0037 | 0.0042 | 0.0059 | 0.0080 | 0.0114 | 0.0149 | 77% |
| Ca–Cl | 2.698 | 1 | 0.0037 | 0.0042 | 0.0059 | 0.0080 | 0.0114 | 0.0149 | 78% |
| Ca–Cl | 2.698 | 1 | 0.0037 | 0.0042 | 0.0059 | 0.0080 | 0.0114 | 0.0149 | 77% |
| Ca–Cl | 2.698 | 1 | 0.0037 | 0.0042 | 0.0059 | 0.0080 | 0.0114 | 0.0149 | 78% |
| Ca–Cl | 2.724 | 1 | 0.0041 | 0.0048 | 0.0070 | 0.0097 | 0.0139 | 0.0183 | 67% |
| Ca–Cl | 2.730 | 1 | 0.0041 | 0.0047 | 0.0068 | 0.0094 | 0.0135 | 0.0177 | 67% |
| Ca–Cl | 2.743 | 1 | 0.0041 | 0.0048 | 0.0070 | 0.0097 | 0.0140 | 0.0183 | 67% |
| Ca–Cl | 2.744 | 1 | 0.0042 | 0.0049 | 0.0072 | 0.0099 | 0.0143 | 0.0188 | 66% |
| Sr–Cl | 2.813 | 1 | 0.0031 | 0.0037 | 0.0053 | 0.0074 | 0.0107 | 0.0140 | 80% |
| Sr–Cl | 2.813 | 1 | 0.0031 | 0.0037 | 0.0053 | 0.0074 | 0.0107 | 0.0140 | 80% |
| Sr–Cl | 2.813 | 1 | 0.0031 | 0.0036 | 0.0053 | 0.0074 | 0.0106 | 0.0140 | 80% |
| Sr–Cl | 2.814 | 1 | 0.0031 | 0.0037 | 0.0054 | 0.0074 | 0.0107 | 0.0140 | 80% |
| Sr–Cl | 2.814 | 1 | 0.0031 | 0.0037 | 0.0053 | 0.0074 | 0.0107 | 0.0140 | 80% |
| Sr–Cl | 2.814 | 1 | 0.0031 | 0.0037 | 0.0053 | 0.0074 | 0.0107 | 0.0140 | 80% |
| Sr–Cl | 2.814 | 1 | 0.0031 | 0.0037 | 0.0054 | 0.0074 | 0.0107 | 0.0140 | 80% |
| Sr–Cl | 2.814 | 1 | 0.0031 | 0.0037 | 0.0053 | 0.0074 | 0.0107 | 0.0140 | 79% |
| Sr–Cl | 2.839 | 1 | 0.0032 | 0.0039 | 0.0058 | 0.0081 | 0.0117 | 0.0154 | 71% |
| Sr–Cl | 2.851 | 1 | 0.0032 | 0.0039 | 0.0059 | 0.0082 | 0.0119 | 0.0156 | 71% |
| Sr–Cl | 2.852 | 1 | 0.0034 | 0.0041 | 0.0061 | 0.0086 | 0.0124 | 0.0163 | 69% |
| Sr–Cl | 2.872 | 1 | 0.0039 | 0.0061 | 0.0101 | 0.0145 | 0.0214 | 0.0283 | 63% |
| Cs–Cl | 3.458 | 1 | 0.0069 | 0.0134 | 0.0247 | 0.0364 | 0.0543 | 0.0722 | 70% |
| Cs–Cl | 3.460 | 1 | 0.0069 | 0.0134 | 0.0247 | 0.0365 | 0.0543 | 0.0723 | 70% |
| Cs–Cl | 3.463 | 1 | 0.0070 | 0.0136 | 0.0251 | 0.0370 | 0.0551 | 0.0733 | 70% |
| Cs–Cl | 3.465 | 1 | 0.0068 | 0.0130 | 0.0239 | 0.0352 | 0.0525 | 0.0698 | 64% |
| Cs–Cl | 3.465 | 1 | 0.0069 | 0.0132 | 0.0244 | 0.0359 | 0.0535 | 0.0712 | 67% |
| Cs–Cl | 3.465 | 1 | 0.0068 | 0.0130 | 0.0240 | 0.0354 | 0.0526 | 0.0700 | 64% |
| Cs–Cl | 3.466 | 1 | 0.0069 | 0.0133 | 0.0244 | 0.0360 | 0.0537 | 0.0714 | 66% |
| Cs–Cl | 3.466 | 1 | 0.0071 | 0.0139 | 0.0258 | 0.0381 | 0.0568 | 0.0755 | 70% |
| Cs–Cl | 3.467 | 1 | 0.0068 | 0.0131 | 0.0241 | 0.0356 | 0.0530 | 0.0705 | 64% |
| Cs–Cl | 3.467 | 1 | 0.0069 | 0.0133 | 0.0246 | 0.0363 | 0.0540 | 0.0719 | 66% |
| Cs–Cl | 3.467 | 1 | 0.0068 | 0.0131 | 0.0242 | 0.0357 | 0.0531 | 0.0707 | 64% |
| Cs–Cl | 3.468 | 1 | 0.0069 | 0.0134 | 0.0247 | 0.0365 | 0.0544 | 0.0723 | 66% |
| Cs–Cl | 3.486 | 1 | 0.0071 | 0.0142 | 0.0263 | 0.0389 | 0.0579 | 0.0771 | 66% |
| Cs–Cl | 3.487 | 1 | 0.0069 | 0.0133 | 0.0246 | 0.0363 | 0.0541 | 0.0720 | 66% |
| Cs–Cl | 3.487 | 1 | 0.0070 | 0.0141 | 0.0262 | 0.0387 | 0.0576 | 0.0766 | 65% |
| Cs–Cl | 3.487 | 1 | 0.0069 | 0.0134 | 0.0246 | 0.0363 | 0.0541 | 0.0720 | 66% |
| Cs–Cl | 3.488 | 1 | 0.0069 | 0.0134 | 0.0247 | 0.0365 | 0.0544 | 0.0723 | 66% |
| Cs–Cl | 3.489 | 1 | 0.0069 | 0.0135 | 0.0249 | 0.0368 | 0.0548 | 0.0729 | 66% |
| Cs–Cl | 3.491 | 1 | 0.0071 | 0.0142 | 0.0263 | 0.0389 | 0.0579 | 0.0771 | 64% |
| Cs–Cl | 3.493 | 1 | 0.0072 | 0.0146 | 0.0271 | 0.0401 | 0.0597 | 0.0794 | 64% |
| Cs–Cl | 3.495 | 1 | 0.0070 | 0.0137 | 0.0253 | 0.0374 | 0.0556 | 0.0740 | 63% |
| Cs–Cl | 3.495 | 1 | 0.0070 | 0.0137 | 0.0254 | 0.0375 | 0.0558 | 0.0742 | 64% |
| Cs–Cl | 3.496 | 1 | 0.0070 | 0.0138 | 0.0255 | 0.0377 | 0.0561 | 0.0746 | 63% |
| Cs–Cl | 3.496 | 1 | 0.0070 | 0.0138 | 0.0256 | 0.0378 | 0.0563 | 0.0748 | 63% |
| Cs–Cl | 3.519 | 1 | 0.0077 | 0.0165 | 0.0309 | 0.0458 | 0.0682 | 0.0908 | 58% |
| Cs–Cl | 3.521 | 1 | 0.0077 | 0.0163 | 0.0305 | 0.0452 | 0.0674 | 0.0897 | 57% |
| Cs–Cl | 3.526 | 1 | 0.0078 | 0.0169 | 0.0317 | 0.0470 | 0.0701 | 0.0933 | 57% |
| Cs–Cl | 3.530 | 1 | 0.0080 | 0.0179 | 0.0337 | 0.0500 | 0.0746 | 0.0993 | 56% |
| Cs–Cl | 3.539 | 1 | 0.0077 | 0.0163 | 0.0305 | 0.0452 | 0.0674 | 0.0896 | 51% |
| Cs–Cl | 3.540 | 1 | 0.0077 | 0.0164 | 0.0306 | 0.0453 | 0.0676 | 0.0899 | 51% |
| Cs–Cl | 3.541 | 1 | 0.0077 | 0.0165 | 0.0309 | 0.0458 | 0.0683 | 0.0908 | 50% |
| Cs–Cl | 3.541 | 1 | 0.0077 | 0.0165 | 0.0309 | 0.0457 | 0.0682 | 0.0907 | 50% |
| Cs–Cl | 3.599 | 1 | 0.0080 | 0.0178 | 0.0335 | 0.0497 | 0.0742 | 0.0987 | 47% |
| Cs–Cl | 3.599 | 1 | 0.0080 | 0.0179 | 0.0337 | 0.0499 | 0.0745 | 0.0991 | 46% |
| Cs–Cl | 3.602 | 1 | 0.0080 | 0.0181 | 0.0341 | 0.0506 | 0.0754 | 0.1004 | 46% |
| Cs–Cl | 3.605 | 1 | 0.0081 | 0.0183 | 0.0346 | 0.0513 | 0.0766 | 0.1019 | 45% |
| Cs–Cl | 3.607 | 1 | 0.0080 | 0.0178 | 0.0336 | 0.0498 | 0.0743 | 0.0989 | 43% |
| Cs–Cl | 3.607 | 1 | 0.0080 | 0.0179 | 0.0337 | 0.0499 | 0.0745 | 0.0992 | 42% |
| Cs–Cl | 3.610 | 1 | 0.0080 | 0.0180 | 0.0339 | 0.0503 | 0.0751 | 0.0999 | 43% |
| Cs–Cl | 3.612 | 1 | 0.0081 | 0.0183 | 0.0344 | 0.0510 | 0.0762 | 0.1014 | 41% |
| Cs–Cl | 3.624 | 1 | 0.0084 | 0.0197 | 0.0373 | 0.0554 | 0.0827 | 0.1101 | 39% |
| Cs–Cl | 3.625 | 1 | 0.0085 | 0.0200 | 0.0378 | 0.0561 | 0.0838 | 0.1115 | 39% |
| Cs–Cl | 3.630 | 1 | 0.0086 | 0.0204 | 0.0387 | 0.0575 | 0.0858 | 0.1143 | 37% |
| Cs–Cl | 3.631 | 1 | 0.0085 | 0.0202 | 0.0382 | 0.0568 | 0.0848 | 0.1128 | 38% |
| Cs–Cl | 3.632 | 1 | 0.0086 | 0.0203 | 0.0386 | 0.0573 | 0.0856 | 0.1139 | 38% |
| Cs–Cl | 3.634 | 1 | 0.0087 | 0.0207 | 0.0393 | 0.0584 | 0.0871 | 0.1160 | 37% |
| Cs–Cl | 3.637 | 1 | 0.0087 | 0.0210 | 0.0398 | 0.0591 | 0.0883 | 0.1176 | 36% |
| Cs–Cl | 3.638 | 1 | 0.0087 | 0.0209 | 0.0396 | 0.0589 | 0.0879 | 0.1170 | 36% |
| Cs–Cl | 3.762 | 1 | 0.0125 | 0.0369 | 0.0717 | 0.1070 | 0.1601 | 0.2132 | 24% |
| Cs–Cl | 3.772 | 1 | 0.0135 | 0.0416 | 0.0810 | 0.1210 | 0.1810 | 0.2412 | 18% |
| Cs–Cl | 3.777 | 1 | 0.0129 | 0.0392 | 0.0762 | 0.1137 | 0.1702 | 0.2267 | 19% |
| Cs–Cl | 3.781 | 1 | 0.0136 | 0.0425 | 0.0829 | 0.1237 | 0.1851 | 0.2467 | 16% |
| Cs–Cl | 3.783 | 1 | 0.0169 | 0.0575 | 0.1129 | 0.1687 | 0.2526 | 0.3366 | 1% |
| Cs–Cl | 3.789 | 1 | 0.0160 | 0.0533 | 0.1045 | 0.1562 | 0.2339 | 0.3117 | 13% |
| Cs–Cl | 3.790 | 1 | 0.0137 | 0.0423 | 0.0825 | 0.1232 | 0.1843 | 0.2456 | 12% |
| Cs–Cl | 3.791 | 1 | 0.0153 | 0.0493 | 0.0966 | 0.1443 | 0.2160 | 0.2878 | 14% |
| Cs–Cl | 3.791 | 1 | 0.0160 | 0.0533 | 0.1045 | 0.1562 | 0.2338 | 0.3116 | 1% |
| Cs–Cl | 3.792 | 1 | 0.0143 | 0.0453 | 0.0885 | 0.1322 | 0.1979 | 0.2637 | 8% |
| Cs–Cl | 3.793 | 1 | 0.0170 | 0.0583 | 0.1145 | 0.1711 | 0.2563 | 0.3416 | −1% |
| Cs–Cl | 3.794 | 1 | 0.0136 | 0.0418 | 0.0816 | 0.1218 | 0.1822 | 0.2428 | 6% |
| Cs–Cl | 3.796 | 1 | 0.0138 | 0.0430 | 0.0838 | 0.1251 | 0.1872 | 0.2494 | 9% |
| Cs–Cl | 3.798 | 1 | 0.0135 | 0.0408 | 0.0795 | 0.1186 | 0.1775 | 0.2365 | 8% |
| Cs–Cl | 3.798 | 1 | 0.0152 | 0.0489 | 0.0957 | 0.1430 | 0.2141 | 0.2853 | 21% |
| Cs–Cl | 3.798 | 1 | 0.0124 | 0.0360 | 0.0699 | 0.1042 | 0.1559 | 0.2077 | 7% |
| Cs–Cl | 3.798 | 1 | 0.0136 | 0.0419 | 0.0817 | 0.1219 | 0.1825 | 0.2432 | 7% |
| Cs–Cl | 3.799 | 1 | 0.0137 | 0.0419 | 0.0817 | 0.1219 | 0.1824 | 0.2430 | 6% |
| Cs–Cl | 3.799 | 1 | 0.0128 | 0.0374 | 0.0728 | 0.1085 | 0.1624 | 0.2164 | 7% |
| Cs–Cl | 3.799 | 1 | 0.0160 | 0.0532 | 0.1043 | 0.1558 | 0.2333 | 0.3108 | 12% |
| Cs–Cl | 3.801 | 1 | 0.0137 | 0.0424 | 0.0828 | 0.1236 | 0.1849 | 0.2464 | 13% |
| Cs–Cl | 3.803 | 1 | 0.0130 | 0.0382 | 0.0742 | 0.1107 | 0.1657 | 0.2207 | 7% |
| Cs–Cl | 3.803 | 1 | 0.0176 | 0.0604 | 0.1187 | 0.1774 | 0.2658 | 0.3542 | 0% |
| Cs–Cl | 3.804 | 1 | 0.0140 | 0.0439 | 0.0857 | 0.1279 | 0.1914 | 0.2551 | 8% |
| Cs–Cl | 3.804 | 1 | 0.0138 | 0.0427 | 0.0832 | 0.1242 | 0.1859 | 0.2476 | 5% |
| Cs–Cl | 3.804 | 1 | 0.0125 | 0.0366 | 0.0711 | 0.1060 | 0.1586 | 0.2113 | 6% |
| Cs–Cl | 3.805 | 1 | 0.0145 | 0.0458 | 0.0896 | 0.1337 | 0.2002 | 0.2667 | 8% |
| Cs–Cl | 3.805 | 1 | 0.0129 | 0.0377 | 0.0733 | 0.1094 | 0.1637 | 0.2181 | 7% |
| Cs–Cl | 3.805 | 1 | 0.0138 | 0.0429 | 0.0836 | 0.1248 | 0.1868 | 0.2489 | 4% |
| Cs–Cl | 3.805 | 1 | 0.0125 | 0.0366 | 0.0711 | 0.1060 | 0.1587 | 0.2114 | 6% |
| Cs–Cl | 3.805 | 1 | 0.0124 | 0.0363 | 0.0705 | 0.1051 | 0.1572 | 0.2095 | 6% |
| Cs–Cl | 3.805 | 1 | 0.0159 | 0.0527 | 0.1032 | 0.1542 | 0.2309 | 0.3077 | 13% |
| Cs–Cl | 3.806 | 1 | 0.0145 | 0.0459 | 0.0898 | 0.1341 | 0.2007 | 0.2674 | 8% |
| Cs–Cl | 3.806 | 1 | 0.0130 | 0.0383 | 0.0744 | 0.1110 | 0.1662 | 0.2214 | 6% |
| Cs–Cl | 3.807 | 1 | 0.0137 | 0.0416 | 0.0810 | 0.1209 | 0.1809 | 0.2410 | 6% |
| Cs–Cl | 3.807 | 1 | 0.0177 | 0.0609 | 0.1196 | 0.1788 | 0.2678 | 0.3568 | −1% |
| Cs–Cl | 3.808 | 1 | 0.0139 | 0.0431 | 0.0840 | 0.1254 | 0.1877 | 0.2501 | 5% |
| Cs–Cl | 3.809 | 1 | 0.0141 | 0.0443 | 0.0866 | 0.1293 | 0.1935 | 0.2578 | 7% |
| Cs–Cl | 3.809 | 1 | 0.0139 | 0.0430 | 0.0840 | 0.1254 | 0.1876 | 0.2500 | 3% |
| Cs–Cl | 3.810 | 1 | 0.0139 | 0.0433 | 0.0844 | 0.1261 | 0.1887 | 0.2514 | 11% |
| Cs–Cl | 3.811 | 1 | 0.0139 | 0.0433 | 0.0845 | 0.1261 | 0.1888 | 0.2515 | 5% |
| Cs–Cl | 3.812 | 1 | 0.0139 | 0.0428 | 0.0835 | 0.1247 | 0.1866 | 0.2487 | 4% |
| Cs–Cl | 3.812 | 1 | 0.0142 | 0.0449 | 0.0876 | 0.1308 | 0.1958 | 0.2609 | 5% |
| Cs–Cl | 3.813 | 1 | 0.0158 | 0.0518 | 0.1015 | 0.1516 | 0.2270 | 0.3025 | 17% |
| Cs–Cl | 3.814 | 1 | 0.0147 | 0.0472 | 0.0922 | 0.1377 | 0.2061 | 0.2747 | 4% |
| Cs–Cl | 3.814 | 1 | 0.0156 | 0.0511 | 0.1002 | 0.1497 | 0.2241 | 0.2986 | 11% |
| Cs–Cl | 3.814 | 1 | 0.0141 | 0.0442 | 0.0863 | 0.1289 | 0.1929 | 0.2571 | 8% |
| Cs–Cl | 3.815 | 1 | 0.0132 | 0.0401 | 0.0782 | 0.1166 | 0.1746 | 0.2326 | 17% |
| Cs–Cl | 3.816 | 1 | 0.0140 | 0.0436 | 0.0851 | 0.1270 | 0.1901 | 0.2533 | 3% |
| Cs–Cl | 3.819 | 1 | 0.0165 | 0.0557 | 0.1094 | 0.1635 | 0.2448 | 0.3262 | −4% |
| Cs–Cl | 3.820 | 1 | 0.0167 | 0.0570 | 0.1119 | 0.1673 | 0.2506 | 0.3339 | 6% |
| Cs–Cl | 3.821 | 1 | 0.0177 | 0.0613 | 0.1204 | 0.1800 | 0.2696 | 0.3593 | −5% |
| Cs–Cl | 3.822 | 1 | 0.0175 | 0.0607 | 0.1192 | 0.1783 | 0.2670 | 0.3558 | −5% |
| Cs–Cl | 3.825 | 1 | 0.0140 | 0.0439 | 0.0857 | 0.1279 | 0.1915 | 0.2551 | 12% |
| Cs–Cl | 3.828 | 1 | 0.0134 | 0.0413 | 0.0804 | 0.1200 | 0.1796 | 0.2393 | 14% |
| Cs–Cl | 3.835 | 1 | 0.0143 | 0.0457 | 0.0893 | 0.1333 | 0.1995 | 0.2659 | 9% |
| Cs–Cl | 3.878 | 1 | 0.0133 | 0.0406 | 0.0790 | 0.1179 | 0.1765 | 0.2352 | 18% |
| Cs–Cl | 3.879 | 1 | 0.0132 | 0.0401 | 0.0781 | 0.1165 | 0.1744 | 0.2324 | 18% |
| Cs–Cl | 3.883 | 1 | 0.0127 | 0.0378 | 0.0735 | 0.1097 | 0.1641 | 0.2187 | 19% |
| Cs–Cl | 3.898 | 1 | 0.0130 | 0.0394 | 0.0767 | 0.1145 | 0.1714 | 0.2283 | 17% |
| Cs–Cl | 3.921 | 1 | 0.0136 | 0.0422 | 0.0823 | 0.1228 | 0.1838 | 0.2449 | 11% |
| Cs–Cl | 3.931 | 1 | 0.0132 | 0.0404 | 0.0787 | 0.1174 | 0.1757 | 0.2341 | 11% |
| Cs–Cl | 3.939 | 1 | 0.0139 | 0.0433 | 0.0846 | 0.1263 | 0.1890 | 0.2518 | 9% |
| Cs–Cl | 3.952 | 1 | 0.0134 | 0.0410 | 0.0800 | 0.1194 | 0.1787 | 0.2380 | 9% |
| Cs–Cl | 4.268 | 1 | 0.0141 | 0.0463 | 0.0904 | 0.1350 | 0.2021 | 0.2693 | −17% |
| Cs–Cl | 4.270 | 1 | 0.0142 | 0.0469 | 0.0916 | 0.1369 | 0.2049 | 0.2730 | −17% |
| Cs–Cl | 4.270 | 1 | 0.0142 | 0.0469 | 0.0918 | 0.1371 | 0.2052 | 0.2734 | −17% |
| Cs–Cl | 4.273 | 1 | 0.0143 | 0.0472 | 0.0922 | 0.1377 | 0.2062 | 0.2747 | −17% |
| Cs–Cl | 4.275 | 1 | 0.0131 | 0.0412 | 0.0804 | 0.1200 | 0.1796 | 0.2392 | −15% |
| Cs–Cl | 4.277 | 1 | 0.0131 | 0.0413 | 0.0805 | 0.1202 | 0.1798 | 0.2396 | −15% |
| Cs–Cl | 4.277 | 1 | 0.0132 | 0.0420 | 0.0819 | 0.1223 | 0.1831 | 0.2439 | −16% |
| Cs–Cl | 4.277 | 1 | 0.0131 | 0.0416 | 0.0810 | 0.1209 | 0.1810 | 0.2412 | −16% |
| Cs–Cl | 4.324 | 1 | 0.0202 | 0.0761 | 0.1501 | 0.2246 | 0.3364 | 0.4484 | −33% |
| Cs–Cl | 4.334 | 1 | 0.0185 | 0.0675 | 0.1330 | 0.1989 | 0.2979 | 0.3971 | −27% |
| Cs–Cl | 4.350 | 1 | 0.0177 | 0.0641 | 0.1261 | 0.1885 | 0.2824 | 0.3763 | −24% |
| Cs–Cl | 4.361 | 1 | 0.0187 | 0.0690 | 0.1360 | 0.2033 | 0.3046 | 0.4059 | −27% |
| Cs–Cl | 4.362 | 1 | 0.0135 | 0.0431 | 0.0841 | 0.1256 | 0.1880 | 0.2505 | −11% |
| Cs–Cl | 4.365 | 1 | 0.0134 | 0.0429 | 0.0836 | 0.1248 | 0.1868 | 0.2489 | −11% |
| Cs–Cl | 4.375 | 1 | 0.0138 | 0.0446 | 0.0870 | 0.1299 | 0.1945 | 0.2591 | −14% |
| Cs–Cl | 4.379 | 1 | 0.0139 | 0.0454 | 0.0887 | 0.1324 | 0.1982 | 0.2641 | −14% |
| Cs–Cl | 4.523 | 1 | 0.0196 | 0.0735 | 0.1448 | 0.2166 | 0.3246 | 0.4326 | −27% |
| Cs–Cl | 4.530 | 1 | 0.0137 | 0.0443 | 0.0866 | 0.1292 | 0.1935 | 0.2578 | −17% |
| Cs–Cl | 4.531 | 1 | 0.0185 | 0.0681 | 0.1340 | 0.2005 | 0.3003 | 0.4002 | −24% |
| Cs–Cl | 4.532 | 1 | 0.0135 | 0.0436 | 0.0850 | 0.1269 | 0.1900 | 0.2531 | −16% |
| Cs–Cl | 4.538 | 1 | 0.0134 | 0.0431 | 0.0842 | 0.1257 | 0.1881 | 0.2507 | −16% |
| Cs–Cl | 4.542 | 1 | 0.0135 | 0.0436 | 0.0851 | 0.1270 | 0.1901 | 0.2533 | −16% |
| Cs–Cl | 4.546 | 1 | 0.0186 | 0.0688 | 0.1355 | 0.2027 | 0.3036 | 0.4046 | −23% |
| Cs–Cl | 4.557 | 1 | 0.0128 | 0.0398 | 0.0774 | 0.1155 | 0.1729 | 0.2303 | −17% |
| Cs–Cl | 4.557 | 1 | 0.0195 | 0.0732 | 0.1442 | 0.2157 | 0.3232 | 0.4307 | −25% |
| Cs–Cl | 4.557 | 1 | 0.0128 | 0.0398 | 0.0776 | 0.1158 | 0.1733 | 0.2308 | −17% |
| Cs–Cl | 4.559 | 1 | 0.0128 | 0.0399 | 0.0777 | 0.1159 | 0.1735 | 0.2312 | −17% |
| Cs–Cl | 4.562 | 1 | 0.0128 | 0.0396 | 0.0771 | 0.1151 | 0.1722 | 0.2294 | −17% |
| Cs–Cl | 4.615 | 1 | 0.0112 | 0.0326 | 0.0631 | 0.0940 | 0.1406 | 0.1872 | 1% |
| Cs–Cl | 4.615 | 1 | 0.0112 | 0.0326 | 0.0632 | 0.0942 | 0.1409 | 0.1877 | 1% |
| Cs–Cl | 4.615 | 1 | 0.0112 | 0.0325 | 0.0630 | 0.0939 | 0.1405 | 0.1871 | 1% |
| Cs–Cl | 4.617 | 1 | 0.0112 | 0.0326 | 0.0631 | 0.0941 | 0.1407 | 0.1874 | 0% |
| Eu–Cl | 2.807 | 1 | 0.0029 | 0.0035 | 0.0052 | 0.0073 | 0.0106 | 0.0140 | 80% |
| Eu–Cl | 2.807 | 1 | 0.0029 | 0.0035 | 0.0053 | 0.0073 | 0.0106 | 0.0140 | 80% |
| Eu–Cl | 2.807 | 1 | 0.0029 | 0.0035 | 0.0052 | 0.0073 | 0.0106 | 0.0140 | 80% |
| Eu–Cl | 2.807 | 1 | 0.0029 | 0.0035 | 0.0053 | 0.0073 | 0.0106 | 0.0140 | 80% |
| Eu–Cl | 2.822 | 1 | 0.0031 | 0.0039 | 0.0060 | 0.0084 | 0.0122 | 0.0161 | 72% |
| Eu–Cl | 2.822 | 1 | 0.0030 | 0.0037 | 0.0056 | 0.0078 | 0.0114 | 0.0150 | 80% |
| Eu–Cl | 2.822 | 1 | 0.0030 | 0.0037 | 0.0056 | 0.0078 | 0.0113 | 0.0149 | 80% |
| Eu–Cl | 2.823 | 1 | 0.0030 | 0.0037 | 0.0056 | 0.0078 | 0.0114 | 0.0150 | 80% |
| Eu–Cl | 2.823 | 1 | 0.0030 | 0.0037 | 0.0056 | 0.0079 | 0.0114 | 0.0150 | 80% |
| Eu–Cl | 2.835 | 1 | 0.0031 | 0.0039 | 0.0060 | 0.0084 | 0.0123 | 0.0162 | 71% |
| Eu–Cl | 2.861 | 1 | 0.0036 | 0.0058 | 0.0098 | 0.0141 | 0.0208 | 0.0275 | 65% |
| Eu–Cl | 2.870 | 1 | 0.0032 | 0.0041 | 0.0064 | 0.0091 | 0.0133 | 0.0175 | 70% |
| Hg–Cl | 2.369 | 1 | 0.0021 | 0.0026 | 0.0036 | 0.0050 | 0.0071 | 0.0093 | 87% |
| Hg–Cl | 2.369 | 1 | 0.0021 | 0.0026 | 0.0036 | 0.0050 | 0.0071 | 0.0093 | 87% |
| Hg–Cl | 2.386 | 1 | 0.0024 | 0.0037 | 0.0058 | 0.0083 | 0.0120 | 0.0159 | 79% |
| Hg–Cl | 2.386 | 1 | 0.0024 | 0.0037 | 0.0058 | 0.0083 | 0.0120 | 0.0159 | 80% |
| Hg–Cl | 2.514 | 1 | 0.0045 | 0.0108 | 0.0200 | 0.0294 | 0.0438 | 0.0582 | 52% |
| Hg–Cl | 2.544 | 1 | 0.0040 | 0.0093 | 0.0169 | 0.0249 | 0.0370 | 0.0491 | 36% |
| Hg–Cl | 2.569 | 1 | 0.0057 | 0.0156 | 0.0295 | 0.0437 | 0.0651 | 0.0867 | 40% |
| Hg–Cl | 2.577 | 1 | 0.0040 | 0.0088 | 0.0159 | 0.0234 | 0.0347 | 0.0461 | 40% |
| Hg–Cl | 2.669 | 1 | 0.0055 | 0.0136 | 0.0253 | 0.0375 | 0.0558 | 0.0743 | 39% |
| Hg–Cl | 2.670 | 1 | 0.0056 | 0.0138 | 0.0258 | 0.0381 | 0.0568 | 0.0756 | 38% |
| Hg–Cl | 2.680 | 1 | 0.0054 | 0.0126 | 0.0234 | 0.0345 | 0.0514 | 0.0683 | 41% |
| Hg–Cl | 2.680 | 1 | 0.0054 | 0.0127 | 0.0236 | 0.0348 | 0.0518 | 0.0690 | 40% |
| Hg–Cl | 2.698 | 1 | 0.0055 | 0.0132 | 0.0247 | 0.0365 | 0.0545 | 0.0724 | 38% |
| Hg–Cl | 2.699 | 1 | 0.0056 | 0.0134 | 0.0250 | 0.0370 | 0.0552 | 0.0734 | 37% |
| Hg–Cl | 2.708 | 1 | 0.0058 | 0.0146 | 0.0274 | 0.0405 | 0.0604 | 0.0804 | 36% |
| Hg–Cl | 2.708 | 1 | 0.0058 | 0.0144 | 0.0271 | 0.0401 | 0.0598 | 0.0796 | 36% |
| Hg–Cl | 2.722 | 1 | 0.0036 | 0.0058 | 0.0099 | 0.0144 | 0.0212 | 0.0281 | 58% |
| Hg–Cl | 2.730 | 1 | 0.0038 | 0.0067 | 0.0118 | 0.0171 | 0.0253 | 0.0336 | 53% |
| Hg–Cl | 2.750 | 1 | 0.0080 | 0.0248 | 0.0478 | 0.0712 | 0.1064 | 0.1417 | 8% |
| Hg–Cl | 2.840 | 1 | 0.0078 | 0.0240 | 0.0463 | 0.0690 | 0.1031 | 0.1372 | 0% |
| Hg–Cl | 2.995 | 1 | 0.0054 | 0.0142 | 0.0267 | 0.0395 | 0.0589 | 0.0783 | 27% |
| Hg–Cl | 2.996 | 1 | 0.0054 | 0.0142 | 0.0267 | 0.0396 | 0.0590 | 0.0785 | 27% |
| Hg–Cl | 3.010 | 1 | 0.0047 | 0.0112 | 0.0207 | 0.0306 | 0.0455 | 0.0605 | 39% |
| Hg–Cl | 3.011 | 1 | 0.0047 | 0.0112 | 0.0207 | 0.0306 | 0.0455 | 0.0605 | 39% |
| Pb–Cl | 2.805 | 1 | 0.0036 | 0.0049 | 0.0080 | 0.0115 | 0.0169 | 0.0224 | 75% |
| Pb–Cl | 2.805 | 1 | 0.0035 | 0.0049 | 0.0080 | 0.0115 | 0.0169 | 0.0223 | 76% |
| Pb–Cl | 2.806 | 1 | 0.0036 | 0.0049 | 0.0081 | 0.0116 | 0.0170 | 0.0225 | 76% |
| Pb–Cl | 2.806 | 1 | 0.0036 | 0.0049 | 0.0081 | 0.0116 | 0.0170 | 0.0225 | 75% |
| Pb–Cl | 2.806 | 1 | 0.0036 | 0.0049 | 0.0081 | 0.0116 | 0.0170 | 0.0225 | 75% |
| Pb–Cl | 2.806 | 1 | 0.0036 | 0.0049 | 0.0081 | 0.0116 | 0.0170 | 0.0225 | 76% |
| Pb–Cl | 2.806 | 1 | 0.0036 | 0.0049 | 0.0080 | 0.0115 | 0.0169 | 0.0224 | 75% |
| Pb–Cl | 2.806 | 1 | 0.0036 | 0.0049 | 0.0080 | 0.0115 | 0.0169 | 0.0224 | 75% |
| Pb–Cl | 2.856 | 1 | 0.0034 | 0.0052 | 0.0086 | 0.0124 | 0.0182 | 0.0241 | 58% |
| Pb–Cl | 2.878 | 1 | 0.0035 | 0.0055 | 0.0093 | 0.0135 | 0.0199 | 0.0263 | 56% |
| Pb–Cl | 2.885 | 1 | 0.0036 | 0.0055 | 0.0093 | 0.0135 | 0.0199 | 0.0263 | 56% |
| Pb–Cl | 2.905 | 1 | 0.0037 | 0.0057 | 0.0097 | 0.0140 | 0.0206 | 0.0274 | 53% |

Where a shell is narrow, a measurement sees its thermal σ² and the static variance of its lengths added together. By kind, and split at any gap of over 0.2 Å, these are:

| Pair | Contacts in the primitive cell | Mean length (Å) | Static variance (Å²) | Thermal σ² at 20 K (Å²) | At 300 K | Range of lengths (Å) | Range of σ² at 300 K |
| --- | --- | --- | --- | --- | --- | --- | --- |
| Ca–Cl | 12 | 2.705 | 0.0005 | 0.0038 | 0.0084 | 2.681 to 2.744 | 0.0074 to 0.0099 |
| Sr–Cl | 12 | 2.827 | 0.0004 | 0.0032 | 0.0082 | 2.813 to 2.872 | 0.0074 to 0.0145 |
| Cs–Cl from 3.46 Å | 112 | 3.696 | 0.0223 | 0.0114 | 0.0939 | 3.458 to 3.952 | 0.0352 to 0.1800 |
| Cs–Cl from 4.27 Å | 32 | 4.439 | 0.0168 | 0.0146 | 0.1419 | 4.268 to 4.617 | 0.0939 to 0.2246 |
| Eu–Cl | 12 | 2.825 | 0.0004 | 0.0030 | 0.0084 | 2.807 to 2.870 | 0.0073 to 0.0141 |
| Hg–Cl | 24 | 2.678 | 0.0371 | 0.0048 | 0.0316 | 2.369 to 3.011 | 0.0050 to 0.0712 |
| Pb–Cl | 12 | 2.831 | 0.0014 | 0.0036 | 0.0121 | 2.805 to 2.905 | 0.0115 to 0.0140 |

#### Pair distribution

Every pair within 13.5 Å adds a Gaussian of variance σ² at its distance. With ρᵢⱼ(r) the pairs of two elements per Å and per atom, each counted from both of its atoms, ρ the atoms per Å³ and w an element's weight, G(r) = Σ wᵢ·wⱼ·ρᵢⱼ(r)/(⟨w⟩²·r) − 4πr·ρ. Here ρ = 1/32.063. For X-rays w is taken as the atomic number, and for neutrons it is the natural element's scattering length in pymatgen's table. At 300 K, in 1/Å²:

| r (Å) | X-rays | neutrons |
| --- | --- | --- |
| 1.20 | −0.47 | −0.47 |
| 1.30 | −0.51 | −0.51 |
| 1.40 | −0.55 | −0.55 |
| 1.50 | −0.59 | −0.59 |
| 1.60 | −0.63 | −0.63 |
| 1.70 | −0.67 | −0.67 |
| 1.80 | −0.71 | −0.71 |
| 1.90 | −0.74 | −0.74 |
| 2.00 | −0.78 | −0.78 |
| 2.10 | −0.81 | −0.81 |
| 2.20 | −0.79 | −0.77 |
| 2.30 | −0.57 | −0.46 |
| 2.40 | −0.40 | −0.21 |
| 2.50 | −0.49 | −0.32 |
| 2.60 | −0.28 | 0.00 |
| 2.70 | 0.40 | 0.82 |
| 2.80 | 1.01 | 1.41 |
| 2.90 | 0.38 | 0.61 |
| 3.00 | −0.52 | −0.43 |
| 3.10 | −0.81 | −0.78 |
| 3.20 | −0.76 | −0.76 |
| 3.30 | −0.56 | −0.52 |
| 3.40 | −0.29 | −0.11 |
| 3.50 | −0.08 | 0.41 |
| 3.60 | 0.02 | 0.94 |
| 3.70 | −0.01 | 1.37 |
| 3.80 | −0.11 | 1.59 |
| 3.90 | −0.25 | 1.50 |
| 4.00 | −0.40 | 1.13 |
| 4.10 | −0.47 | 0.59 |
| 4.20 | −0.37 | 0.02 |
| 4.30 | −0.05 | −0.41 |
| 4.40 | 0.48 | −0.65 |
| 4.50 | 1.06 | −0.74 |
| 4.60 | 1.50 | −0.77 |
| 4.70 | 1.61 | −0.80 |
| 4.80 | 1.34 | −0.90 |
| 4.90 | 0.78 | −1.03 |
| 5.00 | 0.19 | −1.12 |
| 5.10 | −0.10 | −1.08 |
| 5.20 | 0.17 | −0.83 |
| 5.30 | 0.77 | −0.44 |
| 5.40 | 1.01 | −0.18 |
| 5.50 | 0.60 | −0.09 |
| 5.60 | 0.07 | 0.03 |
| 5.70 | −0.22 | 0.17 |
| 5.80 | −0.30 | 0.34 |
| 5.90 | −0.22 | 0.64 |
| 6.00 | −0.06 | 0.99 |
| 6.10 | 0.05 | 1.21 |
| 6.20 | 0.07 | 1.24 |
| 6.30 | −0.02 | 1.10 |
| 6.40 | −0.19 | 0.85 |
| 6.50 | −0.39 | 0.54 |
| 6.60 | −0.61 | 0.23 |
| 6.70 | −0.81 | −0.06 |
| 6.80 | −1.00 | −0.30 |
| 6.90 | −1.16 | −0.50 |
| 7.00 | −1.30 | −0.66 |
| 7.10 | −1.38 | −0.76 |
| 7.20 | −1.32 | −0.75 |
| 7.30 | −1.01 | −0.57 |
| 7.40 | −0.38 | −0.21 |
| 7.50 | 0.44 | 0.25 |
| 7.60 | 1.13 | 0.65 |
| 7.70 | 1.34 | 0.85 |
| 7.80 | 1.07 | 0.83 |
| 7.90 | 0.57 | 0.68 |
| 8.00 | 0.09 | 0.51 |

#### Kinetic energies and isotopes

An atom's kinetic energy K is half of its share of every mode's energy, and its mean force constant is its mass times its mean square angular frequency. K exceeds the classical 3kT/2 by an amount that, when hot, goes as the force constant over the mass, so among one element's sites the stiffest draws the heavy isotopes most. Modes too soft to count elsewhere are given their classical energy here. For a nominal isotope one unit heavier than the element's mean mass m, whether or not it has one, ln β = (K/kT − 3/2)/(m + 1), to first order in the mass. For the first site below at 300 K that is (40.903/25.852 − 1.5)/(35.45 + 1) = 2.25×10⁻³. Between two phases at equilibrium the difference of their 1000 ln β is the vibrational part of the fractionation, per thousand. In the heaviest elements the nucleus's size matters more.

| Element | Atoms | Nearest neighbour (Å) | K at 20 K (meV) | K at 300 K | K at 600 K | Force constant (N/m) | 1000 ln β at 300 K | At 600 K |
| --- | --- | --- | --- | --- | --- | --- | --- | --- |
| Cl | 1 | 2.369 | 12.758 | 40.903 | 78.642 | 62 | 2.25 | 0.58 |
| Cl | 1 | 2.806 | 11.538 | 40.177 | 78.263 | 40 | 1.48 | 0.37 |
| Cl | 1 | 2.682 | 12.761 | 40.585 | 78.473 | 52 | 1.92 | 0.49 |
| Cl | 1 | 2.670 | 11.388 | 40.153 | 78.251 | 39 | 1.46 | 0.37 |
| Cl | 1 | 2.569 | 10.446 | 40.152 | 78.253 | 39 | 1.46 | 0.37 |
| Cl | 1 | 2.852 | 10.470 | 40.052 | 78.200 | 36 | 1.35 | 0.34 |
| Cl | 1 | 2.807 | 12.726 | 40.519 | 78.438 | 50 | 1.85 | 0.47 |
| Cl | 1 | 2.386 | 12.412 | 40.784 | 78.580 | 58 | 2.13 | 0.54 |
| Cl | 1 | 2.698 | 12.494 | 40.477 | 78.417 | 49 | 1.80 | 0.46 |
| Cl | 1 | 2.681 | 12.767 | 40.588 | 78.474 | 52 | 1.92 | 0.49 |
| Cl | 1 | 2.839 | 11.118 | 40.261 | 78.308 | 42 | 1.57 | 0.40 |
| Cl | 1 | 2.722 | 10.553 | 40.138 | 78.245 | 39 | 1.44 | 0.37 |
| Cl | 1 | 2.805 | 11.565 | 40.182 | 78.266 | 40 | 1.49 | 0.38 |
| Cl | 1 | 2.807 | 12.717 | 40.517 | 78.436 | 50 | 1.84 | 0.47 |
| Cl | 1 | 2.680 | 11.389 | 40.152 | 78.250 | 39 | 1.46 | 0.37 |
| Cl | 1 | 2.698 | 12.530 | 40.483 | 78.420 | 49 | 1.81 | 0.46 |
| Cl | 1 | 2.835 | 10.311 | 40.009 | 78.178 | 35 | 1.31 | 0.33 |
| Cl | 1 | 2.544 | 11.310 | 40.348 | 78.353 | 45 | 1.67 | 0.42 |
| Cl | 1 | 2.369 | 12.755 | 40.903 | 78.642 | 62 | 2.25 | 0.58 |
| Cl | 1 | 2.806 | 11.551 | 40.179 | 78.264 | 40 | 1.49 | 0.38 |
| Cl | 1 | 2.682 | 12.762 | 40.585 | 78.473 | 52 | 1.92 | 0.49 |
| Cl | 1 | 2.669 | 11.398 | 40.156 | 78.253 | 39 | 1.46 | 0.37 |
| Cl | 1 | 2.514 | 10.852 | 40.256 | 78.307 | 42 | 1.57 | 0.40 |
| Cl | 1 | 2.744 | 10.406 | 40.002 | 78.175 | 35 | 1.30 | 0.33 |
| Cl | 1 | 2.807 | 12.722 | 40.518 | 78.437 | 50 | 1.85 | 0.47 |
| Cl | 1 | 2.386 | 12.416 | 40.784 | 78.580 | 58 | 2.13 | 0.54 |
| Cl | 1 | 2.698 | 12.520 | 40.480 | 78.418 | 49 | 1.81 | 0.46 |
| Cl | 1 | 2.681 | 12.765 | 40.588 | 78.474 | 52 | 1.92 | 0.49 |
| Cl | 1 | 2.743 | 11.053 | 40.168 | 78.259 | 40 | 1.48 | 0.37 |
| Cl | 1 | 2.724 | 10.694 | 40.135 | 78.243 | 39 | 1.44 | 0.36 |
| Cl | 1 | 2.806 | 11.534 | 40.177 | 78.263 | 40 | 1.48 | 0.37 |
| Cl | 1 | 2.807 | 12.718 | 40.517 | 78.437 | 50 | 1.85 | 0.47 |
| Cl | 1 | 2.680 | 11.384 | 40.150 | 78.250 | 39 | 1.46 | 0.37 |
| Cl | 1 | 2.698 | 12.478 | 40.476 | 78.416 | 49 | 1.80 | 0.46 |
| Cl | 1 | 2.730 | 10.343 | 40.000 | 78.174 | 35 | 1.30 | 0.33 |
| Cl | 1 | 2.577 | 11.000 | 40.248 | 78.302 | 42 | 1.56 | 0.40 |
| Ca | 1 | 2.681 | 18.765 | 42.113 | 79.252 | 108 | 3.14 | 0.80 |
| Ca | 1 | 2.698 | 18.546 | 42.004 | 79.196 | 105 | 3.04 | 0.77 |
| Sr | 1 | 2.813 | 12.318 | 40.348 | 78.349 | 111 | 0.69 | 0.17 |
| Sr | 1 | 2.813 | 12.174 | 40.307 | 78.328 | 108 | 0.67 | 0.17 |
| Cs | 1 | 3.625 | 4.393 | 38.927 | 77.631 | 16 | 0.04 | 0.01 |
| Cs | 1 | 3.460 | 4.779 | 38.983 | 77.659 | 22 | 0.06 | 0.01 |
| Cs | 1 | 3.465 | 4.844 | 38.987 | 77.661 | 22 | 0.06 | 0.02 |
| Cs | 1 | 3.519 | 4.365 | 38.929 | 77.632 | 16 | 0.04 | 0.01 |
| Cs | 1 | 3.465 | 4.700 | 38.976 | 77.655 | 21 | 0.06 | 0.01 |
| Cs | 1 | 3.540 | 4.841 | 38.977 | 77.655 | 21 | 0.06 | 0.01 |
| Cs | 1 | 3.624 | 4.392 | 38.927 | 77.631 | 16 | 0.04 | 0.01 |
| Cs | 1 | 3.458 | 4.783 | 38.983 | 77.659 | 22 | 0.06 | 0.01 |
| Cs | 1 | 3.465 | 4.842 | 38.987 | 77.661 | 22 | 0.06 | 0.02 |
| Cs | 1 | 3.521 | 4.367 | 38.930 | 77.632 | 16 | 0.04 | 0.01 |
| Cs | 1 | 3.466 | 4.693 | 38.976 | 77.655 | 21 | 0.06 | 0.01 |
| Cs | 1 | 3.539 | 4.841 | 38.977 | 77.655 | 21 | 0.06 | 0.01 |
| Eu | 1 | 2.807 | 8.881 | 39.644 | 77.993 | 106 | 0.22 | 0.06 |
| Eu | 1 | 2.822 | 8.951 | 39.647 | 77.994 | 106 | 0.22 | 0.06 |
| Hg | 1 | 2.514 | 7.017 | 39.323 | 77.831 | 88 | 0.10 | 0.03 |
| Hg | 1 | 2.569 | 7.070 | 39.303 | 77.820 | 84 | 0.10 | 0.03 |
| Hg | 1 | 2.386 | 7.133 | 39.525 | 77.937 | 122 | 0.14 | 0.04 |
| Hg | 1 | 2.369 | 7.071 | 39.552 | 77.951 | 127 | 0.15 | 0.04 |
| Pb | 1 | 2.805 | 6.951 | 39.278 | 77.807 | 83 | 0.09 | 0.02 |
| Pb | 1 | 2.805 | 6.956 | 39.280 | 77.808 | 83 | 0.09 | 0.02 |

### Limits

As a test, six supercells were drawn from the harmonic phonons' own distribution of displacements, with zero-point motion. This is the rms force that the harmonic constants miss in them, as a share of the whole, at the first of 100, 300 and 600 K where it passes 40%. The test's supercell is smaller than the phonons', and has harmonic constants of its own. A large share need not shift an element's mean frequency much.

| T (K) | All atoms of ordering F1-1 | Cl | Ca | Sr | Cs | Eu | Hg | Pb |
| --- | --- | --- | --- | --- | --- | --- | --- | --- |
| 100 | 39% | 38% | 17% | 23% | 40% | 20% | 58% | 43% |
| 300 | 64% | 64% | 30% | 33% | 68% | 29% | 76% | 69% |

| T (K) | All atoms of ordering F1-441 | Cl | Ca | Sr | Cs | Eu | Hg | Pb |
| --- | --- | --- | --- | --- | --- | --- | --- | --- |
| 100 | 37% | 36% | 20% | 20% | 46% | 21% | 50% | 25% |
| 300 | 66% | 65% | 30% | 35% | 77% | 31% | 76% | 37% |

The motion is harmonic, so the peaks are symmetric. These values have no error bar of their own. With the force constants interpolated between the supercell's own wave vectors, ordering F1-1 has imaginary modes down to 0.51i THz, which are left out of any sum that meets them. At q = (1/2, 1/2, 0) in the conventional cell's reciprocal axes, interpolation gives 0.51i THz, and a supercell that holds that wave vector gives 0.45i THz. So the structure may distort when cold, and values that hang on the lowest modes are unsure. The potential has no spins, so magnetic order, its heat capacity and its coupling to the lattice are left out. In ordering F1-1 64% of the rms force at 300 K isn't harmonic, so its values at that temperature and above are rough. For Hg in ordering F1-1 58% of the rms force isn't harmonic at 100 K, so that element's motion is rough from there. In ordering F1-441 66% of the rms force at 300 K isn't harmonic, so its values at that temperature and above are rough. For Hg in ordering F1-441 50% of the rms force isn't harmonic at 100 K, so that element's motion is rough from there. No separate long-range electric term is added to the phonons, so the splitting of longitudinal from transverse optical modes is missing at Γ and rough near it. Neutrons are strongly absorbed by natural Eu and Hg, and that absorption is left out.

## Ion migration in Cs6SrCaEuHg2PbCl18, polymorph F1

Barriers to a vacancy's hops by the climbing-image nudged elastic band, and its diffusion by molecular dynamics, in a learned interatomic potential that is given the cell's charge. It asks whether any ion moves easily enough to conduct. Only single vacancies are followed. Interstitials, the cost of making a vacancy, its trapping by dopants, grain boundaries and electronic conduction are left out, and the nuclei are classical. In the r²SCAN+rVV10 relaxation orderings F1-1 and F1-441 had no gap, though another spin order or a hybrid functional may open one. In a true metal the charges are only nominal, and a real vacancy would be screened. Runs with vacancies were made only for Cl, which needn't be the most mobile ion. No barrier was checked in DFT.

Polymorph F1 has several orderings. Those run were F1-1 (63%) and F1-441 (34%), with the shares that they stand for at 300 K, by which the averages are weighted. No run is long enough for the orderings to come to equilibrium, so each keeps the one that it began with unless atoms are seen to move.

### Ordering F1-1

#### The cell

The hops below are between the numbered atoms of the cell as the potential relaxed it.

Relaxed again in the learned potential, the cell has 60 atoms, with a = 7.603, b = 7.603 and c = 32.756 Å, α = 90.0°, β = 90.0° and γ = 90.0°. Its volume is 31.556 Å³ per atom, 1.1% less than in r²SCAN+rVV10. This is the smallest cell with its shortest edges, and all directions below refer to it.

(This table is printed above, under “Molecular dynamics of Cs6SrCaEuHg2PbCl18, polymorph F1”.)

#### Hops of a Cl vacancy

Taking out one Cl ion leaves a cell of charge +1, by the nominal charges, and that was given to the potential. The box was 2×2×1 cells, with 240 sites and a width of 15.2 Å. All energies are differences at one charge. In P4bm the cell's 36 Cl sites are of 12 kinds, with 63 distinct hops of up to 6.5 Å. The shortest, and any others needed to join the sites, were calculated, 21 in all. A longer hop, or a way through another element's sites, can be easier, so the barriers below are upper bounds in that respect.

For each hop both ends were relaxed, and a band of seven images between them was relaxed with its highest image climbing to the saddle, until no nudged force was over 0.03 eV/Å. Each band follows, with the moving ion's fractional coordinates. Energies are measured from the lowest point of all the bands, which is the vacancy's lowest form and can lie between two sites. A band can settle on a ridge or fail to converge, so those that failed, and those within 0.25 eV of the highest crossing, were tried twice more from other starts. The lowest is kept.

Hop 1 takes the ion from the site of atom 25 in cell [−1 0 0] to that of atom 7. At the highest image its neighbours are Sr at 3.16, Sr at 3.23, Cs at 3.37, Cs at 3.43, Cl at 3.60, Sr at 4.03 Å. The tries that converged had saddles at 0.908 and 0.927 eV.

| Path (Å) | x | y | z | Energy (eV) |
| --- | --- | --- | --- | --- |
| 0.00 | -0.132 | 0.631 | 0.334 | 0.561 |
| 1.47 | -0.133 | 0.631 | 0.336 | 0.737 |
| 2.97 | -0.132 | 0.631 | 0.335 | 0.582 |
| 4.50 | -0.138 | 0.637 | 0.335 | 0.657 |
| 6.03 | -0.096 | 0.601 | 0.334 | 0.599 |
| 7.55 | 0.043 | 0.536 | 0.334 | 0.908 |
| 8.33 | 0.070 | 0.456 | 0.334 | 0.785 |
| 9.09 | 0.104 | 0.400 | 0.334 | 0.590 |
| 9.87 | 0.130 | 0.369 | 0.334 | 0.550 |

Hop 2 takes the ion from the site of atom 5 in cell [0 0 0] to that of atom 4. At the highest image its neighbours are Hg at 2.38, Cs at 3.41, Cs at 3.43, Cl at 3.59, Cl at 3.69, Cl at 3.70 Å. The tries that converged had saddles at 0.134, 0.107 and 0.132 eV.

| Path (Å) | x | y | z | Energy (eV) |
| --- | --- | --- | --- | --- |
| 0.00 | 0.434 | 0.438 | 0.571 | 0.093 |
| 0.56 | 0.424 | 0.428 | 0.570 | 0.065 |
| 1.11 | 0.400 | 0.405 | 0.568 | 0.065 |
| 1.65 | 0.368 | 0.375 | 0.563 | 0.091 |
| 2.18 | 0.335 | 0.343 | 0.554 | 0.107 |
| 2.72 | 0.306 | 0.315 | 0.541 | 0.067 |
| 3.27 | 0.287 | 0.295 | 0.529 | 0.021 |
| 3.84 | 0.281 | 0.288 | 0.521 | 0.014 |
| 4.40 | 0.282 | 0.287 | 0.519 | 0.051 |

Hop 3 takes the ion from the site of atom 12 in cell [0 0 0] to that of atom 9. At the highest image its neighbours are Hg at 2.40, Pb at 3.19, Cs at 3.59, Cs at 3.61, Cl at 3.66, Cl at 3.67 Å. The tries that converged had saddles at 0.292, 0.342 and 0.274 eV.

| Path (Å) | x | y | z | Energy (eV) |
| --- | --- | --- | --- | --- |
| 0.00 | 0.438 | 0.566 | 0.765 | 0.274 |
| 1.85 | 0.396 | 0.586 | 0.768 | 0.182 |
| 3.71 | 0.300 | 0.692 | 0.800 | 0.166 |
| 5.56 | 0.288 | 0.719 | 0.818 | 0.138 |
| 7.40 | 0.269 | 0.719 | 0.824 | 0.000 |
| 9.25 | 0.271 | 0.724 | 0.823 | 0.159 |
| 11.10 | 0.243 | 0.765 | 0.830 | 0.171 |
| 12.96 | 0.255 | 0.762 | 0.827 | 0.087 |
| 14.82 | 0.235 | 0.771 | 0.827 | 0.190 |

Hop 4 takes the ion from the site of atom 17 in cell [0 0 0] to that of atom 9. At the highest image its neighbours are Hg at 2.39, Cs at 3.40, Cs at 3.41, Cl at 3.54, Hg at 3.62, Cl at 3.72 Å. The tries that converged had saddles at 0.601 and 0.600 eV.

| Path (Å) | x | y | z | Energy (eV) |
| --- | --- | --- | --- | --- |
| 0.00 | 0.439 | 0.555 | 0.907 | 0.280 |
| 0.54 | 0.428 | 0.562 | 0.907 | 0.267 |
| 1.07 | 0.408 | 0.582 | 0.905 | 0.294 |
| 1.60 | 0.377 | 0.613 | 0.898 | 0.398 |
| 2.12 | 0.345 | 0.644 | 0.889 | 0.548 |
| 2.63 | 0.316 | 0.674 | 0.877 | 0.600 |
| 3.22 | 0.293 | 0.698 | 0.864 | 0.578 |
| 3.82 | 0.286 | 0.707 | 0.856 | 0.568 |
| 4.42 | 0.283 | 0.714 | 0.850 | 0.591 |

Hop 5 takes the ion from the site of atom 18 in cell [0 0 0] to that of atom 4. At the highest image its neighbours are Hg at 2.56, Hg at 2.88, Cs at 3.52, Cs at 3.55, Cl at 3.58, Cl at 3.59 Å.

| Path (Å) | x | y | z | Energy (eV) |
| --- | --- | --- | --- | --- |
| 0.00 | 0.064 | 0.055 | 0.429 | 0.092 |
| 0.89 | 0.110 | 0.094 | 0.434 | 0.142 |
| 1.78 | 0.165 | 0.149 | 0.450 | 0.360 |
| 2.66 | 0.208 | 0.193 | 0.470 | 0.374 |
| 3.54 | 0.218 | 0.209 | 0.483 | 0.390 |
| 4.39 | 0.235 | 0.229 | 0.488 | 0.475 |
| 5.22 | 0.253 | 0.246 | 0.491 | 0.347 |
| 6.01 | 0.263 | 0.255 | 0.499 | 0.328 |
| 6.78 | 0.271 | 0.265 | 0.500 | 0.356 |

Hop 6 takes the ion from the site of atom 20 in cell [0 1 0] to that of atom 2. At the highest image its neighbours are Eu at 3.05, Eu at 3.18, Cs at 3.38, Cs at 3.43, Cl at 3.54, Eu at 4.09 Å. The tries that converged had saddles at 1.074 and 1.070 eV.

| Path (Å) | x | y | z | Energy (eV) |
| --- | --- | --- | --- | --- |
| 0.00 | 0.638 | 1.138 | 1.002 | 0.706 |
| 1.35 | 0.590 | 1.075 | 1.002 | 0.841 |
| 2.70 | 0.542 | 0.941 | 1.002 | 1.070 |
| 4.04 | 0.410 | 0.898 | 1.002 | 0.771 |
| 5.37 | 0.359 | 0.860 | 1.001 | 0.753 |
| 6.65 | 0.363 | 0.863 | 1.000 | 0.805 |
| 7.89 | 0.365 | 0.865 | 1.002 | 0.721 |
| 9.14 | 0.365 | 0.864 | 1.001 | 0.859 |
| 10.39 | 0.363 | 0.862 | 1.002 | 0.703 |

Hop 7 takes the ion from the site of atom 19 in cell [0 1 0] to that of atom 1. At the highest image its neighbours are Pb at 2.94, Pb at 2.95, Cs at 3.42, Cs at 3.42, Cl at 3.87, Cl at 3.87 Å. The tries that converged had saddles at 0.176, 0.185 and 0.186 eV.

| Path (Å) | x | y | z | Energy (eV) |
| --- | --- | --- | --- | --- |
| 0.00 | 0.390 | 1.110 | 0.668 | 0.176 |
| 0.92 | 0.393 | 1.108 | 0.667 | 0.071 |
| 1.85 | 0.423 | 1.078 | 0.667 | 0.046 |
| 2.79 | 0.492 | 0.999 | 0.667 | 0.104 |
| 3.73 | 0.579 | 0.924 | 0.666 | 0.068 |
| 4.69 | 0.618 | 0.885 | 0.667 | 0.088 |
| 5.66 | 0.596 | 0.903 | 0.668 | 0.070 |
| 6.65 | 0.606 | 0.893 | 0.668 | 0.068 |
| 7.63 | 0.611 | 0.889 | 0.668 | 0.176 |

Hop 8 takes the ion from the site of atom 15 in cell [−1 0 0] to that of atom 4. At the highest image its neighbours are Hg at 2.40, Cs at 3.32, Cs at 3.33, Cl at 3.69, Cl at 3.70, Cl at 3.91 Å. The tries that converged had saddles at 0.431 and 0.320 eV.

| Path (Å) | x | y | z | Energy (eV) |
| --- | --- | --- | --- | --- |
| 0.00 | -0.253 | 0.271 | 0.501 | 0.093 |
| 1.12 | -0.223 | 0.271 | 0.501 | 0.121 |
| 2.26 | -0.190 | 0.257 | 0.504 | 0.168 |
| 3.42 | -0.126 | 0.291 | 0.503 | 0.188 |
| 4.58 | -0.002 | 0.317 | 0.503 | 0.320 |
| 5.74 | 0.126 | 0.293 | 0.503 | 0.191 |
| 6.91 | 0.196 | 0.263 | 0.503 | 0.161 |
| 8.10 | 0.230 | 0.270 | 0.501 | 0.078 |
| 9.29 | 0.256 | 0.273 | 0.503 | 0.094 |

Hop 9 takes the ion from the site of atom 16 in cell [−1 0 0] to that of atom 9. At the highest image its neighbours are Hg at 2.41, Cs at 3.32, Cs at 3.35, Cl at 3.66, Cl at 3.67, Cl at 3.99 Å. The tries that converged had saddles at 0.591 and 0.595 eV.

| Path (Å) | x | y | z | Energy (eV) |
| --- | --- | --- | --- | --- |
| 0.00 | -0.255 | 0.728 | 0.833 | 0.280 |
| 0.93 | -0.227 | 0.728 | 0.834 | 0.312 |
| 1.85 | -0.175 | 0.732 | 0.833 | 0.410 |
| 2.77 | -0.103 | 0.707 | 0.832 | 0.486 |
| 3.68 | 0.003 | 0.693 | 0.833 | 0.591 |
| 4.59 | 0.109 | 0.709 | 0.833 | 0.482 |
| 5.51 | 0.179 | 0.733 | 0.834 | 0.402 |
| 6.45 | 0.226 | 0.729 | 0.836 | 0.282 |
| 7.40 | 0.256 | 0.728 | 0.834 | 0.288 |

Hop 10 takes the ion from the site of atom 6 in cell [1 0 0] to that of atom 3. At the highest image its neighbours are Ca at 2.62, Cs at 3.35, Cs at 3.36, Cl at 3.72, Cl at 3.73, Eu at 3.89 Å. The tries that converged had saddles at 1.467 and 1.460 eV.

| Path (Å) | x | y | z | Energy (eV) |
| --- | --- | --- | --- | --- |
| 0.00 | 0.963 | 0.043 | 0.088 | 1.325 |
| 0.88 | 0.952 | 0.058 | 0.090 | 1.277 |
| 1.77 | 0.939 | 0.075 | 0.092 | 1.220 |
| 2.66 | 0.901 | 0.117 | 0.096 | 1.274 |
| 3.55 | 0.841 | 0.176 | 0.112 | 1.460 |
| 4.52 | 0.786 | 0.228 | 0.133 | 1.194 |
| 5.50 | 0.766 | 0.242 | 0.151 | 1.088 |
| 6.49 | 0.759 | 0.246 | 0.159 | 1.102 |
| 7.50 | 0.760 | 0.247 | 0.158 | 1.203 |

Hop 11 takes the ion from the site of atom 10 in cell [0 0 0] to that of atom 3. At the highest image its neighbours are Ca at 2.60, Cs at 3.31, Cs at 3.32, Cl at 3.72, Cl at 3.74, Cl at 3.77 Å. The tries that converged had saddles at 1.820 and 1.818 eV.

| Path (Å) | x | y | z | Energy (eV) |
| --- | --- | --- | --- | --- |
| 0.00 | 0.280 | 0.229 | 0.168 | 1.325 |
| 0.62 | 0.313 | 0.206 | 0.167 | 1.344 |
| 1.25 | 0.358 | 0.183 | 0.167 | 1.433 |
| 1.89 | 0.428 | 0.169 | 0.168 | 1.665 |
| 2.54 | 0.508 | 0.167 | 0.168 | 1.818 |
| 3.16 | 0.583 | 0.171 | 0.168 | 1.661 |
| 3.77 | 0.651 | 0.187 | 0.168 | 1.442 |
| 4.39 | 0.696 | 0.212 | 0.168 | 1.350 |
| 5.01 | 0.731 | 0.237 | 0.168 | 1.325 |

Hop 12 takes the ion from the site of atom 11 in cell [1 0 0] to that of atom 3. At the highest image its neighbours are Ca at 2.63, Cs at 3.37, Cs at 3.37, Cl at 3.72, Cl at 3.73, Ca at 3.84 Å. The tries that converged had saddles at 1.607 and 1.350 eV.

| Path (Å) | x | y | z | Energy (eV) |
| --- | --- | --- | --- | --- |
| 0.00 | 0.963 | 0.043 | 0.247 | 1.324 |
| 1.21 | 0.957 | 0.051 | 0.246 | 1.235 |
| 2.44 | 0.946 | 0.065 | 0.244 | 1.131 |
| 3.67 | 0.917 | 0.101 | 0.242 | 1.130 |
| 4.91 | 0.835 | 0.182 | 0.223 | 1.350 |
| 6.19 | 0.774 | 0.238 | 0.195 | 1.000 |
| 7.47 | 0.759 | 0.244 | 0.178 | 1.012 |
| 8.76 | 0.757 | 0.245 | 0.177 | 1.092 |
| 10.06 | 0.759 | 0.247 | 0.178 | 1.207 |

Hop 13 takes the ion from the site of atom 26 in cell [−1 0 0] to that of atom 19. At the highest image its neighbours are Pb at 2.74, Pb at 3.37, Cs at 3.39, Cs at 3.39, Cl at 3.41, Cl at 3.75 Å. The tries that converged had saddles at 0.346, 0.349 and 0.353 eV.

| Path (Å) | x | y | z | Energy (eV) |
| --- | --- | --- | --- | --- |
| 0.00 | -0.170 | 0.314 | 0.668 | 0.174 |
| 0.96 | -0.165 | 0.316 | 0.669 | 0.096 |
| 1.92 | -0.129 | 0.326 | 0.669 | 0.068 |
| 2.88 | -0.047 | 0.340 | 0.669 | 0.225 |
| 3.83 | 0.069 | 0.333 | 0.669 | 0.346 |
| 4.87 | 0.168 | 0.288 | 0.671 | 0.300 |
| 5.90 | 0.253 | 0.229 | 0.674 | 0.203 |
| 6.93 | 0.312 | 0.182 | 0.672 | 0.086 |
| 7.95 | 0.344 | 0.156 | 0.670 | 0.050 |

Hop 14 takes the ion from the site of atom 13 in cell [−1 0 0] to that of atom 2. At the highest image its neighbours are Eu at 2.77, Cs at 3.37, Cs at 3.38, Cl at 3.51, Eu at 3.67, Cl at 3.81 Å. The tries that converged had saddles at 1.150 and 1.160 eV.

| Path (Å) | x | y | z | Energy (eV) |
| --- | --- | --- | --- | --- |
| 0.00 | -0.174 | 0.675 | 1.001 | 0.696 |
| 1.19 | -0.155 | 0.665 | 1.001 | 0.758 |
| 2.39 | -0.116 | 0.647 | 1.001 | 0.804 |
| 3.60 | 0.015 | 0.643 | 1.000 | 1.150 |
| 4.66 | 0.130 | 0.676 | 1.000 | 0.964 |
| 5.73 | 0.201 | 0.731 | 1.003 | 0.879 |
| 6.81 | 0.272 | 0.789 | 1.006 | 0.759 |
| 7.90 | 0.299 | 0.812 | 1.004 | 0.755 |
| 8.99 | 0.319 | 0.831 | 1.003 | 0.702 |

Hop 15 takes the ion from the site of atom 14 in cell [0 0 0] to that of atom 7. At the highest image its neighbours are Sr at 2.79, Cs at 3.38, Cs at 3.39, Cl at 3.53, Sr at 3.57, Cl at 3.87 Å. The tries that converged had saddles at 1.040 and 1.038 eV.

| Path (Å) | x | y | z | Energy (eV) |
| --- | --- | --- | --- | --- |
| 0.00 | 0.672 | 0.174 | 0.335 | 0.558 |
| 1.35 | 0.622 | 0.150 | 0.336 | 0.659 |
| 2.69 | 0.482 | 0.138 | 0.337 | 1.038 |
| 4.38 | 0.332 | 0.205 | 0.335 | 0.881 |
| 6.04 | 0.228 | 0.291 | 0.330 | 0.724 |
| 7.71 | 0.185 | 0.327 | 0.332 | 0.591 |
| 9.36 | 0.184 | 0.327 | 0.334 | 0.706 |
| 10.98 | 0.183 | 0.326 | 0.334 | 0.753 |
| 12.57 | 0.177 | 0.331 | 0.333 | 0.556 |

Hop 16 takes the ion from the site of atom 30 in cell [1 1 0] to that of atom 1. At the highest image its neighbours are Pb at 2.71, Pb at 3.27, Cs at 3.31, Cs at 3.45, Cl at 3.67, Cl at 3.69 Å. The tries that converged had saddles at 0.349, 0.341 and 0.351 eV.

| Path (Å) | x | y | z | Energy (eV) |
| --- | --- | --- | --- | --- |
| 0.00 | 0.969 | 0.991 | 0.746 | 0.049 |
| 0.77 | 0.939 | 0.955 | 0.744 | 0.054 |
| 1.54 | 0.895 | 0.911 | 0.738 | 0.141 |
| 2.31 | 0.840 | 0.860 | 0.727 | 0.284 |
| 3.07 | 0.787 | 0.816 | 0.713 | 0.341 |
| 3.82 | 0.752 | 0.799 | 0.702 | 0.314 |
| 4.57 | 0.724 | 0.801 | 0.692 | 0.263 |
| 5.32 | 0.690 | 0.820 | 0.678 | 0.202 |
| 6.08 | 0.674 | 0.828 | 0.670 | 0.191 |

Hop 17 takes the ion from the site of atom 23 in cell [1 1 0] to that of atom 1. At the highest image its neighbours are Pb at 2.70, Cs at 3.26, Cs at 3.36, Cl at 3.67, Cl at 3.71, Hg at 3.79 Å. The tries that converged had saddles at 0.335, 0.391 and 0.336 eV.

| Path (Å) | x | y | z | Energy (eV) |
| --- | --- | --- | --- | --- |
| 0.00 | 0.979 | 0.991 | 0.582 | 0.169 |
| 0.93 | 0.967 | 0.986 | 0.587 | 0.103 |
| 1.86 | 0.927 | 0.949 | 0.592 | 0.077 |
| 2.77 | 0.876 | 0.898 | 0.598 | 0.210 |
| 3.68 | 0.820 | 0.847 | 0.610 | 0.335 |
| 4.44 | 0.771 | 0.808 | 0.624 | 0.200 |
| 5.20 | 0.736 | 0.795 | 0.636 | 0.090 |
| 5.97 | 0.704 | 0.806 | 0.651 | 0.050 |
| 6.73 | 0.675 | 0.825 | 0.664 | 0.029 |

Hop 18 takes the ion from the site of atom 17 in cell [0 0 0] to that of atom 2. At the highest image its neighbours are Eu at 2.72, Cs at 3.24, Cs at 3.34, Cl at 3.72, Hg at 3.74, Cl at 3.84 Å. The tries that converged had saddles at 0.857 and 0.854 eV.

| Path (Å) | x | y | z | Energy (eV) |
| --- | --- | --- | --- | --- |
| 0.00 | 0.461 | 0.565 | 0.920 | 0.700 |
| 0.97 | 0.416 | 0.611 | 0.926 | 0.741 |
| 1.94 | 0.356 | 0.674 | 0.940 | 0.854 |
| 2.79 | 0.308 | 0.730 | 0.957 | 0.646 |
| 3.64 | 0.298 | 0.777 | 0.974 | 0.490 |
| 4.49 | 0.309 | 0.798 | 0.983 | 0.514 |
| 5.32 | 0.313 | 0.804 | 0.986 | 0.538 |
| 6.14 | 0.320 | 0.815 | 0.991 | 0.559 |
| 6.95 | 0.321 | 0.818 | 0.993 | 0.596 |

Hop 19 takes the ion from the site of atom 6 in cell [0 1 1] to that of atom 2. At the highest image its neighbours are Eu at 2.79, Eu at 2.83, Cs at 3.43, Cl at 3.78, Cs at 3.82, Cl at 3.90 Å. The tries that converged had saddles at 1.204 and 1.204 eV.

| Path (Å) | x | y | z | Energy (eV) |
| --- | --- | --- | --- | --- |
| 0.00 | 0.046 | 0.968 | 1.085 | 0.696 |
| 0.85 | 0.085 | 0.930 | 1.082 | 0.750 |
| 1.70 | 0.143 | 0.875 | 1.071 | 1.051 |
| 2.56 | 0.200 | 0.824 | 1.055 | 1.168 |
| 3.43 | 0.252 | 0.795 | 1.037 | 0.966 |
| 4.29 | 0.283 | 0.799 | 1.025 | 0.960 |
| 5.16 | 0.304 | 0.814 | 1.016 | 1.043 |
| 6.05 | 0.315 | 0.822 | 1.009 | 1.118 |
| 6.93 | 0.319 | 0.825 | 1.006 | 1.204 |

Hop 20 takes the ion from the site of atom 11 in cell [0 0 0] to that of atom 7. At the highest image its neighbours are Sr at 2.79, Sr at 2.84, Cs at 3.40, Cl at 3.80, Cs at 3.88, Cl at 3.89 Å. The tries that converged had saddles at 1.214 and 1.210 eV.

| Path (Å) | x | y | z | Energy (eV) |
| --- | --- | --- | --- | --- |
| 0.00 | 0.030 | 0.044 | 0.251 | 0.561 |
| 0.86 | 0.063 | 0.079 | 0.253 | 0.594 |
| 1.72 | 0.115 | 0.134 | 0.261 | 0.853 |
| 2.57 | 0.166 | 0.191 | 0.277 | 1.129 |
| 3.44 | 0.204 | 0.246 | 0.295 | 0.968 |
| 4.32 | 0.205 | 0.277 | 0.308 | 0.945 |
| 5.21 | 0.196 | 0.291 | 0.314 | 1.037 |
| 6.11 | 0.184 | 0.307 | 0.322 | 1.127 |
| 7.01 | 0.176 | 0.315 | 0.327 | 1.210 |

Hop 21 takes the ion from the site of atom 18 in cell [0 0 0] to that of atom 7. At the highest image its neighbours are Sr at 2.73, Cs at 3.24, Cs at 3.33, Hg at 3.72, Cl at 3.73, Cl at 3.83 Å. The tries that converged had saddles at 0.687 and 0.697 eV.

| Path (Å) | x | y | z | Energy (eV) |
| --- | --- | --- | --- | --- |
| 0.00 | 0.039 | 0.066 | 0.416 | 0.562 |
| 0.71 | 0.060 | 0.090 | 0.414 | 0.556 |
| 1.42 | 0.101 | 0.128 | 0.408 | 0.625 |
| 2.11 | 0.145 | 0.174 | 0.397 | 0.687 |
| 3.17 | 0.199 | 0.244 | 0.375 | 0.368 |
| 4.22 | 0.196 | 0.292 | 0.356 | 0.271 |
| 5.29 | 0.192 | 0.295 | 0.355 | 0.317 |
| 6.35 | 0.175 | 0.319 | 0.343 | 0.319 |
| 7.41 | 0.175 | 0.320 | 0.343 | 0.368 |

A hop's forward barrier is its saddle less its start, and its backward one the saddle less its end. The last column is the furthest that any other atom ends from where it began, which is large when the hop rearranges its surroundings.

| Hop | Length (Å) | Start (eV) | Saddle (eV) | End (eV) | Forward (eV) | Back (eV) | Steps | Others move (Å) |
| --- | --- | --- | --- | --- | --- | --- | --- | --- |
| 1 | 3.71 | 0.561 | 0.908 | 0.550 | 0.346 | 0.358 | 118 | 0.60 |
| 2 | 3.71 | 0.093 | 0.107 | 0.051 | 0.013 | 0.056 | 41 | 0.65 |
| 3 | 3.71 | 0.274 | 0.274 | 0.190 | 0.000 | 0.084 | 224 | 0.95 |
| 4 | 3.72 | 0.280 | 0.600 | 0.591 | 0.320 | 0.009 | 73 | 0.82 |
| 5 | 3.72 | 0.092 | 0.475 | 0.356 | 0.383 | 0.118 | 68 | 0.86 |
| 6 | 3.73 | 0.706 | 1.070 | 0.703 | 0.364 | 0.367 | 129 | 0.59 |
| 7 | 3.75 | 0.176 | 0.176 | 0.176 | 0.000 | 0.000 | 93 | 0.15 |
| 8 | 3.80 | 0.093 | 0.320 | 0.094 | 0.227 | 0.226 | 83 | 0.99 |
| 9 | 3.80 | 0.280 | 0.591 | 0.288 | 0.310 | 0.303 | 54 | 1.04 |
| 10 | 3.80 | 1.325 | 1.460 | 1.203 | 0.136 | 0.258 | 95 | 0.54 |
| 11 | 3.80 | 1.325 | 1.818 | 1.325 | 0.493 | 0.493 | 43 | 0.61 |
| 12 | 3.81 | 1.324 | 1.350 | 1.207 | 0.025 | 0.143 | 111 | 0.57 |
| 13 | 3.97 | 0.174 | 0.346 | 0.050 | 0.172 | 0.295 | 68 | 0.87 |
| 14 | 3.98 | 0.696 | 1.150 | 0.702 | 0.454 | 0.448 | 88 | 0.83 |
| 15 | 3.98 | 0.558 | 1.038 | 0.556 | 0.481 | 0.482 | 113 | 0.70 |
| 16 | 4.00 | 0.049 | 0.341 | 0.191 | 0.292 | 0.150 | 65 | 0.81 |
| 17 | 4.00 | 0.169 | 0.335 | 0.029 | 0.166 | 0.306 | 66 | 0.71 |
| 18 | 4.00 | 0.700 | 0.854 | 0.596 | 0.155 | 0.258 | 75 | 0.65 |
| 19 | 4.00 | 0.696 | 1.204 | 1.204 | 0.508 | 0.000 | 62 | 0.55 |
| 20 | 4.01 | 0.561 | 1.210 | 1.210 | 0.650 | 0.000 | 61 | 0.65 |
| 21 | 4.02 | 0.562 | 0.687 | 0.368 | 0.125 | 0.319 | 78 | 0.66 |

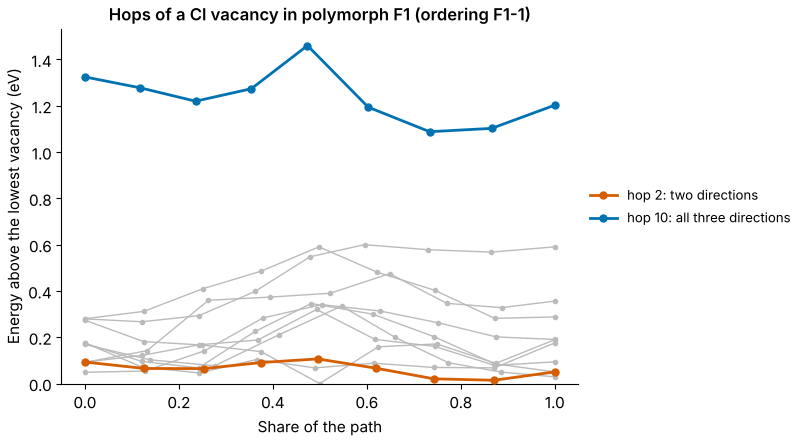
The energy along the ten lowest hops of a Cl vacancy in polymorph F1 (ordering F1-1), and 1 more that opens a way across, with a point for each image of the band. The coloured ones are those that first open a way across the crystal.

The ends also give a vacancy's energy on each kind of site. Where the lowest and highest differ, the vacancy can relax in more than one way.

| Atoms | Lowest end (eV) | Highest end (eV) |
| --- | --- | --- |
| 5 and 23 | 0.029 | 0.051 |
| 1, 8, 19 and 26 | 0.049 | 0.176 |
| 4, 15, 22 and 33 | 0.092 | 0.094 |
| 12 and 30 | 0.190 | 0.191 |
| 9, 16, 27 and 34 | 0.274 | 0.288 |
| 18 and 36 | 0.356 | 0.368 |
| 7, 14, 25 and 32 | 0.550 | 0.562 |
| 17 and 35 | 0.591 | 0.596 |
| 2, 13, 20 and 31 | 0.696 | 0.706 |
| 6 and 24 | 1.203 | 1.204 |
| 11 and 29 | 1.207 | 1.210 |
| 3, 10, 21 and 28 | 1.324 | 1.325 |

An easy hop may only rattle a vacancy between two sites. So the hops and their copies under the symmetry were added in order of their saddles, until they joined a site to its own image in another cell. That saddle, measured from the lowest vacancy, is the barrier to crossing the crystal.

| Crosses | Barrier (eV) | Set by hop |
| --- | --- | --- |
| within the (0 0 1) planes | 0.107 | 2 |
| in all three directions | 1.460 | 10 |

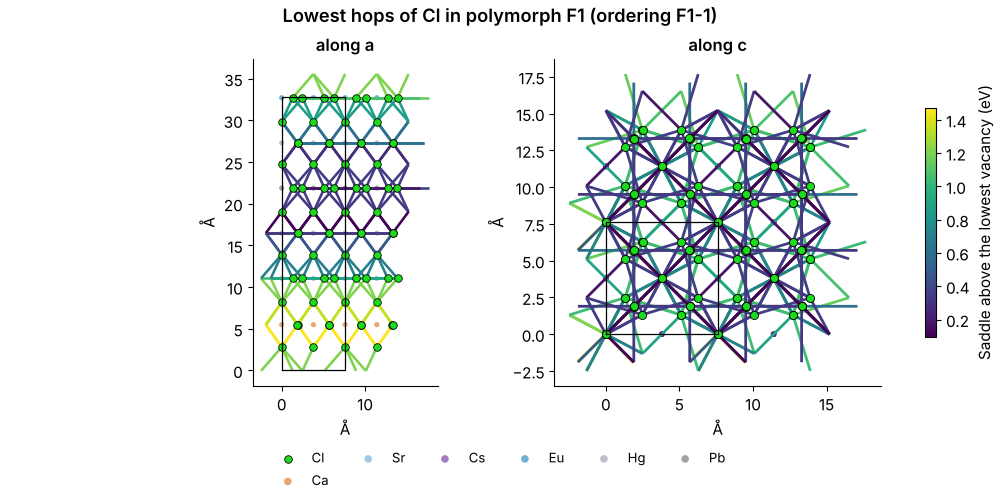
The Cl sites of polymorph F1 (ordering F1-1) (outlined) and the hops between them whose saddles lie at most 1.46 eV above the lowest vacancy, drawn as straight lines and coloured by that height. They cross the crystal in all three directions. The black outline is the smallest cell (a, b, c = 7.60, 7.60, 32.76 Å; α, β, γ = 90°, 90°, 90°), whose axes needn't be the conventional cell's. Hops that overlap in projection may lie at different depths.

A vacancy's strain and charge reach its images, so the limiting hops were found again in 3×3×1 cells (540 sites, 22.8 Å wide). The largest of the changes in a hop's forward barrier, its backward barrier and its saddle's height above the band's lowest point is taken as the error, or 0.01 eV if it's less.

| Hop | The band's energies in the larger box (eV) | Forward and back there (eV) | In the first box (eV) |
| --- | --- | --- | --- |
| 2 | 0.000, -0.060, -0.192, -0.269, -0.398, -0.456, -0.420, -0.573, -0.606 | 0.000, 0.606 | 0.013, 0.056 |
| 10 | 0.000, -0.009, -0.015, 0.066, 0.217, 0.071, -0.111, -0.144, -0.122 | 0.217, 0.339 | 0.136, 0.258 |

In hop 2 the difference between the ends, or the band's dip below its start, changes by over 0.1 eV, so the vacancy relaxed differently in the larger box.

A Cl vacancy crosses the crystal within the (0 0 1) planes over 0.11 ± 0.55 eV and in all three directions over 1.46 ± 0.08 eV. The error is the change in the limiting hop's own barrier in a larger box,
  though a way in more directions may need an earlier row's hop too, and share its error. It leaves out any change in that hop's height above the lowest vacancy, and the potential's own error.

With no vacancies put in, the molecular dynamics of the perfect crystal resolved a D for Cl at 1125 K. At 1125 K it was 5.1 × 10⁻⁶ cm²/s, with 53 of 144 atoms beyond 2 Å and 11 beyond 6 Å. Of the other atoms 2% went beyond 2 Å.

#### Hops of a Cs vacancy

Taking out one Cs ion leaves a cell of charge -1, by the nominal charges, and that was given to the potential. The box was 2×2×1 cells, with 240 sites and a width of 15.2 Å. All energies are differences at one charge. In P4bm the cell's 12 Cs sites are of 6 kinds, with 12 distinct hops of up to 6.5 Å. All were calculated. A longer hop, or a way through another element's sites, can be easier, so the barriers below are upper bounds in that respect.

For each hop both ends were relaxed, and a band of seven images between them was relaxed with its highest image climbing to the saddle, until no nudged force was over 0.03 eV/Å. Each band follows, with the moving ion's fractional coordinates. Energies are measured from the lowest point of all the bands, which is the vacancy's lowest form and can lie between two sites. A band can settle on a ridge or fail to converge, so those that failed, and those within 0.25 eV of the highest crossing, were tried twice more from other starts. The lowest is kept.

Hop 1 takes the ion from the site of atom 52 in cell [0 0 0] to that of atom 41. At the highest image its neighbours are Cl at 3.21, Cl at 3.21, Cl at 3.21, Cl at 3.21, Hg at 3.81, Hg at 3.81 Å. The tries that converged had saddles at 1.054, 1.051 and 1.053 eV.

| Path (Å) | x | y | z | Energy (eV) |
| --- | --- | --- | --- | --- |
| 0.00 | 0.000 | 0.499 | 0.432 | 0.181 |
| 1.05 | -0.001 | 0.499 | 0.431 | 0.097 |
| 2.11 | 0.001 | 0.500 | 0.441 | 0.136 |
| 3.16 | 0.000 | 0.499 | 0.468 | 0.635 |
| 4.21 | -0.001 | 0.498 | 0.498 | 1.051 |
| 6.39 | -0.003 | 0.497 | 0.559 | 0.056 |
| 8.57 | 0.013 | 0.518 | 0.572 | 0.067 |
| 10.76 | 0.009 | 0.508 | 0.567 | 0.038 |
| 12.97 | -0.001 | 0.501 | 0.572 | 0.104 |

Hop 2 takes the ion from the site of atom 45 in cell [0 0 0] to that of atom 44. At the highest image its neighbours are Cl at 3.20, Cl at 3.20, Cl at 3.21, Cl at 3.21, Hg at 3.81, Hg at 3.82 Å. The tries that converged had saddles at 1.095, 1.095 and 1.095 eV.

| Path (Å) | x | y | z | Energy (eV) |
| --- | --- | --- | --- | --- |
| 0.00 | 0.000 | 0.501 | 0.904 | 0.239 |
| 0.98 | 0.000 | 0.501 | 0.905 | 0.173 |
| 1.94 | 0.001 | 0.500 | 0.890 | 0.291 |
| 2.88 | 0.001 | 0.500 | 0.865 | 0.773 |
| 3.82 | 0.001 | 0.499 | 0.837 | 1.095 |
| 5.14 | 0.001 | 0.499 | 0.799 | 0.557 |
| 6.46 | 0.001 | 0.500 | 0.767 | 0.076 |
| 7.79 | 0.001 | 0.500 | 0.764 | 0.176 |
| 9.12 | 0.001 | 0.499 | 0.764 | 0.351 |

Hop 3 takes the ion from the site of atom 43 in cell [0 0 0] to that of atom 42. At the highest image its neighbours are Cl at 3.15, Cl at 3.15, Cl at 3.17, Cl at 3.17, Ca at 3.89, Ca at 3.89 Å. The tries that converged had saddles at 1.724, 1.713 and 1.728 eV.

| Path (Å) | x | y | z | Energy (eV) |
| --- | --- | --- | --- | --- |
| 0.00 | 0.499 | 0.000 | 0.244 | 0.203 |
| 0.83 | 0.502 | 0.002 | 0.234 | 0.266 |
| 1.65 | 0.501 | 0.002 | 0.214 | 0.688 |
| 2.46 | 0.501 | 0.001 | 0.191 | 1.366 |
| 3.28 | 0.500 | 0.000 | 0.167 | 1.713 |
| 4.07 | 0.499 | -0.001 | 0.144 | 1.349 |
| 4.86 | 0.499 | -0.002 | 0.122 | 0.717 |
| 5.67 | 0.498 | -0.002 | 0.101 | 0.318 |
| 6.49 | 0.499 | 0.000 | 0.092 | 0.255 |

Hop 4 takes the ion from the site of atom 47 in cell [−1 0 0] to that of atom 41. At the highest image its neighbours are Cl at 3.25, Cl at 3.27, Cl at 3.30, Cl at 3.34, Pb at 3.72, Pb at 3.77 Å. The tries that converged had saddles at 0.960, 0.969 and 1.053 eV.

| Path (Å) | x | y | z | Energy (eV) |
| --- | --- | --- | --- | --- |
| 0.00 | -0.500 | -0.007 | 0.578 | 0.182 |
| 2.15 | -0.494 | -0.007 | 0.574 | 0.076 |
| 4.32 | -0.506 | 0.012 | 0.576 | 0.081 |
| 6.51 | -0.507 | 0.001 | 0.574 | 0.068 |
| 8.70 | -0.422 | 0.087 | 0.582 | 0.328 |
| 10.91 | -0.239 | 0.274 | 0.595 | 0.960 |
| 12.57 | -0.100 | 0.416 | 0.587 | 0.383 |
| 14.22 | -0.019 | 0.505 | 0.578 | 0.089 |
| 15.88 | -0.003 | 0.512 | 0.578 | 0.181 |

Hop 5 takes the ion from the site of atom 48 in cell [0 −1 0] to that of atom 42. At the highest image its neighbours are Cl at 3.22, Cl at 3.23, Cl at 3.24, Cl at 3.28, Eu at 3.81, Eu at 3.85 Å. The tries that converged had saddles at 1.243, 1.322 and 1.335 eV.

| Path (Å) | x | y | z | Energy (eV) |
| --- | --- | --- | --- | --- |
| 0.00 | 0.004 | -0.495 | 0.090 | 0.205 |
| 1.30 | -0.007 | -0.506 | 0.090 | 0.134 |
| 2.60 | 0.044 | -0.453 | 0.087 | 0.193 |
| 3.92 | 0.151 | -0.347 | 0.076 | 0.726 |
| 5.24 | 0.268 | -0.231 | 0.074 | 1.243 |
| 6.59 | 0.385 | -0.113 | 0.078 | 0.632 |
| 7.95 | 0.475 | -0.025 | 0.088 | 0.181 |
| 9.32 | 0.499 | -0.002 | 0.090 | 0.118 |
| 10.70 | 0.497 | -0.003 | 0.090 | 0.203 |

Hop 6 takes the ion from the site of atom 49 in cell [0 −1 0] to that of atom 43. At the highest image its neighbours are Cl at 3.22, Cl at 3.22, Cl at 3.24, Cl at 3.26, Sr at 3.85, Sr at 3.87 Å. The tries that converged had saddles at 1.445, 1.444 and 1.432 eV.

| Path (Å) | x | y | z | Energy (eV) |
| --- | --- | --- | --- | --- |
| 0.00 | 0.002 | -0.498 | 0.246 | 0.256 |
| 0.89 | 0.044 | -0.457 | 0.250 | 0.312 |
| 1.77 | 0.114 | -0.387 | 0.257 | 0.596 |
| 2.65 | 0.186 | -0.314 | 0.261 | 1.076 |
| 3.52 | 0.265 | -0.235 | 0.260 | 1.432 |
| 4.38 | 0.341 | -0.159 | 0.257 | 1.088 |
| 5.24 | 0.412 | -0.087 | 0.254 | 0.568 |
| 6.11 | 0.468 | -0.031 | 0.249 | 0.306 |
| 6.99 | 0.496 | -0.003 | 0.246 | 0.254 |

Hop 7 takes the ion from the site of atom 50 in cell [−1 0 0] to that of atom 44. At the highest image its neighbours are Cl at 3.27, Cl at 3.28, Cl at 3.31, Cl at 3.32, Pb at 3.73, Pb at 3.78 Å. The tries that converged had saddles at 1.090, 1.087 and 1.096 eV.

| Path (Å) | x | y | z | Energy (eV) |
| --- | --- | --- | --- | --- |
| 0.00 | -0.499 | 0.000 | 0.759 | 0.394 |
| 1.39 | -0.499 | -0.005 | 0.758 | 0.235 |
| 2.77 | -0.446 | 0.040 | 0.756 | 0.310 |
| 4.14 | -0.338 | 0.148 | 0.744 | 0.719 |
| 5.48 | -0.220 | 0.265 | 0.741 | 1.087 |
| 6.82 | -0.104 | 0.378 | 0.745 | 0.661 |
| 8.15 | -0.017 | 0.460 | 0.756 | 0.302 |
| 9.49 | 0.011 | 0.495 | 0.757 | 0.235 |
| 10.83 | -0.001 | 0.499 | 0.759 | 0.397 |

Hop 8 takes the ion from the site of atom 51 in cell [−1 0 0] to that of atom 45. At the highest image its neighbours are Cl at 3.22, Cl at 3.26, Cl at 3.27, Cl at 3.33, Hg at 3.75, Eu at 3.98 Å. The tries that converged had saddles at 1.135, 1.137 and 1.193 eV.

| Path (Å) | x | y | z | Energy (eV) |
| --- | --- | --- | --- | --- |
| 0.00 | -0.507 | -0.015 | 0.908 | 0.180 |
| 1.44 | -0.477 | 0.014 | 0.910 | 0.217 |
| 2.85 | -0.374 | 0.097 | 0.912 | 0.666 |
| 4.25 | -0.247 | 0.210 | 0.913 | 1.135 |
| 5.79 | -0.126 | 0.355 | 0.916 | 0.607 |
| 7.33 | -0.029 | 0.478 | 0.909 | 0.301 |
| 8.90 | 0.003 | 0.507 | 0.908 | 0.244 |
| 10.48 | -0.013 | 0.502 | 0.907 | 0.311 |
| 12.04 | 0.008 | 0.512 | 0.908 | 0.180 |

Hop 9 takes the ion from the site of atom 52 in cell [0 −1 0] to that of atom 46. At the highest image its neighbours are Cl at 3.22, Cl at 3.26, Cl at 3.26, Cl at 3.32, Hg at 3.79, Sr at 3.94 Å. The tries that converged had saddles at 1.148, 1.122 and 1.148 eV.

| Path (Å) | x | y | z | Energy (eV) |
| --- | --- | --- | --- | --- |
| 0.00 | -0.006 | -0.504 | 0.430 | 0.283 |
| 1.69 | -0.015 | -0.511 | 0.428 | 0.053 |
| 3.40 | -0.013 | -0.521 | 0.428 | 0.113 |
| 5.08 | 0.031 | -0.470 | 0.428 | 0.154 |
| 6.76 | 0.119 | -0.367 | 0.420 | 0.490 |
| 8.43 | 0.252 | -0.212 | 0.420 | 1.122 |
| 9.78 | 0.374 | -0.100 | 0.422 | 0.604 |
| 11.14 | 0.463 | -0.019 | 0.425 | 0.143 |
| 12.50 | 0.507 | 0.021 | 0.427 | 0.000 |

Hop 10 takes the ion from the site of atom 44 in cell [0 0 0] to that of atom 41. At the highest image its neighbours are Cl at 3.13, Cl at 3.15, Cl at 3.32, Cl at 3.34, Pb at 3.87, Pb at 3.97 Å. The tries that converged had saddles at 1.397, 1.821 and 1.826 eV.

| Path (Å) | x | y | z | Energy (eV) |
| --- | --- | --- | --- | --- |
| 0.00 | 0.000 | 0.500 | 0.761 | 0.187 |
| 2.69 | 0.032 | 0.494 | 0.760 | 0.139 |
| 5.39 | 0.023 | 0.498 | 0.770 | 0.186 |
| 8.09 | 0.016 | 0.521 | 0.743 | 0.278 |
| 10.79 | 0.014 | 0.517 | 0.671 | 1.397 |
| 12.90 | 0.003 | 0.486 | 0.614 | 0.438 |
| 15.02 | -0.011 | 0.501 | 0.581 | 0.076 |
| 17.16 | -0.009 | 0.496 | 0.583 | 0.173 |
| 19.29 | 0.000 | 0.499 | 0.575 | 0.237 |

Hop 11 takes the ion from the site of atom 46 in cell [0 0 0] to that of atom 43. At the highest image its neighbours are Cl at 3.06, Cl at 3.07, Cl at 3.26, Cl at 3.26, Sr at 3.97, Sr at 3.98 Å. The tries that converged had saddles at 1.875, 1.895 and 1.953 eV.

| Path (Å) | x | y | z | Energy (eV) |
| --- | --- | --- | --- | --- |
| 0.00 | 0.499 | 0.002 | 0.433 | 0.255 |
| 1.55 | 0.498 | 0.001 | 0.433 | 0.115 |
| 3.11 | 0.519 | 0.021 | 0.424 | 0.146 |
| 4.66 | 0.526 | 0.029 | 0.391 | 0.801 |
| 6.21 | 0.508 | 0.010 | 0.347 | 1.875 |
| 7.71 | 0.490 | -0.006 | 0.305 | 1.007 |
| 9.22 | 0.494 | -0.005 | 0.270 | 0.277 |
| 10.75 | 0.498 | -0.002 | 0.248 | 0.008 |
| 12.28 | 0.499 | 0.000 | 0.243 | 0.105 |

Hop 12 takes the ion from the site of atom 51 in cell [0 0 −1] to that of atom 42. At the highest image its neighbours are Cl at 3.07, Cl at 3.10, Cl at 3.27, Cl at 3.27, Eu at 3.94, Eu at 3.96 Å. The tries that converged had saddles at 1.831, 1.848 and 1.951 eV.

| Path (Å) | x | y | z | Energy (eV) |
| --- | --- | --- | --- | --- |
| 0.00 | 0.499 | -0.003 | -0.096 | 0.203 |
| 1.60 | 0.479 | -0.016 | -0.095 | 0.107 |
| 3.20 | 0.461 | -0.026 | -0.083 | 0.170 |
| 4.81 | 0.465 | -0.032 | -0.047 | 0.832 |
| 6.41 | 0.496 | -0.003 | -0.002 | 1.831 |
| 8.17 | 0.522 | 0.024 | 0.047 | 0.815 |
| 9.94 | 0.513 | 0.015 | 0.081 | 0.247 |
| 11.71 | 0.499 | -0.001 | 0.092 | 0.088 |
| 13.49 | 0.501 | 0.000 | 0.092 | 0.348 |

A hop's forward barrier is its saddle less its start, and its backward one the saddle less its end. The last column is the furthest that any other atom ends from where it began, which is large when the hop rearranges its surroundings.

| Hop | Length (Å) | Start (eV) | Saddle (eV) | End (eV) | Forward (eV) | Back (eV) | Steps | Others move (Å) |
| --- | --- | --- | --- | --- | --- | --- | --- | --- |
| 1 | 4.84 | 0.181 | 1.051 | 0.104 | 0.870 | 0.947 | 250 | 0.59 |
| 2 | 4.84 | 0.239 | 1.095 | 0.351 | 0.856 | 0.744 | 111 | 0.37 |
| 3 | 5.15 | 0.203 | 1.713 | 0.255 | 1.509 | 1.458 | 86 | 0.47 |
| 4 | 5.38 | 0.182 | 0.960 | 0.181 | 0.778 | 0.779 | 183 | 0.59 |
| 5 | 5.38 | 0.205 | 1.243 | 0.203 | 1.038 | 1.040 | 151 | 0.35 |
| 6 | 5.38 | 0.256 | 1.432 | 0.254 | 1.176 | 1.178 | 68 | 0.42 |
| 7 | 5.38 | 0.394 | 1.087 | 0.397 | 0.693 | 0.690 | 90 | 0.28 |
| 8 | 5.38 | 0.180 | 1.135 | 0.180 | 0.955 | 0.955 | 99 | 0.59 |
| 9 | 5.38 | 0.283 | 1.122 | 0.000 | 0.840 | 1.122 | 97 | 0.60 |
| 10 | 5.96 | 0.187 | 1.397 | 0.237 | 1.210 | 1.160 | 196 | 0.51 |
| 11 | 5.98 | 0.255 | 1.875 | 0.105 | 1.620 | 1.770 | 111 | 0.76 |
| 12 | 5.99 | 0.203 | 1.831 | 0.348 | 1.628 | 1.483 | 103 | 0.60 |

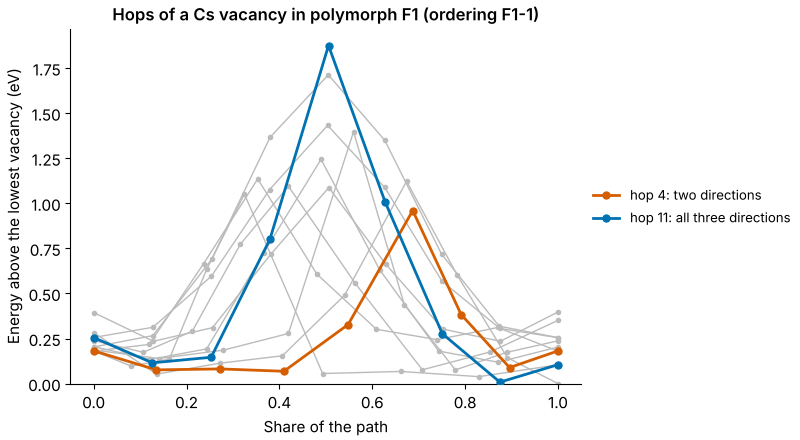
The energy along the ten lowest hops of a Cs vacancy in polymorph F1 (ordering F1-1), and 1 more that opens a way across, with a point for each image of the band. The coloured ones are those that first open a way across the crystal.

The ends also give a vacancy's energy on each kind of site. Where the lowest and highest differ, the vacancy can relax in more than one way.

| Atoms | Lowest end (eV) | Highest end (eV) |
| --- | --- | --- |
| 46 and 52 | 0.000 | 0.283 |
| 45 and 51 | 0.180 | 0.351 |
| 41 and 47 | 0.181 | 0.187 |
| 42 and 48 | 0.203 | 0.205 |
| 44 and 50 | 0.237 | 0.397 |
| 43 and 49 | 0.254 | 0.256 |

An easy hop may only rattle a vacancy between two sites. So the hops and their copies under the symmetry were added in order of their saddles, until they joined a site to its own image in another cell. That saddle, measured from the lowest vacancy, is the barrier to crossing the crystal.

| Crosses | Barrier (eV) | Set by hop |
| --- | --- | --- |
| within the (0 0 1) planes | 0.960 | 4 |
| in all three directions | 1.875 | 11 |

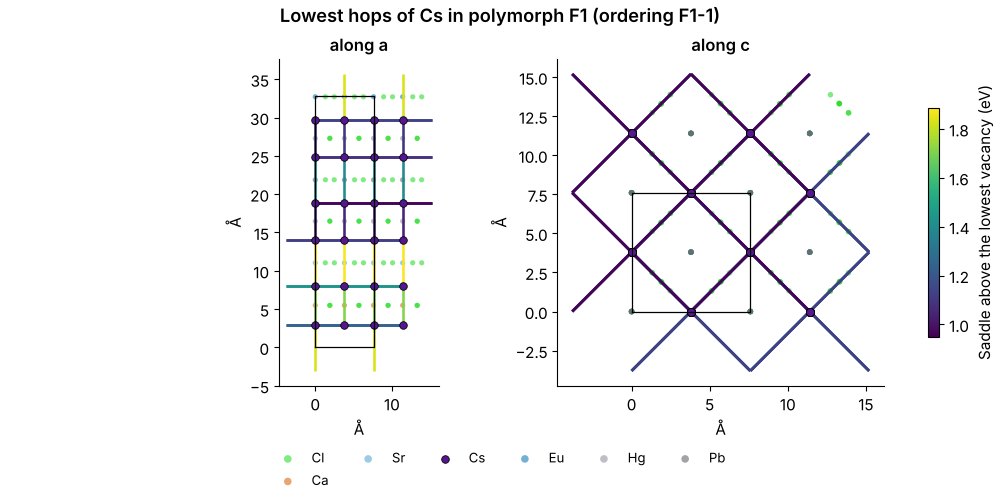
The Cs sites of polymorph F1 (ordering F1-1) (outlined) and the hops between them whose saddles lie at most 1.87 eV above the lowest vacancy, drawn as straight lines and coloured by that height. They cross the crystal in all three directions. The black outline is the smallest cell (a, b, c = 7.60, 7.60, 32.76 Å; α, β, γ = 90°, 90°, 90°), whose axes needn't be the conventional cell's. Hops that overlap in projection may lie at different depths.

A vacancy's strain and charge reach its images, so the limiting hops were found again in 3×3×1 cells (540 sites, 22.8 Å wide). The largest of the changes in a hop's forward barrier, its backward barrier and its saddle's height above the band's lowest point is taken as the error, or 0.01 eV if it's less.

| Hop | The band's energies in the larger box (eV) | Forward and back there (eV) | In the first box (eV) |
| --- | --- | --- | --- |
| 4 | 0.000, -0.354, -0.410, -0.219, 0.373, -0.219, -0.441, -0.307, 0.007 | 0.373, 0.367 | 0.778, 0.779 |
| 11 | 0.000, -0.198, -0.317, 0.195, 1.336, 0.390, -0.457, -0.639, -0.489 | 1.336, 1.825 | 1.620, 1.770 |

In hops 4 and 11 the difference between the ends, or the band's dip below its start, changes by over 0.1 eV, so the vacancy relaxed differently in the larger box.

A Cs vacancy crosses the crystal within the (0 0 1) planes over 0.96 ± 0.41 eV and in all three directions over 1.87 ± 0.28 eV. The error is the change in the limiting hop's own barrier in a larger box,
  though a way in more directions may need an earlier row's hop too, and share its error. It leaves out any change in that hop's height above the lowest vacancy, and the potential's own error.

With no vacancies put in, no diffusion of Cs through the framework was resolved in 40 ps at up to 1125 K.

#### Hops of an Sr vacancy

Taking out one Sr ion leaves a cell of charge -2, by the nominal charges, and that was given to the potential. The box was 2×2×1 cells, with 240 sites and a width of 15.2 Å. All energies are differences at one charge. In P4bm the cell's 2 Sr sites are of 1 kind, with 1 distinct hop of up to 6.5 Å. All were calculated. A longer hop, or a way through another element's sites, can be easier, so the barriers below are upper bounds in that respect.

For each hop both ends were relaxed, and a band of seven images between them was relaxed with its highest image climbing to the saddle, until no nudged force was over 0.03 eV/Å. Each band follows, with the moving ion's fractional coordinates. Energies are measured from the lowest point of all the bands, which is the vacancy's lowest form and can lie between two sites. A band can settle on a ridge or fail to converge, so those that failed, and those within 0.25 eV of the highest crossing, were tried twice more from other starts. The lowest is kept.

Hop 1 takes the ion from the site of atom 40 in cell [−1 −1 0] to that of atom 39. At the highest image its neighbours are Cl at 2.68, Cl at 2.82, Cl at 2.87, Cl at 2.92, Cl at 3.10, Cl at 3.73 Å. The tries that converged had saddles at 1.517 and 1.530 eV.

| Path (Å) | x | y | z | Energy (eV) |
| --- | --- | --- | --- | --- |
| 0.00 | -0.498 | -0.503 | 0.336 | 0.145 |
| 2.17 | -0.502 | -0.502 | 0.336 | 0.000 |
| 4.34 | -0.491 | -0.495 | 0.337 | 0.114 |
| 6.51 | -0.439 | -0.450 | 0.333 | 0.682 |
| 8.68 | -0.339 | -0.267 | 0.315 | 1.517 |
| 11.10 | -0.302 | -0.219 | 0.314 | 1.475 |
| 13.53 | -0.058 | -0.082 | 0.334 | 0.888 |
| 15.97 | -0.005 | -0.016 | 0.337 | 0.158 |
| 18.40 | 0.003 | -0.002 | 0.336 | 0.142 |

A hop's forward barrier is its saddle less its start, and its backward one the saddle less its end. The last column is the furthest that any other atom ends from where it began, which is large when the hop rearranges its surroundings.

| Hop | Length (Å) | Start (eV) | Saddle (eV) | End (eV) | Forward (eV) | Back (eV) | Steps | Others move (Å) |
| --- | --- | --- | --- | --- | --- | --- | --- | --- |
| 1 | 5.38 | 0.145 | 1.517 | 0.142 | 1.373 | 1.375 | 391 | 0.71 |

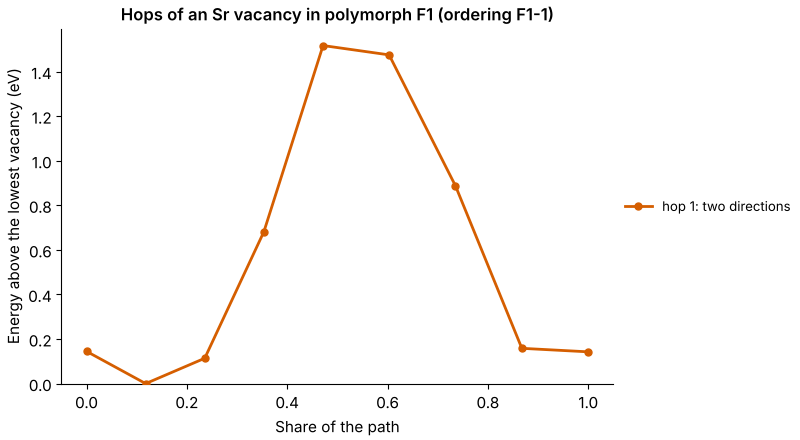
The energy along 1 hop of an Sr vacancy in polymorph F1 (ordering F1-1), with a point for each image of the band.

The ends also give a vacancy's energy on each kind of site. Where the lowest and highest differ, the vacancy can relax in more than one way.

| Atoms | Lowest end (eV) | Highest end (eV) |
| --- | --- | --- |
| 39 and 40 | 0.142 | 0.145 |

An easy hop may only rattle a vacancy between two sites. So the hops and their copies under the symmetry were added in order of their saddles, until they joined a site to its own image in another cell. That saddle, measured from the lowest vacancy, is the barrier to crossing the crystal.

| Crosses | Barrier (eV) | Set by hop |
| --- | --- | --- |
| within the (0 0 1) planes | 1.517 | 1 |

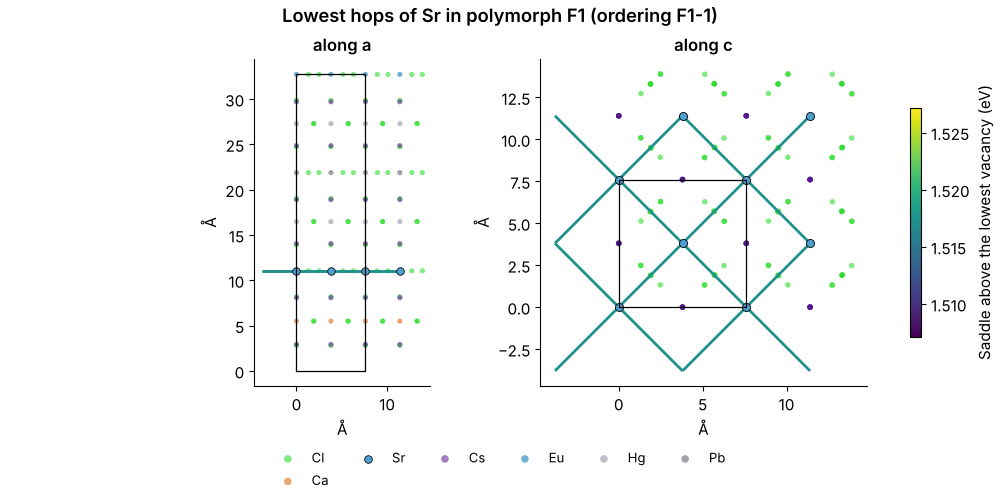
The Sr sites of polymorph F1 (ordering F1-1) (outlined) and the hops between them whose saddles lie at most 1.52 eV above the lowest vacancy, drawn as straight lines and coloured by that height. They cross the crystal within the (0 0 1) planes. The black outline is the smallest cell (a, b, c = 7.60, 7.60, 32.76 Å; α, β, γ = 90°, 90°, 90°), whose axes needn't be the conventional cell's. Hops that overlap in projection may lie at different depths.

A vacancy's strain and charge reach its images, so the limiting hop was found again in 3×3×1 cells (540 sites, 22.8 Å wide). The largest of the changes in a hop's forward barrier, its backward barrier and its saddle's height above the band's lowest point is taken as the error, or 0.01 eV if it's less.

| Hop | The band's energies in the larger box (eV) | Forward and back there (eV) | In the first box (eV) |
| --- | --- | --- | --- |
| 1 | 0.000, -0.269, 0.147, 1.115, 1.152, 1.285, 0.361, -0.263, 0.005 | 1.285, 1.280 | 1.373, 1.375 |

In hop 1 the difference between the ends, or the band's dip below its start, changes by over 0.1 eV, so the vacancy relaxed differently in the larger box.

An Sr vacancy crosses the crystal within the (0 0 1) planes over 1.52 ± 0.09 eV. The error is the change in the limiting hop's own barrier in a larger box,
  though a way in more directions may need an earlier row's hop too, and share its error. It leaves out any change in that hop's height above the lowest vacancy, and the potential's own error. No chain of the hops tried crosses it in the third direction.

With no vacancies put in, no diffusion of Sr through the framework was resolved in 40 ps at up to 1125 K.

#### Hops of a Ca vacancy

Taking out one Ca ion leaves a cell of charge -2, by the nominal charges, and that was given to the potential. The box was 2×2×1 cells, with 240 sites and a width of 15.2 Å. All energies are differences at one charge. In P4bm the cell's 2 Ca sites are of 1 kind, with 1 distinct hop of up to 6.5 Å. All were calculated. A longer hop, or a way through another element's sites, can be easier, so the barriers below are upper bounds in that respect.

For each hop both ends were relaxed, and a band of seven images between them was relaxed with its highest image climbing to the saddle, until no nudged force was over 0.03 eV/Å. Each band follows, with the moving ion's fractional coordinates. Energies are measured from the lowest point of all the bands, which is the vacancy's lowest form and can lie between two sites. A band can settle on a ridge or fail to converge, so those that failed, and those within 0.25 eV of the highest crossing, were tried twice more from other starts. The lowest is kept.

Hop 1 takes the ion from the site of atom 38 in cell [−1 −1 0] to that of atom 37. At the highest image its neighbours are Cl at 2.48, Cl at 2.67, Cl at 2.69, Cl at 2.75, Cl at 2.81, Cs at 3.51 Å. The tries that converged had saddles at 2.021, 2.274 and 1.925 eV.

| Path (Å) | x | y | z | Energy (eV) |
| --- | --- | --- | --- | --- |
| 0.00 | -0.497 | -0.499 | 0.168 | 0.033 |
| 2.66 | -0.495 | -0.496 | 0.167 | 0.021 |
| 5.32 | -0.487 | -0.488 | 0.167 | 0.262 |
| 7.97 | -0.448 | -0.430 | 0.163 | 0.848 |
| 10.61 | -0.344 | -0.162 | 0.135 | 1.885 |
| 13.27 | -0.306 | -0.131 | 0.135 | 1.925 |
| 15.71 | -0.064 | -0.047 | 0.163 | 0.889 |
| 18.16 | -0.008 | -0.010 | 0.167 | 0.000 |
| 20.63 | -0.002 | -0.002 | 0.168 | 0.034 |

A hop's forward barrier is its saddle less its start, and its backward one the saddle less its end. The last column is the furthest that any other atom ends from where it began, which is large when the hop rearranges its surroundings.

| Hop | Length (Å) | Start (eV) | Saddle (eV) | End (eV) | Forward (eV) | Back (eV) | Steps | Others move (Å) |
| --- | --- | --- | --- | --- | --- | --- | --- | --- |
| 1 | 5.38 | 0.033 | 1.925 | 0.034 | 1.892 | 1.891 | 248 | 0.42 |

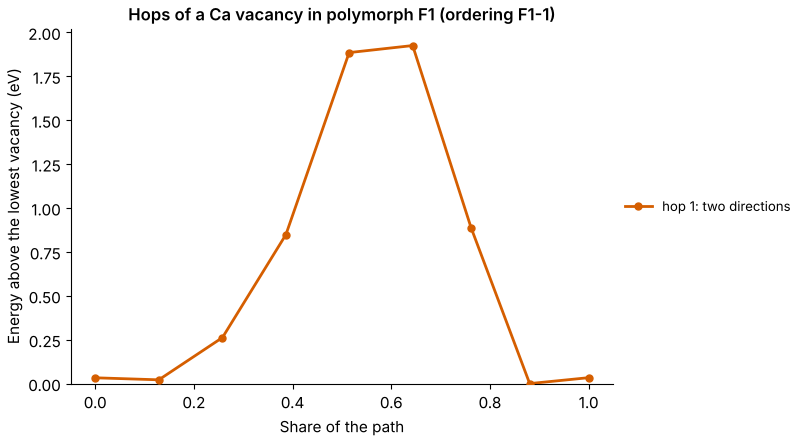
The energy along 1 hop of a Ca vacancy in polymorph F1 (ordering F1-1), with a point for each image of the band.

The ends also give a vacancy's energy on each kind of site. Where the lowest and highest differ, the vacancy can relax in more than one way.

| Atoms | Lowest end (eV) | Highest end (eV) |
| --- | --- | --- |
| 37 and 38 | 0.033 | 0.034 |

An easy hop may only rattle a vacancy between two sites. So the hops and their copies under the symmetry were added in order of their saddles, until they joined a site to its own image in another cell. That saddle, measured from the lowest vacancy, is the barrier to crossing the crystal.

| Crosses | Barrier (eV) | Set by hop |
| --- | --- | --- |
| within the (0 0 1) planes | 1.925 | 1 |

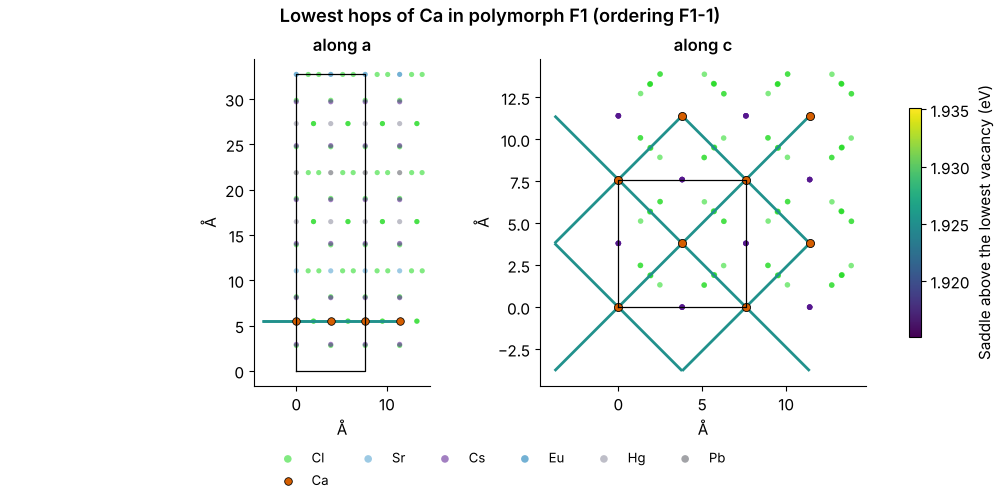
The Ca sites of polymorph F1 (ordering F1-1) (outlined) and the hops between them whose saddles lie at most 1.93 eV above the lowest vacancy, drawn as straight lines and coloured by that height. They cross the crystal within the (0 0 1) planes. The black outline is the smallest cell (a, b, c = 7.60, 7.60, 32.76 Å; α, β, γ = 90°, 90°, 90°), whose axes needn't be the conventional cell's. Hops that overlap in projection may lie at different depths.

A vacancy's strain and charge reach its images, so the limiting hop was found again in 3×3×1 cells (540 sites, 22.8 Å wide). The largest of the changes in a hop's forward barrier, its backward barrier and its saddle's height above the band's lowest point is taken as the error, or 0.01 eV if it's less.

| Hop | The band's energies in the larger box (eV) | Forward and back there (eV) | In the first box (eV) |
| --- | --- | --- | --- |
| 1 | 0.000, -0.206, 0.727, 1.705, 1.722, 1.655, 0.619, -0.170, -0.006 | 1.722, 1.728 | 1.892, 1.891 |

In hop 1 the difference between the ends, or the band's dip below its start, changes by over 0.1 eV, so the vacancy relaxed differently in the larger box.

A Ca vacancy crosses the crystal within the (0 0 1) planes over 1.93 ± 0.17 eV. The error is the change in the limiting hop's own barrier in a larger box,
  though a way in more directions may need an earlier row's hop too, and share its error. It leaves out any change in that hop's height above the lowest vacancy, and the potential's own error. No chain of the hops tried crosses it in the third direction.

With no vacancies put in, no diffusion of Ca through the framework was resolved in 40 ps at up to 1125 K.

#### Hops of an Eu vacancy

Taking out one Eu ion leaves a cell of charge -2, by the nominal charges, and that was given to the potential. The box was 2×2×1 cells, with 240 sites and a width of 15.2 Å. All energies are differences at one charge. In P4bm the cell's 2 Eu sites are of 1 kind, with 1 distinct hop of up to 6.5 Å. All were calculated. A longer hop, or a way through another element's sites, can be easier, so the barriers below are upper bounds in that respect.

For each hop both ends were relaxed, and a band of seven images between them was relaxed with its highest image climbing to the saddle, until no nudged force was over 0.03 eV/Å. Each band follows, with the moving ion's fractional coordinates. Energies are measured from the lowest point of all the bands, which is the vacancy's lowest form and can lie between two sites. A band can settle on a ridge or fail to converge, so those that failed, and those within 0.25 eV of the highest crossing, were tried twice more from other starts. The lowest is kept.

Hop 1 takes the ion from the site of atom 54 in cell [0 0 0] to that of atom 53. At the highest image its neighbours are Cl at 2.71, Cl at 2.88, Cl at 2.89, Cl at 3.03, Cl at 3.13, Cl at 3.17 Å. The tries that converged had saddles at 1.359 and 1.390 eV.

| Path (Å) | x | y | z | Energy (eV) |
| --- | --- | --- | --- | --- |
| 0.00 | -0.003 | 0.002 | 0.999 | 0.064 |
| 2.13 | 0.011 | 0.019 | 0.999 | 0.069 |
| 4.26 | 0.078 | 0.085 | 1.004 | 0.888 |
| 6.39 | 0.295 | 0.189 | 1.023 | 1.302 |
| 8.54 | 0.319 | 0.236 | 1.020 | 1.275 |
| 10.73 | 0.330 | 0.304 | 1.017 | 1.359 |
| 13.02 | 0.429 | 0.446 | 1.001 | 0.659 |
| 15.30 | 0.484 | 0.495 | 1.000 | 0.000 |
| 17.57 | 0.498 | 0.504 | 0.999 | 0.063 |

A hop's forward barrier is its saddle less its start, and its backward one the saddle less its end. The last column is the furthest that any other atom ends from where it began, which is large when the hop rearranges its surroundings.

| Hop | Length (Å) | Start (eV) | Saddle (eV) | End (eV) | Forward (eV) | Back (eV) | Steps | Others move (Å) |
| --- | --- | --- | --- | --- | --- | --- | --- | --- |
| 1 | 5.38 | 0.064 | 1.359 | 0.063 | 1.295 | 1.296 | 330 | 0.64 |

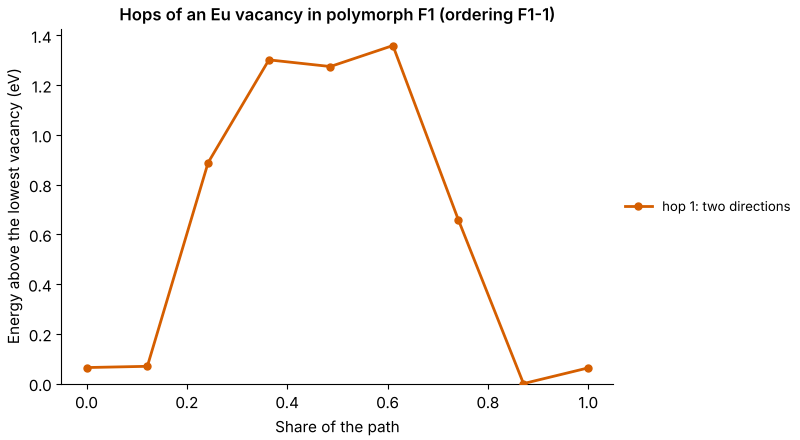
The energy along 1 hop of an Eu vacancy in polymorph F1 (ordering F1-1), with a point for each image of the band.

The ends also give a vacancy's energy on each kind of site. Where the lowest and highest differ, the vacancy can relax in more than one way.

| Atoms | Lowest end (eV) | Highest end (eV) |
| --- | --- | --- |
| 53 and 54 | 0.063 | 0.064 |

An easy hop may only rattle a vacancy between two sites. So the hops and their copies under the symmetry were added in order of their saddles, until they joined a site to its own image in another cell. That saddle, measured from the lowest vacancy, is the barrier to crossing the crystal.

| Crosses | Barrier (eV) | Set by hop |
| --- | --- | --- |
| within the (0 0 1) planes | 1.359 | 1 |

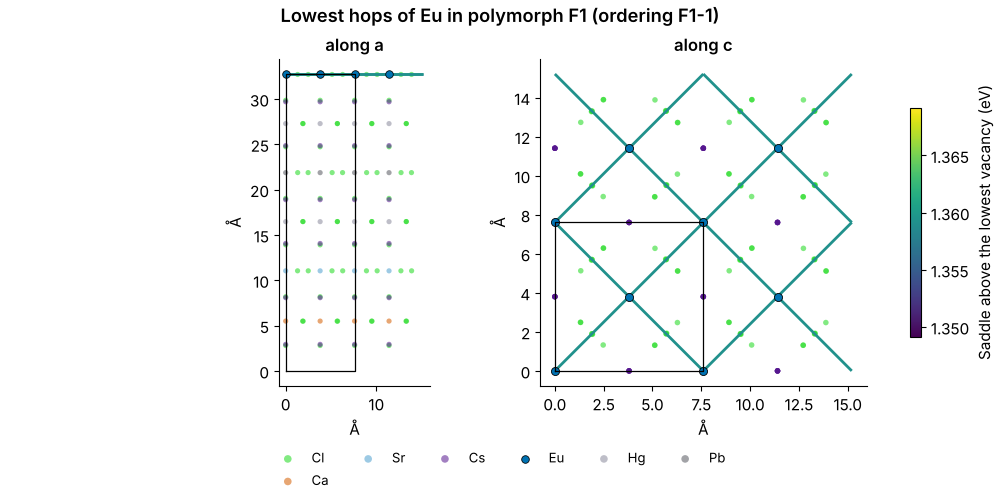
The Eu sites of polymorph F1 (ordering F1-1) (outlined) and the hops between them whose saddles lie at most 1.36 eV above the lowest vacancy, drawn as straight lines and coloured by that height. They cross the crystal within the (0 0 1) planes. The black outline is the smallest cell (a, b, c = 7.60, 7.60, 32.76 Å; α, β, γ = 90°, 90°, 90°), whose axes needn't be the conventional cell's. Hops that overlap in projection may lie at different depths.

A vacancy's strain and charge reach its images, so the limiting hop was found again in 3×3×1 cells (540 sites, 22.8 Å wide). The largest of the changes in a hop's forward barrier, its backward barrier and its saddle's height above the band's lowest point is taken as the error, or 0.01 eV if it's less.

| Hop | The band's energies in the larger box (eV) | Forward and back there (eV) | In the first box (eV) |
| --- | --- | --- | --- |
| 1 | 0.000, 0.002, 0.674, 1.259, 1.239, 1.238, 0.642, -0.095, -0.004 | 1.259, 1.263 | 1.295, 1.296 |

An Eu vacancy crosses the crystal within the (0 0 1) planes over 1.36 ± 0.04 eV. The error is the change in the limiting hop's own barrier in a larger box,
  though a way in more directions may need an earlier row's hop too, and share its error. It leaves out any change in that hop's height above the lowest vacancy, and the potential's own error. No chain of the hops tried crosses it in the third direction.

With no vacancies put in, no diffusion of Eu through the framework was resolved in 40 ps at up to 1125 K.

#### Hops of an Hg vacancy

Taking out one Hg ion leaves a cell of charge -2, by the nominal charges, and that was given to the potential. The box was 2×2×1 cells, with 240 sites and a width of 15.2 Å. All energies are differences at one charge. In P4bm the cell's 4 Hg sites are of 2 kinds, with 2 distinct hops of up to 6.5 Å. All were calculated. A longer hop, or a way through another element's sites, can be easier, so the barriers below are upper bounds in that respect.

For each hop both ends were relaxed, and a band of seven images between them was relaxed with its highest image climbing to the saddle, until no nudged force was over 0.03 eV/Å. Each band follows, with the moving ion's fractional coordinates. Energies are measured from the lowest point of all the bands, which is the vacancy's lowest form and can lie between two sites. A band can settle on a ridge or fail to converge, so those that failed, and those within 0.25 eV of the highest crossing, were tried twice more from other starts. The lowest is kept.

Hop 1 takes the ion from the site of atom 57 in cell [0 0 0] to that of atom 55. At the highest image its neighbours are Cl at 2.29, Cl at 2.43, Cl at 2.50, Cs at 3.68, Cs at 3.73, Cl at 3.85 Å. The tries that converged had saddles at 1.351, 1.226 and 1.413 eV.

| Path (Å) | x | y | z | Energy (eV) |
| --- | --- | --- | --- | --- |
| 0.00 | 0.002 | 0.001 | 0.833 | 0.177 |
| 1.33 | 0.019 | 0.019 | 0.833 | 0.078 |
| 2.63 | 0.055 | 0.053 | 0.835 | 0.130 |
| 3.94 | 0.109 | 0.103 | 0.850 | 0.481 |
| 5.22 | 0.184 | 0.172 | 0.860 | 0.845 |
| 6.49 | 0.264 | 0.250 | 0.866 | 1.226 |
| 8.09 | 0.362 | 0.353 | 0.855 | 0.838 |
| 9.69 | 0.438 | 0.436 | 0.836 | 0.392 |
| 11.29 | 0.498 | 0.498 | 0.833 | 0.176 |

Hop 2 takes the ion from the site of atom 58 in cell [−1 −1 0] to that of atom 56. At the highest image its neighbours are Cl at 2.36, Cl at 2.50, Cl at 2.57, Cl at 2.65, Cl at 3.42, Cs at 3.48 Å. The tries that converged had saddles at 1.367, 1.269 and 1.392 eV.

| Path (Å) | x | y | z | Energy (eV) |
| --- | --- | --- | --- | --- |
| 0.00 | -0.498 | -0.498 | 0.502 | 0.167 |
| 1.39 | -0.461 | -0.453 | 0.503 | 0.210 |
| 2.81 | -0.441 | -0.367 | 0.502 | 0.511 |
| 4.25 | -0.419 | -0.280 | 0.498 | 0.863 |
| 5.71 | -0.370 | -0.176 | 0.484 | 1.269 |
| 7.39 | -0.221 | -0.106 | 0.493 | 0.846 |
| 9.08 | -0.097 | -0.067 | 0.500 | 0.374 |
| 10.77 | -0.039 | -0.039 | 0.502 | 0.000 |
| 12.49 | -0.002 | -0.002 | 0.502 | 0.166 |

A hop's forward barrier is its saddle less its start, and its backward one the saddle less its end. The last column is the furthest that any other atom ends from where it began, which is large when the hop rearranges its surroundings.

| Hop | Length (Å) | Start (eV) | Saddle (eV) | End (eV) | Forward (eV) | Back (eV) | Steps | Others move (Å) |
| --- | --- | --- | --- | --- | --- | --- | --- | --- |
| 1 | 5.38 | 0.177 | 1.226 | 0.176 | 1.049 | 1.050 | 101 | 0.48 |
| 2 | 5.38 | 0.167 | 1.269 | 0.166 | 1.102 | 1.103 | 140 | 0.48 |

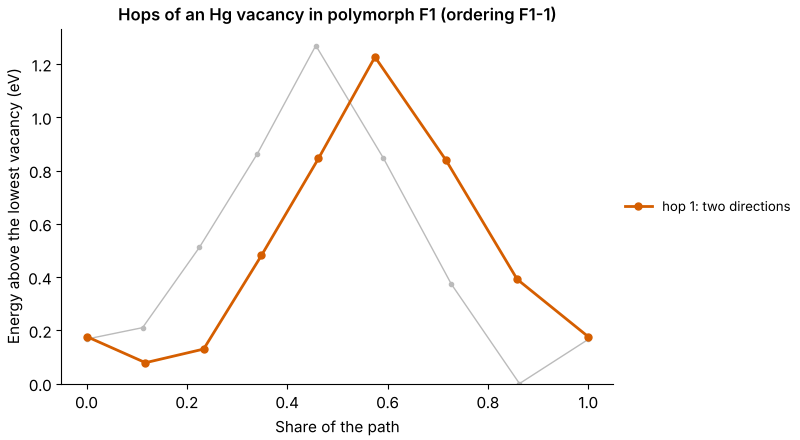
The energy along 2 hops of an Hg vacancy in polymorph F1 (ordering F1-1), with a point for each image of the band. The coloured ones are those that first open a way across the crystal.

The ends also give a vacancy's energy on each kind of site. Where the lowest and highest differ, the vacancy can relax in more than one way.

| Atoms | Lowest end (eV) | Highest end (eV) |
| --- | --- | --- |
| 56 and 58 | 0.166 | 0.167 |
| 55 and 57 | 0.176 | 0.177 |

An easy hop may only rattle a vacancy between two sites. So the hops and their copies under the symmetry were added in order of their saddles, until they joined a site to its own image in another cell. That saddle, measured from the lowest vacancy, is the barrier to crossing the crystal.

| Crosses | Barrier (eV) | Set by hop |
| --- | --- | --- |
| within the (0 0 1) planes | 1.226 | 1 |

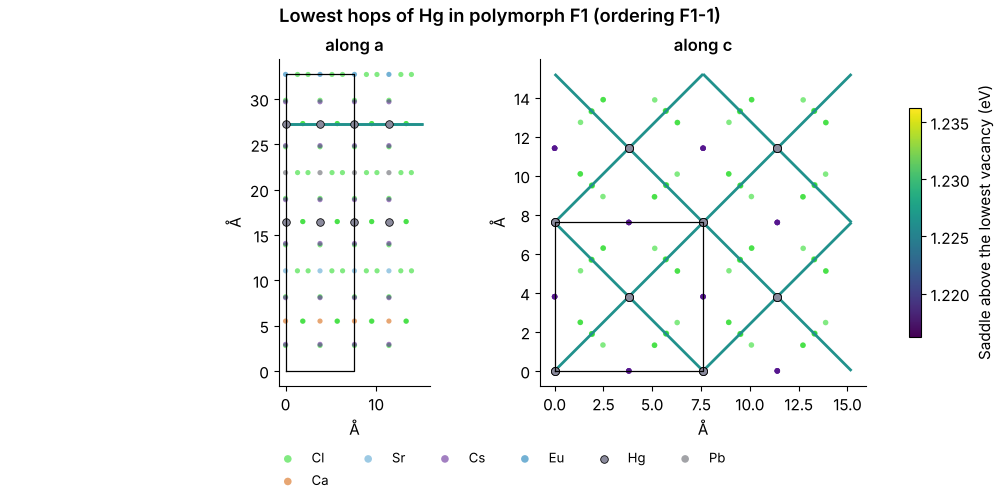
The Hg sites of polymorph F1 (ordering F1-1) (outlined) and the hops between them whose saddles lie at most 1.23 eV above the lowest vacancy, drawn as straight lines and coloured by that height. They cross the crystal within the (0 0 1) planes. The black outline is the smallest cell (a, b, c = 7.60, 7.60, 32.76 Å; α, β, γ = 90°, 90°, 90°), whose axes needn't be the conventional cell's. Hops that overlap in projection may lie at different depths.

An Hg vacancy crosses the crystal within the (0 0 1) planes over 1.23 eV. No chain of the hops tried crosses it in the third direction.

With no vacancies put in, no diffusion of Hg through the framework was resolved in 40 ps at up to 1125 K.

#### Hops of a Pb vacancy

Taking out one Pb ion leaves a cell of charge -2, by the nominal charges, and that was given to the potential. The box was 2×2×1 cells, with 240 sites and a width of 15.2 Å. All energies are differences at one charge. In P4bm the cell's 2 Pb sites are of 1 kind, with 1 distinct hop of up to 6.5 Å. All were calculated. A longer hop, or a way through another element's sites, can be easier, so the barriers below are upper bounds in that respect.

For each hop both ends were relaxed, and a band of seven images between them was relaxed with its highest image climbing to the saddle, until no nudged force was over 0.03 eV/Å. Each band follows, with the moving ion's fractional coordinates. Energies are measured from the lowest point of all the bands, which is the vacancy's lowest form and can lie between two sites. A band can settle on a ridge or fail to converge, so those that failed, and those within 0.25 eV of the highest crossing, were tried twice more from other starts. The lowest is kept.

Hop 1 takes the ion from the site of atom 60 in cell [0 0 0] to that of atom 59. At the highest image its neighbours are Cl at 2.49, Cl at 2.61, Cl at 2.68, Cl at 3.25, Cs at 3.70, Cl at 3.81 Å. The tries that converged had saddles at 0.976 and 0.869 eV.

| Path (Å) | x | y | z | Energy (eV) |
| --- | --- | --- | --- | --- |
| 0.00 | 0.015 | 0.011 | 0.668 | 0.002 |
| 2.23 | 0.011 | 0.018 | 0.670 | 0.127 |
| 4.47 | 0.007 | 0.044 | 0.673 | 0.224 |
| 6.72 | 0.005 | 0.039 | 0.673 | 0.125 |
| 8.95 | 0.042 | 0.169 | 0.660 | 0.666 |
| 11.16 | 0.140 | 0.252 | 0.642 | 0.869 |
| 13.46 | 0.229 | 0.320 | 0.645 | 0.839 |
| 15.76 | 0.436 | 0.438 | 0.667 | 0.433 |
| 18.05 | 0.491 | 0.486 | 0.668 | 0.000 |

A hop's forward barrier is its saddle less its start, and its backward one the saddle less its end. The last column is the furthest that any other atom ends from where it began, which is large when the hop rearranges its surroundings.

| Hop | Length (Å) | Start (eV) | Saddle (eV) | End (eV) | Forward (eV) | Back (eV) | Steps | Others move (Å) |
| --- | --- | --- | --- | --- | --- | --- | --- | --- |
| 1 | 5.38 | 0.002 | 0.869 | 0.000 | 0.867 | 0.869 | 185 | 0.29 |

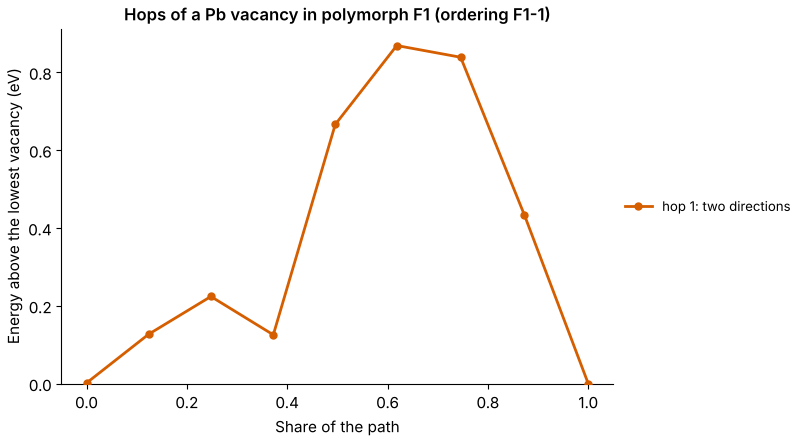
The energy along 1 hop of a Pb vacancy in polymorph F1 (ordering F1-1), with a point for each image of the band.

The ends also give a vacancy's energy on each kind of site. Where the lowest and highest differ, the vacancy can relax in more than one way.

| Atoms | Lowest end (eV) | Highest end (eV) |
| --- | --- | --- |
| 59 and 60 | 0.000 | 0.002 |

An easy hop may only rattle a vacancy between two sites. So the hops and their copies under the symmetry were added in order of their saddles, until they joined a site to its own image in another cell. That saddle, measured from the lowest vacancy, is the barrier to crossing the crystal.

| Crosses | Barrier (eV) | Set by hop |
| --- | --- | --- |
| within the (0 0 1) planes | 0.869 | 1 |

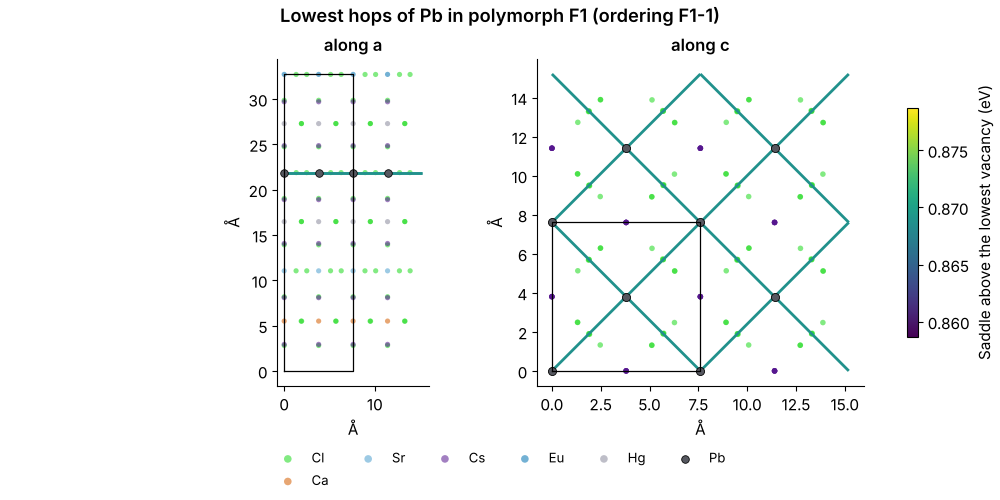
The Pb sites of polymorph F1 (ordering F1-1) (outlined) and the hops between them whose saddles lie at most 0.87 eV above the lowest vacancy, drawn as straight lines and coloured by that height. They cross the crystal within the (0 0 1) planes. The black outline is the smallest cell (a, b, c = 7.60, 7.60, 32.76 Å; α, β, γ = 90°, 90°, 90°), whose axes needn't be the conventional cell's. Hops that overlap in projection may lie at different depths.

A vacancy's strain and charge reach its images, so the limiting hop was found again in 3×3×1 cells (540 sites, 22.8 Å wide). The largest of the changes in a hop's forward barrier, its backward barrier and its saddle's height above the band's lowest point is taken as the error, or 0.01 eV if it's less.

| Hop | The band's energies in the larger box (eV) | Forward and back there (eV) | In the first box (eV) |
| --- | --- | --- | --- |
| 1 | 0.000, -0.223, 0.048, 0.596, 0.638, 0.709, 0.641, -0.009, 0.000 | 0.709, 0.709 | 0.867, 0.869 |

In hop 1 the difference between the ends, or the band's dip below its start, changes by over 0.1 eV, so the vacancy relaxed differently in the larger box.

A Pb vacancy crosses the crystal within the (0 0 1) planes over 0.87 ± 0.16 eV. The error is the change in the limiting hop's own barrier in a larger box,
  though a way in more directions may need an earlier row's hop too, and share its error. It leaves out any change in that hop's height above the lowest vacancy, and the potential's own error. No chain of the hops tried crosses it in the third direction.

With no vacancies put in, no diffusion of Pb through the framework was resolved in 40 ps at up to 1125 K.

#### Diffusion of Cl with vacancies

A perfect crystal this small has no vacancies, so 3 of its 144 Cl ions were taken out, the first at random and the rest far from it, and the cell was given a charge of +3. That stands for a doped sample whose dopants don't trap the vacancies. Each run had the lattice of the perfect crystal at its temperature, settled for 10 ps and was followed for 120 ps. D is a sixth of the slope of the mean squared displacement, between a tenth and four tenths of the run, with an error from resampling the ions. A hop is a move of over 1.8 Å in 2 ps. A run counts if under a tenth of the other atoms ended over 2 Å from where they began, and either D is over three times its error with ten ions beyond 2 Å, or over twice its error with five beyond 6 Å.

| Time (ps) | 300 K (Å²) | 510 K (Å²) | 710 K (Å²) | 920 K (Å²) | 1120 K (Å²) |
| --- | --- | --- | --- | --- | --- |
| 0.1 | 0.127 | 0.221 | 0.314 | 0.402 | 0.484 |
| 0.2 | 0.258 | 0.455 | 0.650 | 0.833 | 0.990 |
| 0.3 | 0.284 | 0.523 | 0.763 | 0.998 | 1.226 |
| 0.6 | 0.329 | 0.627 | 0.924 | 1.225 | 1.699 |
| 1.1 | 0.305 | 0.624 | 0.974 | 1.343 | 2.157 |
| 2.0 | 0.318 | 0.666 | 1.053 | 1.439 | 2.762 |
| 3.7 | 0.328 | 0.730 | 1.165 | 1.603 | 3.738 |
| 6.6 | 0.339 | 0.795 | 1.307 | 1.896 | 5.439 |
| 12.0 | 0.352 | 0.873 | 1.509 | 2.444 | 8.216 |
| 18.0 | 0.381 | 0.950 | 1.828 | 3.025 | 11.581 |
| 24.0 | 0.379 | 0.988 | 2.070 | 3.570 | 14.421 |
| 30.0 | 0.404 | 1.034 | 2.330 | 4.098 | 17.084 |
| 36.0 | 0.416 | 1.112 | 2.494 | 4.756 | 19.661 |
| 42.0 | 0.401 | 1.162 | 2.729 | 5.118 | 22.609 |
| 48.0 | 0.407 | 1.188 | 2.877 | 5.771 | 25.482 |

The Nernst–Einstein conductivity is σ = n q² D / kT, which takes the ions to move independently. The second conductivity uses the displacement of all the ions together over 5 ps, which includes their correlations but is noisier, and counts hops that are later undone. Where under two ions went beyond 6 Å, the motion may be only local, and both are upper limits.

| T (K) | Hops | Ions beyond 2 Å | Beyond 6 Å | Other atoms moved (%) | D (cm²/s) | Principal values of D (cm²/s) | σ, independent (S/cm) | σ, together (S/cm) |
| --- | --- | --- | --- | --- | --- | --- | --- | --- |
| 300 | 6 | 2 | 0 | 0 | not resolved |  |  |  |
| 510 | 42 | 5 | 0 | 0 | not resolved |  |  |  |
| 710 | 116 | 30 | 2 | 0 | 6.28e-7 ± 1.79e-7 | 8.41e-7, 5.58e-7, 4.84e-7 | 2.78e-2 | 1.07e-1 ± 2.29e-2 |
| 920 | 223 | 47 | 12 | 0 | 1.52e-6 ± 2.87e-7 | 1.96e-6, 1.51e-6, 1.10e-6 | 5.07e-2 | 1.91e-1 ± 4.03e-2 |
| 1120 | 1204 | 77 | 58 | 23 | not given |  |  |  |

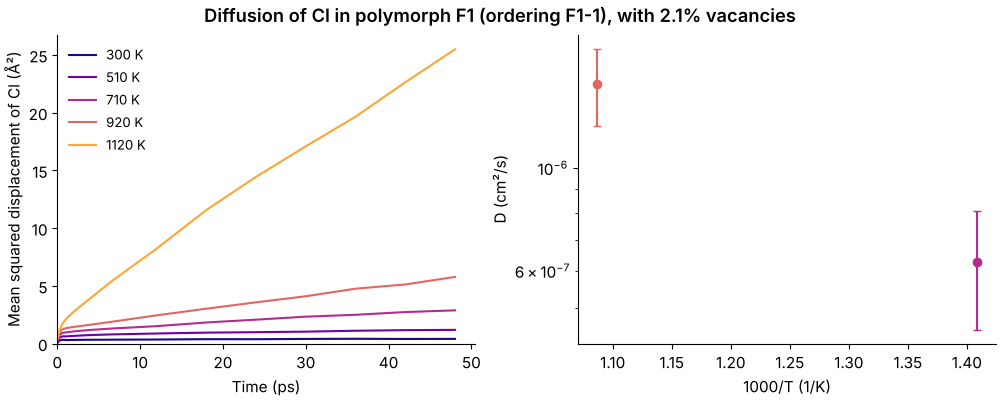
The mean squared displacement of Cl in polymorph F1 (ordering F1-1) with 2.1% of its sites empty, and its diffusion coefficient against inverse temperature in the runs with a resolved D and an intact framework.

At 920 K the slope is 0.09135 Å²/ps, so D = 0.09135/6 Å²/ps = 1.52 × 10⁻⁶ cm²/s. There n = 141/8562 Å³ = 1.65 × 10²² cm⁻³, q = e and kT = 0.0793 eV. So σ = 1.65 × 10²² × 1.602 × 10⁻¹⁹ × 1.52 × 10⁻⁶ / 0.0793 = 5.07 × 10⁻² S/cm.

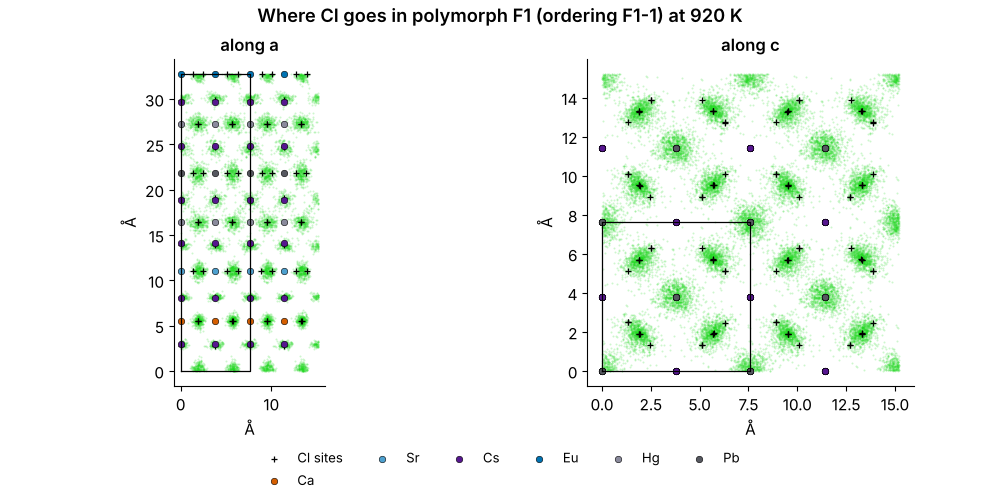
The positions that Cl took in polymorph F1 (ordering F1-1) at 920 K (small dots), from 41 frames folded into one cell and repeated. Crosses are its sites at rest, and circles the other atoms.

With 3 vacancies on 144 Cl sites (2.1%), Cl has a D of 1.5 × 10⁻⁶ cm²/s at 920 K, which by Nernst and Einstein is a conductivity of 5.1 × 10⁻² S/cm. Under three of the runs that count showed ions travelling beyond 6 Å, which is too few for an activation energy. The number of vacancies was chosen and not calculated.

The bands of polymorph F1 (ordering F1-1) start from the undistorted cell, and after molecular dynamics at 300 K the crystal relaxes to a form 1.2 meV per atom below its undistorted cell, in which the barriers may differ.

### Ordering F1-441

#### The cell

The hops below are between the numbered atoms of the cell as the potential relaxed it.

Relaxed again in the learned potential, the cell has 60 atoms, with a = 7.604, b = 7.607 and c = 33.255 Å, α = 90.0°, β = 90.0° and γ = 90.0°. Its volume is 32.062 Å³ per atom, 0.5% less than in r²SCAN+rVV10. This is the smallest cell with its shortest edges, and all directions below refer to it.

(This table is printed above, under “Molecular dynamics of Cs6SrCaEuHg2PbCl18, polymorph F1”.)

Hops of up to 6.5 Å don't join the Ca sites into any path across the crystal. Longer ones weren't tried.

With no vacancies put in, no diffusion of Ca through the framework was resolved in 40 ps at up to 1175 K.

Hops of up to 6.5 Å don't join the Eu sites into any path across the crystal. Longer ones weren't tried.

With no vacancies put in, no diffusion of Eu through the framework was resolved in 40 ps at up to 1175 K.

#### Hops of a Cl vacancy

Taking out one Cl ion leaves a cell of charge +1, by the nominal charges, and that was given to the potential. The box was 2×2×1 cells, with 240 sites and a width of 15.2 Å. All energies are differences at one charge. In P1 the cell's 36 Cl sites are of 36 kinds, with 355 distinct hops of up to 6.5 Å. The shortest, and any others needed to join the sites, were calculated, 60 in all. A longer hop, or a way through another element's sites, can be easier, so the barriers below are upper bounds in that respect.

For each hop both ends were relaxed, and a band of seven images between them was relaxed with its highest image climbing to the saddle, until no nudged force was over 0.03 eV/Å. Each band follows, with the moving ion's fractional coordinates. Energies are measured from the lowest point of all the bands, which is the vacancy's lowest form and can lie between two sites. A band can settle on a ridge or fail to converge, so those that failed, and those within 0.25 eV of the highest crossing, were tried twice more from other starts. The lowest is kept.

Hop 1 takes the ion from the site of atom 26 in cell [0 1 0] to that of atom 5. At the highest image its neighbours are Hg at 2.36, Hg at 3.12, Cs at 3.70, Cs at 3.74, Cl at 3.80, Cl at 3.81 Å. The tries that converged had saddles at 0.470, 0.474 and 0.472 eV.

| Path (Å) | x | y | z | Energy (eV) |
| --- | --- | --- | --- | --- |
| 0.00 | 0.785 | 1.212 | 0.646 | 0.470 |
| 0.91 | 0.790 | 1.218 | 0.647 | 0.373 |
| 1.85 | 0.784 | 1.214 | 0.647 | 0.289 |
| 2.82 | 0.779 | 1.207 | 0.647 | 0.144 |
| 3.80 | 0.774 | 1.200 | 0.646 | 0.109 |
| 4.80 | 0.772 | 1.201 | 0.646 | 0.181 |
| 5.77 | 0.772 | 1.199 | 0.646 | 0.161 |
| 6.71 | 0.774 | 1.197 | 0.646 | 0.045 |
| 7.63 | 0.779 | 1.193 | 0.643 | 0.000 |

Hop 2 takes the ion from the site of atom 8 in cell [1 0 0] to that of atom 5. At the highest image its neighbours are Hg at 2.36, Hg at 3.11, Cs at 3.73, Cs at 3.75, Cl at 3.80, Cl at 3.81 Å. The tries that converged had saddles at 0.471, 0.473 and 0.472 eV.

| Path (Å) | x | y | z | Energy (eV) |
| --- | --- | --- | --- | --- |
| 0.00 | 1.214 | 0.789 | 0.647 | 0.471 |
| 0.92 | 1.209 | 0.783 | 0.647 | 0.376 |
| 1.82 | 1.216 | 0.789 | 0.647 | 0.296 |
| 2.71 | 1.220 | 0.794 | 0.646 | 0.170 |
| 3.60 | 1.226 | 0.800 | 0.646 | 0.142 |
| 4.49 | 1.228 | 0.799 | 0.647 | 0.203 |
| 5.37 | 1.228 | 0.801 | 0.646 | 0.162 |
| 6.22 | 1.226 | 0.802 | 0.646 | 0.042 |
| 7.07 | 1.221 | 0.807 | 0.643 | 0.001 |

Hop 3 takes the ion from the site of atom 23 in cell [0 0 0] to that of atom 1. At the highest image its neighbours are Hg at 2.35, Hg at 3.11, Cs at 3.58, Cs at 3.70, Cl at 3.74, Cl at 3.77 Å. The tries that converged had saddles at 0.476, 0.402 and 0.473 eV.

| Path (Å) | x | y | z | Energy (eV) |
| --- | --- | --- | --- | --- |
| 0.00 | 0.705 | 0.694 | 0.641 | 0.334 |
| 0.53 | 0.714 | 0.698 | 0.644 | 0.330 |
| 1.06 | 0.718 | 0.701 | 0.647 | 0.364 |
| 1.59 | 0.721 | 0.703 | 0.648 | 0.402 |
| 2.06 | 0.723 | 0.704 | 0.648 | 0.361 |
| 2.53 | 0.723 | 0.706 | 0.647 | 0.315 |
| 3.02 | 0.721 | 0.708 | 0.647 | 0.308 |
| 3.53 | 0.719 | 0.712 | 0.648 | 0.299 |
| 4.03 | 0.718 | 0.716 | 0.651 | 0.293 |

Hop 4 takes the ion from the site of atom 23 in cell [0 0 0] to that of atom 19. At the highest image its neighbours are Hg at 2.36, Hg at 3.10, Cs at 3.66, Cs at 3.69, Cl at 3.80, Cl at 3.80 Å. The tries that converged had saddles at 0.478, 0.479 and 0.479 eV.

| Path (Å) | x | y | z | Energy (eV) |
| --- | --- | --- | --- | --- |
| 0.00 | 0.308 | 0.312 | 0.635 | 0.411 |
| 0.35 | 0.301 | 0.305 | 0.638 | 0.402 |
| 0.70 | 0.297 | 0.301 | 0.641 | 0.396 |
| 1.08 | 0.295 | 0.299 | 0.642 | 0.358 |
| 1.47 | 0.293 | 0.297 | 0.643 | 0.319 |
| 1.88 | 0.289 | 0.294 | 0.646 | 0.327 |
| 2.29 | 0.287 | 0.292 | 0.647 | 0.376 |
| 2.68 | 0.286 | 0.291 | 0.648 | 0.446 |
| 3.08 | 0.285 | 0.290 | 0.648 | 0.478 |

Hop 5 takes the ion from the site of atom 12 in cell [0 1 0] to that of atom 8. At the highest image its neighbours are Hg at 2.42, Hg at 3.08, Cs at 3.48, Cs at 3.48, Cl at 3.84, Cl at 3.86 Å. The tries that converged had saddles at 0.834, 0.827 and 0.830 eV.

| Path (Å) | x | y | z | Energy (eV) |
| --- | --- | --- | --- | --- |
| 0.00 | 0.047 | 1.001 | 0.742 | 0.005 |
| 1.13 | 0.076 | 0.983 | 0.740 | 0.080 |
| 2.27 | 0.087 | 0.973 | 0.738 | 0.133 |
| 3.41 | 0.099 | 0.951 | 0.736 | 0.265 |
| 4.55 | 0.106 | 0.938 | 0.735 | 0.448 |
| 5.71 | 0.142 | 0.886 | 0.727 | 0.597 |
| 6.87 | 0.203 | 0.817 | 0.705 | 0.723 |
| 8.01 | 0.203 | 0.804 | 0.700 | 0.771 |
| 9.11 | 0.207 | 0.801 | 0.697 | 0.827 |

Hop 6 takes the ion from the site of atom 26 in cell [−1 0 0] to that of atom 12. At the highest image its neighbours are Hg at 2.42, Hg at 3.07, Cs at 3.48, Cs at 3.49, Cl at 3.82, Cl at 3.85 Å. The tries that converged had saddles at 0.826, 0.827 and 0.863 eV.

| Path (Å) | x | y | z | Energy (eV) |
| --- | --- | --- | --- | --- |
| 0.00 | -0.208 | 0.203 | 0.695 | 0.826 |
| 1.26 | -0.203 | 0.198 | 0.700 | 0.758 |
| 2.55 | -0.136 | 0.127 | 0.727 | 0.683 |
| 3.85 | -0.100 | 0.072 | 0.736 | 0.495 |
| 5.16 | -0.088 | 0.041 | 0.737 | 0.277 |
| 6.47 | -0.085 | 0.025 | 0.737 | 0.288 |
| 7.77 | -0.087 | 0.025 | 0.738 | 0.172 |
| 9.05 | -0.077 | 0.018 | 0.740 | 0.110 |
| 10.32 | -0.049 | 0.000 | 0.743 | 0.004 |

Hop 7 takes the ion from the site of atom 30 in cell [0 0 0] to that of atom 19. At the highest image its neighbours are Hg at 2.41, Hg at 3.08, Cs at 3.49, Cs at 3.49, Cl at 3.82, Cl at 3.82 Å. The tries that converged had saddles at 0.833, 0.817 and 0.815 eV.

| Path (Å) | x | y | z | Energy (eV) |
| --- | --- | --- | --- | --- |
| 0.00 | 0.447 | 0.454 | 0.743 | 0.413 |
| 1.01 | 0.432 | 0.441 | 0.741 | 0.494 |
| 2.04 | 0.427 | 0.435 | 0.738 | 0.543 |
| 3.08 | 0.428 | 0.436 | 0.739 | 0.450 |
| 4.12 | 0.406 | 0.412 | 0.737 | 0.454 |
| 5.15 | 0.346 | 0.355 | 0.720 | 0.609 |
| 6.17 | 0.304 | 0.313 | 0.703 | 0.733 |
| 7.19 | 0.302 | 0.311 | 0.704 | 0.798 |
| 8.20 | 0.291 | 0.296 | 0.693 | 0.815 |

Hop 8 takes the ion from the site of atom 22 in cell [0 0 0] to that of atom 5. At the highest image its neighbours are Hg at 2.38, Cs at 3.39, Cs at 3.41, Cl at 3.57, Cl at 3.65, Cl at 3.65 Å. The tries that converged had saddles at 0.590, 0.593 and 0.558 eV.

| Path (Å) | x | y | z | Energy (eV) |
| --- | --- | --- | --- | --- |
| 0.00 | 0.785 | 0.786 | 0.519 | 0.459 |
| 0.46 | 0.793 | 0.790 | 0.525 | 0.457 |
| 0.92 | 0.806 | 0.801 | 0.534 | 0.482 |
| 1.38 | 0.827 | 0.821 | 0.544 | 0.532 |
| 1.84 | 0.852 | 0.847 | 0.554 | 0.558 |
| 2.25 | 0.878 | 0.872 | 0.562 | 0.543 |
| 2.66 | 0.901 | 0.896 | 0.567 | 0.524 |
| 3.08 | 0.919 | 0.915 | 0.569 | 0.519 |
| 3.50 | 0.927 | 0.927 | 0.571 | 0.537 |

Hop 9 takes the ion from the site of atom 30 in cell [0 0 0] to that of atom 1. At the highest image its neighbours are Hg at 2.41, Hg at 3.08, Cs at 3.48, Cs at 3.49, Cl at 3.84, Cl at 3.85 Å. The tries that converged had saddles at 0.830 and 0.817 eV.

| Path (Å) | x | y | z | Energy (eV) |
| --- | --- | --- | --- | --- |
| 0.00 | 0.534 | 0.535 | 0.744 | 0.333 |
| 1.18 | 0.557 | 0.553 | 0.741 | 0.411 |
| 2.38 | 0.567 | 0.560 | 0.738 | 0.467 |
| 3.58 | 0.565 | 0.561 | 0.739 | 0.376 |
| 4.78 | 0.579 | 0.589 | 0.738 | 0.265 |
| 5.98 | 0.642 | 0.637 | 0.723 | 0.511 |
| 7.20 | 0.693 | 0.686 | 0.705 | 0.665 |
| 8.43 | 0.696 | 0.687 | 0.706 | 0.794 |
| 9.67 | 0.709 | 0.705 | 0.694 | 0.817 |

Hop 10 takes the ion from the site of atom 5 in cell [−1 −1 0] to that of atom 4. At the highest image its neighbours are Hg at 2.40, Hg at 3.17, Cs at 3.55, Cs at 3.55, Cl at 3.64, Cl at 3.65 Å. The tries that converged had saddles at 0.558, 0.527 and 0.554 eV.

| Path (Å) | x | y | z | Energy (eV) |
| --- | --- | --- | --- | --- |
| 0.00 | 0.076 | 0.079 | 0.570 | 0.527 |
| 0.80 | 0.073 | 0.091 | 0.569 | 0.452 |
| 1.59 | 0.075 | 0.099 | 0.568 | 0.351 |
| 2.40 | 0.107 | 0.132 | 0.563 | 0.344 |
| 3.21 | 0.157 | 0.182 | 0.547 | 0.341 |
| 4.02 | 0.191 | 0.220 | 0.529 | 0.259 |
| 4.82 | 0.199 | 0.231 | 0.519 | 0.258 |
| 5.63 | 0.207 | 0.224 | 0.520 | 0.359 |
| 6.44 | 0.215 | 0.217 | 0.519 | 0.459 |

Hop 11 takes the ion from the site of atom 33 in cell [1 0 0] to that of atom 5. At the highest image its neighbours are Hg at 2.41, Hg at 3.14, Cl at 3.55, Cs at 3.59, Cs at 3.59, Cl at 3.65 Å. The tries that converged had saddles at 0.524, 0.589 and 0.524 eV.

| Path (Å) | x | y | z | Energy (eV) |
| --- | --- | --- | --- | --- |
| 0.00 | 1.216 | 0.785 | 0.518 | 0.475 |
| 0.84 | 1.217 | 0.786 | 0.519 | 0.388 |
| 1.66 | 1.222 | 0.793 | 0.522 | 0.318 |
| 2.46 | 1.205 | 0.806 | 0.534 | 0.355 |
| 3.25 | 1.165 | 0.841 | 0.551 | 0.436 |
| 4.06 | 1.112 | 0.890 | 0.565 | 0.404 |
| 4.86 | 1.068 | 0.931 | 0.571 | 0.354 |
| 5.66 | 1.067 | 0.936 | 0.571 | 0.425 |
| 6.46 | 1.067 | 0.937 | 0.571 | 0.524 |

Hop 12 takes the ion from the site of atom 23 in cell [0 0 0] to that of atom 22. At the highest image its neighbours are Hg at 2.40, Hg at 3.17, Cl at 3.58, Cs at 3.60, Cs at 3.61, Cl at 3.67 Å. The tries that converged had saddles at 0.523, 0.646 and 0.637 eV.

| Path (Å) | x | y | z | Energy (eV) |
| --- | --- | --- | --- | --- |
| 0.00 | 0.562 | 0.561 | 0.572 | 0.523 |
| 1.70 | 0.600 | 0.582 | 0.568 | 0.450 |
| 3.38 | 0.702 | 0.682 | 0.537 | 0.424 |
| 5.05 | 0.725 | 0.706 | 0.516 | 0.399 |
| 6.70 | 0.708 | 0.723 | 0.517 | 0.417 |
| 8.35 | 0.698 | 0.733 | 0.519 | 0.174 |
| 9.98 | 0.703 | 0.727 | 0.523 | 0.270 |
| 11.63 | 0.752 | 0.753 | 0.518 | 0.405 |
| 13.27 | 0.782 | 0.784 | 0.515 | 0.293 |

Hop 13 takes the ion from the site of atom 23 in cell [0 0 0] to that of atom 15. At the highest image its neighbours are Hg at 2.40, Hg at 3.20, Cs at 3.57, Cs at 3.58, Cl at 3.67, Cl at 3.67 Å. The tries that converged had saddles at 0.524, 0.524 and 0.525 eV.

| Path (Å) | x | y | z | Energy (eV) |
| --- | --- | --- | --- | --- |
| 0.00 | 0.572 | 0.428 | 0.571 | 0.524 |
| 1.51 | 0.571 | 0.409 | 0.570 | 0.344 |
| 3.03 | 0.574 | 0.405 | 0.570 | 0.133 |
| 4.56 | 0.663 | 0.317 | 0.548 | 0.099 |
| 6.10 | 0.702 | 0.271 | 0.520 | 0.028 |
| 7.63 | 0.700 | 0.274 | 0.522 | 0.281 |
| 9.18 | 0.714 | 0.289 | 0.523 | 0.437 |
| 10.73 | 0.730 | 0.303 | 0.521 | 0.285 |
| 12.27 | 0.715 | 0.287 | 0.520 | 0.479 |

Hop 14 takes the ion from the site of atom 33 in cell [0 0 0] to that of atom 23. At the highest image its neighbours are Hg at 2.40, Hg at 3.20, Cs at 3.56, Cs at 3.58, Cl at 3.67, Cl at 3.67 Å. The tries that converged had saddles at 0.526, 0.523 and 0.526 eV.

| Path (Å) | x | y | z | Energy (eV) |
| --- | --- | --- | --- | --- |
| 0.00 | 0.231 | 0.770 | 0.509 | 0.494 |
| 1.32 | 0.236 | 0.765 | 0.508 | 0.413 |
| 2.63 | 0.272 | 0.730 | 0.514 | 0.391 |
| 3.92 | 0.293 | 0.732 | 0.519 | 0.169 |
| 5.25 | 0.300 | 0.729 | 0.523 | 0.022 |
| 6.60 | 0.343 | 0.681 | 0.549 | 0.127 |
| 7.96 | 0.422 | 0.602 | 0.569 | 0.175 |
| 9.30 | 0.432 | 0.592 | 0.570 | 0.359 |
| 10.61 | 0.429 | 0.576 | 0.571 | 0.523 |

Hop 15 takes the ion from the site of atom 15 in cell [0 1 0] to that of atom 5. At the highest image its neighbours are Hg at 2.41, Hg at 3.15, Cl at 3.55, Cs at 3.59, Cs at 3.60, Cl at 3.65 Å. The tries that converged had saddles at 0.592, 0.524 and 0.592 eV.

| Path (Å) | x | y | z | Energy (eV) |
| --- | --- | --- | --- | --- |
| 0.00 | 0.783 | 1.217 | 0.518 | 0.475 |
| 0.99 | 0.779 | 1.213 | 0.519 | 0.367 |
| 1.97 | 0.769 | 1.200 | 0.521 | 0.283 |
| 2.95 | 0.785 | 1.203 | 0.529 | 0.332 |
| 3.92 | 0.829 | 1.166 | 0.549 | 0.426 |
| 4.87 | 0.891 | 1.110 | 0.565 | 0.393 |
| 5.81 | 0.942 | 1.067 | 0.572 | 0.335 |
| 6.73 | 0.937 | 1.064 | 0.571 | 0.400 |
| 7.65 | 0.934 | 1.065 | 0.571 | 0.524 |

Hop 16 takes the ion from the site of atom 33 in cell [0 0 0] to that of atom 18. At the highest image its neighbours are Hg at 2.39, Hg at 3.16, Cs at 3.52, Cs at 3.53, Cl at 3.54, Cl at 3.71 Å. The tries that converged had saddles at 0.817, 0.815 and 0.816 eV.

| Path (Å) | x | y | z | Energy (eV) |
| --- | --- | --- | --- | --- |
| 0.00 | 0.288 | 0.716 | 0.484 | 0.815 |
| 0.79 | 0.298 | 0.714 | 0.476 | 0.795 |
| 1.56 | 0.307 | 0.716 | 0.473 | 0.724 |
| 2.34 | 0.341 | 0.688 | 0.458 | 0.693 |
| 3.12 | 0.387 | 0.642 | 0.443 | 0.551 |
| 3.89 | 0.438 | 0.599 | 0.434 | 0.397 |
| 4.66 | 0.470 | 0.578 | 0.432 | 0.358 |
| 5.43 | 0.457 | 0.571 | 0.432 | 0.438 |
| 6.18 | 0.452 | 0.558 | 0.432 | 0.525 |

Hop 17 takes the ion from the site of atom 18 in cell [0 0 0] to that of atom 15. At the highest image its neighbours are Hg at 2.39, Hg at 3.16, Cs at 3.52, Cs at 3.53, Cl at 3.55, Cl at 3.70 Å. The tries that converged had saddles at 0.965, 0.966 and 0.816 eV.

| Path (Å) | x | y | z | Energy (eV) |
| --- | --- | --- | --- | --- |
| 0.00 | 0.548 | 0.444 | 0.432 | 0.523 |
| 0.75 | 0.544 | 0.430 | 0.432 | 0.433 |
| 1.50 | 0.530 | 0.423 | 0.432 | 0.353 |
| 2.25 | 0.568 | 0.398 | 0.434 | 0.397 |
| 3.00 | 0.617 | 0.354 | 0.445 | 0.564 |
| 3.74 | 0.661 | 0.311 | 0.459 | 0.683 |
| 4.48 | 0.690 | 0.283 | 0.474 | 0.691 |
| 5.23 | 0.700 | 0.281 | 0.480 | 0.765 |
| 5.99 | 0.711 | 0.285 | 0.485 | 0.816 |

Hop 18 takes the ion from the site of atom 23 in cell [0 0 0] to that of atom 4. At the highest image its neighbours are Hg at 2.40, Hg at 3.17, Cl at 3.56, Cs at 3.61, Cs at 3.62, Cl at 3.67 Å. The tries that converged had saddles at 0.638, 0.528 and 0.527 eV.

| Path (Å) | x | y | z | Energy (eV) |
| --- | --- | --- | --- | --- |
| 0.00 | 0.439 | 0.443 | 0.572 | 0.527 |
| 1.58 | 0.431 | 0.455 | 0.571 | 0.420 |
| 3.18 | 0.407 | 0.428 | 0.570 | 0.248 |
| 4.80 | 0.307 | 0.327 | 0.542 | 0.205 |
| 6.42 | 0.272 | 0.296 | 0.519 | 0.030 |
| 8.07 | 0.271 | 0.290 | 0.515 | 0.248 |
| 9.72 | 0.246 | 0.247 | 0.510 | 0.407 |
| 11.38 | 0.248 | 0.248 | 0.509 | 0.284 |
| 13.04 | 0.232 | 0.233 | 0.510 | 0.480 |

Hop 19 takes the ion from the site of atom 22 in cell [0 0 0] to that of atom 18. At the highest image its neighbours are Hg at 2.39, Hg at 3.16, Cs at 3.50, Cs at 3.50, Cl at 3.53, Cl at 3.71 Å. The tries that converged had saddles at 0.959, 0.968 and 0.805 eV.

| Path (Å) | x | y | z | Energy (eV) |
| --- | --- | --- | --- | --- |
| 0.00 | 0.715 | 0.712 | 0.481 | 0.805 |
| 0.73 | 0.715 | 0.711 | 0.480 | 0.726 |
| 1.47 | 0.711 | 0.706 | 0.475 | 0.631 |
| 2.23 | 0.688 | 0.680 | 0.460 | 0.632 |
| 2.98 | 0.645 | 0.636 | 0.445 | 0.528 |
| 3.74 | 0.596 | 0.586 | 0.434 | 0.367 |
| 4.50 | 0.569 | 0.557 | 0.431 | 0.358 |
| 5.27 | 0.566 | 0.556 | 0.432 | 0.460 |
| 6.04 | 0.559 | 0.553 | 0.432 | 0.524 |

Hop 20 takes the ion from the site of atom 18 in cell [0 0 0] to that of atom 4. At the highest image its neighbours are Hg at 2.58, Hg at 2.85, Cs at 3.53, Cs at 3.54, Cl at 3.60, Cl at 3.60 Å. The tries that converged had saddles at 0.967, 0.959 and 0.961 eV.

| Path (Å) | x | y | z | Energy (eV) |
| --- | --- | --- | --- | --- |
| 0.00 | 0.440 | 0.449 | 0.432 | 0.527 |
| 1.45 | 0.427 | 0.462 | 0.432 | 0.351 |
| 2.90 | 0.365 | 0.390 | 0.441 | 0.433 |
| 4.34 | 0.288 | 0.310 | 0.472 | 0.601 |
| 5.76 | 0.283 | 0.291 | 0.481 | 0.789 |
| 7.16 | 0.263 | 0.267 | 0.492 | 0.959 |
| 7.67 | 0.247 | 0.251 | 0.494 | 0.904 |
| 8.17 | 0.238 | 0.242 | 0.498 | 0.841 |
| 8.68 | 0.232 | 0.237 | 0.502 | 0.815 |

Hop 21 takes the ion from the site of atom 36 in cell [1 1 0] to that of atom 22. At the highest image its neighbours are Hg at 2.60, Hg at 2.82, Cs at 3.56, Cs at 3.62, Cs at 3.65, Cs at 3.67 Å. The tries that converged had saddles at 0.809, 0.597 and 0.802 eV.

| Path (Å) | x | y | z | Energy (eV) |
| --- | --- | --- | --- | --- |
| 0.00 | 0.954 | 0.947 | 0.430 | 0.523 |
| 1.65 | 0.979 | 0.934 | 0.431 | 0.310 |
| 3.30 | 1.006 | 0.931 | 0.431 | 0.134 |
| 4.95 | 0.903 | 0.862 | 0.440 | 0.321 |
| 6.61 | 0.813 | 0.768 | 0.475 | 0.448 |
| 8.27 | 0.803 | 0.762 | 0.480 | 0.521 |
| 9.92 | 0.759 | 0.739 | 0.485 | 0.432 |
| 11.55 | 0.740 | 0.740 | 0.500 | 0.407 |
| 13.18 | 0.742 | 0.735 | 0.502 | 0.597 |

Hop 22 takes the ion from the site of atom 36 in cell [0 0 0] to that of atom 4. At the highest image its neighbours are Hg at 2.59, Hg at 2.83, Cs at 3.57, Cs at 3.62, Cs at 3.66, Cs at 3.66 Å. The tries that converged had saddles at 0.917, 0.606 and 0.599 eV.

| Path (Å) | x | y | z | Energy (eV) |
| --- | --- | --- | --- | --- |
| 0.00 | 0.048 | 0.059 | 0.430 | 0.526 |
| 1.68 | 0.021 | 0.069 | 0.431 | 0.308 |
| 3.35 | -0.013 | 0.069 | 0.430 | 0.134 |
| 5.03 | 0.089 | 0.134 | 0.438 | 0.282 |
| 6.71 | 0.182 | 0.233 | 0.472 | 0.442 |
| 8.40 | 0.191 | 0.240 | 0.475 | 0.434 |
| 10.10 | 0.236 | 0.262 | 0.484 | 0.441 |
| 11.80 | 0.259 | 0.262 | 0.499 | 0.393 |
| 13.50 | 0.259 | 0.268 | 0.502 | 0.599 |

Hop 23 takes the ion from the site of atom 36 in cell [0 1 0] to that of atom 33. At the highest image its neighbours are Hg at 2.40, Cs at 3.38, Cs at 3.38, Cl at 3.58, Hg at 3.66, Cl at 3.70 Å. The tries that converged had saddles at 0.912, 0.912 and 0.618 eV.

| Path (Å) | x | y | z | Energy (eV) |
| --- | --- | --- | --- | --- |
| 0.00 | 0.059 | 0.951 | 0.430 | 0.524 |
| 0.64 | 0.060 | 0.950 | 0.431 | 0.460 |
| 1.29 | 0.066 | 0.946 | 0.431 | 0.370 |
| 1.95 | 0.072 | 0.942 | 0.430 | 0.345 |
| 2.61 | 0.104 | 0.906 | 0.434 | 0.386 |
| 3.26 | 0.144 | 0.864 | 0.445 | 0.548 |
| 3.89 | 0.181 | 0.827 | 0.457 | 0.618 |
| 4.60 | 0.207 | 0.798 | 0.472 | 0.595 |
| 5.30 | 0.217 | 0.792 | 0.481 | 0.606 |

Hop 24 takes the ion from the site of atom 36 in cell [1 0 0] to that of atom 15. At the highest image its neighbours are Hg at 2.59, Hg at 2.83, Cs at 3.51, Cs at 3.53, Cl at 3.61, Cl at 3.61 Å. The tries that converged had saddles at 0.912, 0.912 and 0.912 eV.

| Path (Å) | x | y | z | Energy (eV) |
| --- | --- | --- | --- | --- |
| 0.00 | 0.946 | 0.051 | 0.430 | 0.530 |
| 1.09 | 0.945 | 0.048 | 0.430 | 0.387 |
| 2.19 | 0.895 | 0.094 | 0.435 | 0.392 |
| 3.30 | 0.827 | 0.164 | 0.455 | 0.620 |
| 4.42 | 0.787 | 0.209 | 0.477 | 0.609 |
| 5.55 | 0.782 | 0.214 | 0.482 | 0.779 |
| 6.69 | 0.762 | 0.237 | 0.490 | 0.912 |
| 7.45 | 0.742 | 0.255 | 0.495 | 0.828 |
| 8.21 | 0.732 | 0.264 | 0.502 | 0.785 |

Hop 25 takes the ion from the site of atom 25 in cell [0 −1 0] to that of atom 7. At the highest image its neighbours are Eu at 2.84, Sr at 2.85, Cs at 3.45, Cs at 3.51, Cl at 3.82, Cl at 3.85 Å. The tries that converged had saddles at 1.311, 1.100 and 1.316 eV.

| Path (Å) | x | y | z | Energy (eV) |
| --- | --- | --- | --- | --- |
| 0.00 | 0.638 | -0.138 | 0.341 | 1.100 |
| 1.16 | 0.634 | -0.133 | 0.341 | 0.998 |
| 2.34 | 0.628 | -0.129 | 0.341 | 0.984 |
| 3.53 | 0.629 | -0.127 | 0.339 | 0.880 |
| 4.73 | 0.629 | -0.128 | 0.338 | 0.731 |
| 5.96 | 0.571 | -0.083 | 0.338 | 0.837 |
| 7.19 | 0.448 | -0.041 | 0.338 | 1.050 |
| 8.42 | 0.410 | 0.078 | 0.338 | 0.823 |
| 9.66 | 0.368 | 0.127 | 0.339 | 0.724 |

Hop 26 takes the ion from the site of atom 32 in cell [1 0 0] to that of atom 14. At the highest image its neighbours are Sr at 3.04, Eu at 3.22, Cs at 3.42, Cs at 3.51, Cl at 3.60, Eu at 3.96 Å. The tries that converged had saddles at 1.071, 1.055 and 1.051 eV.

| Path (Å) | x | y | z | Energy (eV) |
| --- | --- | --- | --- | --- |
| 0.00 | 1.129 | 0.632 | 0.339 | 0.735 |
| 0.76 | 1.111 | 0.617 | 0.338 | 0.734 |
| 1.51 | 1.077 | 0.591 | 0.338 | 0.826 |
| 2.27 | 1.010 | 0.564 | 0.338 | 1.025 |
| 3.02 | 0.937 | 0.535 | 0.338 | 1.051 |
| 3.76 | 0.922 | 0.455 | 0.338 | 0.929 |
| 4.50 | 0.897 | 0.402 | 0.338 | 0.770 |
| 5.26 | 0.879 | 0.380 | 0.339 | 0.722 |
| 6.03 | 0.871 | 0.371 | 0.339 | 0.738 |

Hop 27 takes the ion from the site of atom 31 in cell [0 1 −1] to that of atom 13. At the highest image its neighbours are Cs at 3.36, Cs at 3.36, Pb at 3.40, Pb at 3.41, Pb at 3.54, Pb at 3.54 Å. The tries that converged had saddles at 0.757, 0.757 and 0.757 eV.

| Path (Å) | x | y | z | Energy (eV) |
| --- | --- | --- | --- | --- |
| 0.00 | 0.418 | 1.084 | 0.000 | 0.736 |
| 0.31 | 0.430 | 1.071 | 0.000 | 0.731 |
| 0.61 | 0.449 | 1.050 | 0.000 | 0.736 |
| 0.91 | 0.471 | 1.022 | 0.000 | 0.748 |
| 1.21 | 0.493 | 0.992 | 0.000 | 0.757 |
| 1.51 | 0.523 | 0.970 | 0.000 | 0.749 |
| 1.81 | 0.550 | 0.948 | 0.000 | 0.737 |
| 2.12 | 0.572 | 0.929 | 0.000 | 0.733 |
| 2.43 | 0.584 | 0.917 | 0.000 | 0.737 |

Hop 28 takes the ion from the site of atom 20 in cell [−1 0 −1] to that of atom 2. At the highest image its neighbours are Cs at 3.36, Cs at 3.37, Pb at 3.44, Pb at 3.44, Pb at 3.49, Pb at 3.50 Å. The tries that converged had saddles at 0.757, 0.759 and 0.760 eV.

| Path (Å) | x | y | z | Energy (eV) |
| --- | --- | --- | --- | --- |
| 0.00 | -0.086 | 0.413 | 0.000 | 0.739 |
| 0.34 | -0.073 | 0.427 | 0.000 | 0.733 |
| 0.67 | -0.053 | 0.447 | 0.000 | 0.736 |
| 1.00 | -0.028 | 0.475 | 0.000 | 0.748 |
| 1.32 | -0.001 | 0.504 | 0.000 | 0.757 |
| 1.64 | 0.028 | 0.530 | 0.000 | 0.748 |
| 1.96 | 0.055 | 0.555 | 0.000 | 0.737 |
| 2.28 | 0.075 | 0.574 | 0.000 | 0.734 |
| 2.60 | 0.086 | 0.584 | 0.000 | 0.738 |

Hop 30 takes the ion from the site of atom 33 in cell [1 0 0] to that of atom 22. At the highest image its neighbours are Hg at 2.46, Hg at 2.99, Cs at 3.55, Cs at 3.57, Cl at 3.60, Cl at 3.62 Å.

| Path (Å) | x | y | z | Energy (eV) |
| --- | --- | --- | --- | --- |
| 0.00 | 1.258 | 0.732 | 0.504 | 0.524 |
| 1.38 | 1.197 | 0.747 | 0.504 | 0.613 |
| 2.43 | 1.177 | 0.747 | 0.509 | 0.455 |
| 3.48 | 1.103 | 0.712 | 0.507 | 0.489 |
| 4.53 | 0.986 | 0.697 | 0.506 | 0.569 |
| 5.60 | 0.875 | 0.720 | 0.506 | 0.485 |
| 6.68 | 0.825 | 0.746 | 0.507 | 0.496 |
| 7.76 | 0.795 | 0.737 | 0.502 | 0.608 |
| 8.85 | 0.750 | 0.734 | 0.502 | 0.525 |

Hop 31 takes the ion from the site of atom 22 in cell [0 −1 0] to that of atom 15. At the highest image its neighbours are Hg at 2.52, Hg at 2.90, Cs at 3.55, Cs at 3.58, Cl at 3.59, Cl at 3.63 Å.

| Path (Å) | x | y | z | Energy (eV) |
| --- | --- | --- | --- | --- |
| 0.00 | 0.732 | -0.253 | 0.503 | 0.524 |
| 1.74 | 0.751 | -0.207 | 0.505 | 0.420 |
| 3.51 | 0.749 | -0.180 | 0.509 | 0.460 |
| 5.27 | 0.734 | -0.163 | 0.506 | 0.237 |
| 7.06 | 0.683 | 0.011 | 0.505 | 0.294 |
| 8.84 | 0.726 | 0.163 | 0.509 | 0.235 |
| 10.63 | 0.742 | 0.173 | 0.510 | 0.422 |
| 12.40 | 0.746 | 0.210 | 0.504 | 0.614 |
| 13.48 | 0.732 | 0.253 | 0.503 | 0.523 |

Hop 32 takes the ion from the site of atom 33 in cell [0 −1 0] to that of atom 4. At the highest image its neighbours are Hg at 2.52, Hg at 2.90, Cs at 3.56, Cs at 3.57, Cl at 3.60, Cl at 3.61 Å. The tries that converged had saddles at 0.613, 0.621 and 0.621 eV.

| Path (Å) | x | y | z | Energy (eV) |
| --- | --- | --- | --- | --- |
| 0.00 | 0.268 | -0.250 | 0.503 | 0.527 |
| 1.21 | 0.263 | -0.213 | 0.503 | 0.611 |
| 2.41 | 0.253 | -0.179 | 0.508 | 0.460 |
| 3.60 | 0.287 | -0.106 | 0.507 | 0.473 |
| 4.79 | 0.304 | 0.015 | 0.507 | 0.557 |
| 5.97 | 0.277 | 0.136 | 0.507 | 0.476 |
| 7.16 | 0.250 | 0.184 | 0.510 | 0.472 |
| 8.34 | 0.254 | 0.212 | 0.504 | 0.613 |
| 9.49 | 0.268 | 0.258 | 0.504 | 0.526 |

Hop 33 takes the ion from the site of atom 10 in cell [1 0 0] to that of atom 3. At the highest image its neighbours are Ca at 2.63, Cs at 3.39, Cs at 3.40, Cl at 3.61, Sr at 3.65, Cl at 3.76 Å. The tries that converged had saddles at 1.822, 1.819 and 1.816 eV.

| Path (Å) | x | y | z | Energy (eV) |
| --- | --- | --- | --- | --- |
| 0.00 | 1.168 | 0.312 | 0.171 | 1.523 |
| 0.73 | 1.143 | 0.328 | 0.171 | 1.520 |
| 1.45 | 1.116 | 0.340 | 0.171 | 1.554 |
| 2.16 | 1.069 | 0.350 | 0.170 | 1.659 |
| 2.87 | 0.986 | 0.348 | 0.170 | 1.816 |
| 3.76 | 0.888 | 0.325 | 0.170 | 1.665 |
| 4.64 | 0.826 | 0.287 | 0.171 | 1.583 |
| 5.52 | 0.772 | 0.243 | 0.172 | 1.530 |
| 6.38 | 0.727 | 0.205 | 0.171 | 1.521 |

Hop 34 takes the ion from the site of atom 28 in cell [−1 0 0] to that of atom 21. At the highest image its neighbours are Ca at 2.63, Cs at 3.40, Cs at 3.40, Cl at 3.60, Sr at 3.63, Cl at 3.76 Å. The tries that converged had saddles at 1.825, 1.818 and 1.821 eV.

| Path (Å) | x | y | z | Energy (eV) |
| --- | --- | --- | --- | --- |
| 0.00 | -0.168 | 0.688 | 0.171 | 1.525 |
| 0.95 | -0.133 | 0.669 | 0.171 | 1.528 |
| 1.88 | -0.085 | 0.654 | 0.170 | 1.616 |
| 2.81 | 0.018 | 0.654 | 0.170 | 1.818 |
| 3.50 | 0.098 | 0.670 | 0.170 | 1.694 |
| 4.19 | 0.150 | 0.698 | 0.170 | 1.613 |
| 4.90 | 0.195 | 0.731 | 0.171 | 1.562 |
| 5.63 | 0.239 | 0.767 | 0.172 | 1.525 |
| 6.37 | 0.273 | 0.797 | 0.171 | 1.524 |

Hop 35 takes the ion from the site of atom 28 in cell [0 −1 0] to that of atom 3. At the highest image its neighbours are Ca at 2.63, Cs at 3.40, Cs at 3.40, Cl at 3.62, Sr at 3.68, Cl at 3.77 Å. The tries that converged had saddles at 1.818, 1.831 and 1.818 eV.

| Path (Å) | x | y | z | Energy (eV) |
| --- | --- | --- | --- | --- |
| 0.00 | 0.796 | -0.273 | 0.171 | 1.521 |
| 0.72 | 0.766 | -0.238 | 0.171 | 1.524 |
| 1.44 | 0.731 | -0.195 | 0.171 | 1.561 |
| 2.16 | 0.697 | -0.148 | 0.170 | 1.613 |
| 2.87 | 0.668 | -0.092 | 0.170 | 1.701 |
| 3.56 | 0.654 | -0.011 | 0.170 | 1.818 |
| 4.47 | 0.655 | 0.089 | 0.170 | 1.610 |
| 5.38 | 0.670 | 0.136 | 0.171 | 1.530 |
| 6.26 | 0.687 | 0.167 | 0.171 | 1.524 |

Hop 36 takes the ion from the site of atom 21 in cell [0 −1 0] to that of atom 10. At the highest image its neighbours are Ca at 2.63, Cs at 3.39, Cs at 3.40, Cl at 3.60, Sr at 3.62, Cl at 3.75 Å. The tries that converged had saddles at 1.818, 1.824 and 1.824 eV.

| Path (Å) | x | y | z | Energy (eV) |
| --- | --- | --- | --- | --- |
| 0.00 | 0.312 | -0.167 | 0.171 | 1.521 |
| 0.95 | 0.332 | -0.133 | 0.171 | 1.526 |
| 1.88 | 0.347 | -0.084 | 0.170 | 1.614 |
| 2.81 | 0.348 | 0.018 | 0.170 | 1.818 |
| 3.54 | 0.330 | 0.102 | 0.170 | 1.689 |
| 4.27 | 0.300 | 0.156 | 0.171 | 1.609 |
| 5.01 | 0.266 | 0.201 | 0.172 | 1.557 |
| 5.76 | 0.230 | 0.245 | 0.172 | 1.521 |
| 6.52 | 0.203 | 0.274 | 0.171 | 1.527 |

Hop 37 takes the ion from the site of atom 30 in cell [0 0 0] to that of atom 9. At the highest image its neighbours are Ca at 2.61, Cs at 3.31, Cs at 3.40, Hg at 3.42, Cl at 3.65, Cl at 3.82 Å. The tries that converged had saddles at 1.354, 1.335 and 1.334 eV.

| Path (Å) | x | y | z | Energy (eV) |
| --- | --- | --- | --- | --- |
| 0.00 | 0.438 | 0.541 | 0.752 | 1.331 |
| 0.72 | 0.416 | 0.561 | 0.755 | 1.326 |
| 1.43 | 0.400 | 0.579 | 0.757 | 1.319 |
| 2.16 | 0.363 | 0.615 | 0.765 | 1.334 |
| 2.82 | 0.319 | 0.655 | 0.776 | 1.285 |
| 3.49 | 0.277 | 0.691 | 0.789 | 1.039 |
| 4.15 | 0.245 | 0.702 | 0.802 | 0.883 |
| 4.81 | 0.226 | 0.697 | 0.811 | 0.825 |
| 5.49 | 0.208 | 0.686 | 0.821 | 0.811 |

Hop 38 takes the ion from the site of atom 34 in cell [0 0 0] to that of atom 30. At the highest image its neighbours are Ca at 2.67, Hg at 2.89, Cs at 3.54, Cl at 3.67, Cs at 3.67, Cl at 3.72 Å. The tries that converged had saddles at 1.333, 1.336 and 1.340 eV.

| Path (Å) | x | y | z | Energy (eV) |
| --- | --- | --- | --- | --- |
| 0.00 | 0.321 | 0.203 | 0.822 | 0.921 |
| 2.83 | 0.328 | 0.204 | 0.817 | 0.575 |
| 5.67 | 0.337 | 0.199 | 0.821 | 0.594 |
| 8.51 | 0.331 | 0.198 | 0.818 | 0.339 |
| 11.35 | 0.300 | 0.232 | 0.803 | 0.540 |
| 14.19 | 0.304 | 0.238 | 0.804 | 0.411 |
| 17.04 | 0.444 | 0.425 | 0.753 | 0.894 |
| 19.83 | 0.446 | 0.425 | 0.753 | 0.849 |
| 22.64 | 0.466 | 0.445 | 0.752 | 1.333 |

Hop 39 takes the ion from the site of atom 19 in cell [0 0 0] to that of atom 8. At the highest image its neighbours are Hg at 2.36, Hg at 3.05, Cl at 3.62, Cs at 3.66, Cs at 3.69, Cl at 3.71 Å. The tries that converged had saddles at 0.413 and 0.412 eV.

| Path (Å) | x | y | z | Energy (eV) |
| --- | --- | --- | --- | --- |
| 0.00 | 0.263 | 0.304 | 0.661 | 0.004 |
| 1.83 | 0.234 | 0.345 | 0.663 | 0.134 |
| 3.66 | 0.181 | 0.489 | 0.667 | 0.321 |
| 5.49 | 0.190 | 0.657 | 0.671 | 0.240 |
| 7.33 | 0.243 | 0.740 | 0.681 | 0.209 |
| 9.16 | 0.249 | 0.744 | 0.689 | 0.380 |
| 10.98 | 0.254 | 0.752 | 0.688 | 0.243 |
| 12.78 | 0.272 | 0.775 | 0.662 | 0.243 |
| 14.58 | 0.243 | 0.809 | 0.659 | 0.412 |

Hop 40 takes the ion from the site of atom 34 in cell [0 0 0] to that of atom 9. At the highest image its neighbours are Ca at 2.68, Eu at 2.85, Cs at 3.51, Cs at 3.52, Cl at 3.72, Cl at 3.74 Å. The tries that converged had saddles at 1.736, 1.333 and 1.334 eV.

| Path (Å) | x | y | z | Energy (eV) |
| --- | --- | --- | --- | --- |
| 0.00 | 0.314 | 0.209 | 0.830 | 1.327 |
| 1.60 | 0.315 | 0.210 | 0.831 | 1.021 |
| 3.20 | 0.311 | 0.216 | 0.832 | 0.816 |
| 4.81 | 0.254 | 0.280 | 0.835 | 0.806 |
| 6.44 | 0.176 | 0.387 | 0.831 | 0.948 |
| 8.07 | 0.157 | 0.578 | 0.831 | 0.908 |
| 9.72 | 0.184 | 0.663 | 0.830 | 0.748 |
| 11.37 | 0.189 | 0.673 | 0.829 | 1.023 |
| 13.01 | 0.189 | 0.673 | 0.828 | 1.333 |

Hop 41 takes the ion from the site of atom 16 in cell [0 0 0] to that of atom 9. At the highest image its neighbours are Ca at 2.63, Cs at 3.38, Cs at 3.39, Cl at 3.59, Eu at 3.72, Cl at 3.73 Å. The tries that converged had saddles at 1.743, 1.752 and 1.736 eV.

| Path (Å) | x | y | z | Energy (eV) |
| --- | --- | --- | --- | --- |
| 0.00 | 0.675 | 0.812 | 0.828 | 1.334 |
| 0.92 | 0.646 | 0.824 | 0.829 | 1.343 |
| 1.83 | 0.594 | 0.838 | 0.829 | 1.479 |
| 2.74 | 0.486 | 0.837 | 0.830 | 1.736 |
| 3.51 | 0.399 | 0.821 | 0.830 | 1.581 |
| 4.27 | 0.338 | 0.787 | 0.830 | 1.475 |
| 5.01 | 0.290 | 0.751 | 0.830 | 1.410 |
| 5.72 | 0.246 | 0.715 | 0.830 | 1.355 |
| 6.42 | 0.213 | 0.688 | 0.829 | 1.335 |

Hop 42 takes the ion from the site of atom 30 in cell [0 0 0] to that of atom 16. At the highest image its neighbours are Ca at 2.67, Hg at 2.88, Cs at 3.57, Cl at 3.66, Cs at 3.66, Cl at 3.71 Å. The tries that converged had saddles at 1.335, 1.334 and 1.347 eV.

| Path (Å) | x | y | z | Energy (eV) |
| --- | --- | --- | --- | --- |
| 0.00 | 0.535 | 0.550 | 0.751 | 1.334 |
| 1.43 | 0.545 | 0.557 | 0.752 | 1.110 |
| 2.84 | 0.556 | 0.556 | 0.752 | 0.904 |
| 4.24 | 0.550 | 0.516 | 0.747 | 0.932 |
| 5.64 | 0.549 | 0.518 | 0.748 | 1.012 |
| 7.03 | 0.597 | 0.602 | 0.759 | 1.010 |
| 8.44 | 0.684 | 0.702 | 0.783 | 0.753 |
| 9.86 | 0.695 | 0.770 | 0.807 | 0.434 |
| 11.26 | 0.682 | 0.797 | 0.821 | 0.412 |

Hop 43 takes the ion from the site of atom 34 in cell [0 0 0] to that of atom 27. At the highest image its neighbours are Ca at 2.63, Cs at 3.37, Cs at 3.39, Cl at 3.59, Cl at 3.72, Eu at 3.72 Å. The tries that converged had saddles at 1.737, 1.739 and 1.734 eV.

| Path (Å) | x | y | z | Energy (eV) |
| --- | --- | --- | --- | --- |
| 0.00 | 0.326 | 0.189 | 0.829 | 1.327 |
| 0.89 | 0.358 | 0.174 | 0.830 | 1.345 |
| 1.77 | 0.415 | 0.161 | 0.830 | 1.497 |
| 2.63 | 0.516 | 0.164 | 0.831 | 1.734 |
| 3.36 | 0.601 | 0.178 | 0.831 | 1.584 |
| 4.09 | 0.658 | 0.209 | 0.832 | 1.478 |
| 4.82 | 0.706 | 0.245 | 0.832 | 1.414 |
| 5.56 | 0.752 | 0.283 | 0.832 | 1.356 |
| 6.30 | 0.788 | 0.309 | 0.830 | 1.333 |

Hop 44 takes the ion from the site of atom 30 in cell [0 0 0] to that of atom 27. At the highest image its neighbours are Ca at 2.66, Hg at 2.91, Cs at 3.52, Cs at 3.59, Cl at 3.70, Cl at 3.71 Å. The tries that converged had saddles at 1.334, 1.336 and 1.336 eV.

| Path (Å) | x | y | z | Energy (eV) |
| --- | --- | --- | --- | --- |
| 0.00 | 0.560 | 0.452 | 0.752 | 1.334 |
| 1.58 | 0.575 | 0.441 | 0.753 | 1.121 |
| 3.15 | 0.576 | 0.437 | 0.752 | 0.983 |
| 4.72 | 0.568 | 0.426 | 0.747 | 0.855 |
| 6.30 | 0.635 | 0.380 | 0.764 | 0.911 |
| 7.89 | 0.737 | 0.297 | 0.796 | 0.529 |
| 9.50 | 0.788 | 0.309 | 0.819 | 0.471 |
| 11.11 | 0.786 | 0.308 | 0.819 | 0.732 |
| 12.72 | 0.796 | 0.315 | 0.822 | 0.820 |

Hop 45 takes the ion from the site of atom 26 in cell [0 0 0] to that of atom 19. At the highest image its neighbours are Hg at 2.34, Cs at 3.34, Cs at 3.40, Hg at 3.53, Cl at 3.62, Cl at 3.63 Å.

| Path (Å) | x | y | z | Energy (eV) |
| --- | --- | --- | --- | --- |
| 0.00 | 0.800 | 0.238 | 0.660 | 0.408 |
| 2.00 | 0.760 | 0.266 | 0.666 | 0.200 |
| 4.00 | 0.760 | 0.263 | 0.674 | 0.120 |
| 6.00 | 0.743 | 0.245 | 0.676 | 0.209 |
| 8.00 | 0.705 | 0.215 | 0.671 | 0.226 |
| 10.00 | 0.557 | 0.158 | 0.667 | 0.414 |
| 11.44 | 0.414 | 0.202 | 0.664 | 0.259 |
| 12.88 | 0.340 | 0.243 | 0.661 | 0.128 |
| 14.33 | 0.285 | 0.288 | 0.658 | 0.007 |

Hop 46 takes the ion from the site of atom 8 in cell [0 0 0] to that of atom 1. At the highest image its neighbours are Hg at 2.34, Cs at 3.34, Cs at 3.40, Hg at 3.53, Cl at 3.62, Cl at 3.64 Å. The tries that converged had saddles at 0.411 and 0.422 eV.

| Path (Å) | x | y | z | Energy (eV) |
| --- | --- | --- | --- | --- |
| 0.00 | 0.222 | 0.781 | 0.658 | 0.333 |
| 2.05 | 0.234 | 0.787 | 0.657 | 0.276 |
| 4.10 | 0.260 | 0.755 | 0.663 | 0.032 |
| 6.15 | 0.263 | 0.760 | 0.674 | 0.209 |
| 8.19 | 0.293 | 0.784 | 0.671 | 0.222 |
| 10.24 | 0.444 | 0.843 | 0.667 | 0.411 |
| 11.70 | 0.588 | 0.798 | 0.664 | 0.254 |
| 13.16 | 0.661 | 0.757 | 0.661 | 0.124 |
| 14.62 | 0.715 | 0.712 | 0.658 | 0.005 |

Hop 49 takes the ion from the site of atom 24 in cell [0 0 0] to that of atom 10. At the highest image its neighbours are Ca at 2.63, Cs at 3.33, Cs at 3.42, Cl at 3.65, Cl at 3.80, Pb at 3.85 Å. The tries that converged had saddles at 1.619, 1.629 and 1.614 eV.

| Path (Å) | x | y | z | Energy (eV) |
| --- | --- | --- | --- | --- |
| 0.00 | 0.036 | 0.050 | 0.092 | 1.525 |
| 0.64 | 0.057 | 0.082 | 0.095 | 1.523 |
| 1.28 | 0.089 | 0.121 | 0.100 | 1.568 |
| 1.90 | 0.127 | 0.165 | 0.110 | 1.614 |
| 2.49 | 0.162 | 0.205 | 0.122 | 1.506 |
| 3.07 | 0.188 | 0.240 | 0.134 | 1.320 |
| 3.65 | 0.190 | 0.263 | 0.145 | 1.267 |
| 4.22 | 0.182 | 0.281 | 0.155 | 1.255 |
| 4.78 | 0.181 | 0.291 | 0.162 | 1.258 |

Hop 50 takes the ion from the site of atom 29 in cell [−1 0 0] to that of atom 10. At the highest image its neighbours are Ca at 2.70, Eu at 2.94, Cs at 3.68, Cl at 3.72, Cs at 3.74, Cl at 3.76 Å. The tries that converged had saddles at 1.521, 1.566 and 1.523 eV.

| Path (Å) | x | y | z | Energy (eV) |
| --- | --- | --- | --- | --- |
| 0.00 | 0.025 | 0.037 | 0.251 | 1.521 |
| 2.27 | 0.028 | 0.039 | 0.249 | 1.091 |
| 4.56 | 0.033 | 0.043 | 0.249 | 0.944 |
| 6.86 | 0.031 | 0.032 | 0.249 | 1.046 |
| 9.17 | 0.036 | 0.063 | 0.248 | 1.029 |
| 11.51 | 0.180 | 0.223 | 0.210 | 1.009 |
| 13.85 | 0.191 | 0.274 | 0.187 | 0.827 |
| 16.21 | 0.187 | 0.288 | 0.178 | 1.027 |
| 18.56 | 0.185 | 0.290 | 0.178 | 1.451 |

Hop 51 takes the ion from the site of atom 35 in cell [0 0 0] to that of atom 27. At the highest image its neighbours are Ca at 2.68, Pb at 3.04, Cs at 3.59, Cs at 3.76, Cl at 3.76, Cl at 3.78 Å. The tries that converged had saddles at 1.326, 1.462 and 1.461 eV.

| Path (Å) | x | y | z | Energy (eV) |
| --- | --- | --- | --- | --- |
| 0.00 | 0.549 | 0.466 | 0.907 | 1.326 |
| 1.05 | 0.548 | 0.466 | 0.907 | 1.157 |
| 2.11 | 0.551 | 0.459 | 0.907 | 0.983 |
| 3.16 | 0.614 | 0.402 | 0.900 | 1.069 |
| 4.21 | 0.685 | 0.336 | 0.882 | 1.136 |
| 5.24 | 0.746 | 0.300 | 0.861 | 0.932 |
| 6.27 | 0.773 | 0.307 | 0.850 | 0.972 |
| 7.29 | 0.788 | 0.315 | 0.842 | 1.139 |
| 8.31 | 0.794 | 0.317 | 0.837 | 1.234 |

Hop 52 takes the ion from the site of atom 6 in cell [0 0 0] to that of atom 2. At the highest image its neighbours are Pb at 2.78, Pb at 2.88, Cs at 3.37, Cl at 3.77, Cl at 3.84, Cl at 3.86 Å. The tries that converged had saddles at 1.419, 1.419 and 1.419 eV.

| Path (Å) | x | y | z | Energy (eV) |
| --- | --- | --- | --- | --- |
| 0.00 | 0.473 | 0.497 | 0.084 | 0.736 |
| 0.68 | 0.446 | 0.528 | 0.083 | 0.768 |
| 1.36 | 0.404 | 0.570 | 0.079 | 0.870 |
| 2.04 | 0.353 | 0.614 | 0.069 | 1.154 |
| 2.71 | 0.307 | 0.654 | 0.057 | 1.372 |
| 3.38 | 0.264 | 0.689 | 0.043 | 1.393 |
| 4.06 | 0.238 | 0.693 | 0.033 | 1.403 |
| 4.74 | 0.207 | 0.680 | 0.019 | 1.419 |
| 5.56 | 0.177 | 0.664 | 0.004 | 1.402 |

Hop 53 takes the ion from the site of atom 36 in cell [0 0 0] to that of atom 7. At the highest image its neighbours are Eu at 2.73, Cs at 3.26, Cs at 3.34, Hg at 3.73, Cl at 3.75, Cl at 3.86 Å. The tries that converged had saddles at 1.296, 0.859 and 0.858 eV.

| Path (Å) | x | y | z | Energy (eV) |
| --- | --- | --- | --- | --- |
| 0.00 | 0.071 | 0.032 | 0.418 | 0.718 |
| 0.92 | 0.109 | 0.073 | 0.413 | 0.750 |
| 1.85 | 0.169 | 0.128 | 0.400 | 0.858 |
| 2.97 | 0.243 | 0.188 | 0.378 | 0.584 |
| 4.11 | 0.288 | 0.187 | 0.361 | 0.461 |
| 5.27 | 0.310 | 0.173 | 0.350 | 0.520 |
| 6.41 | 0.317 | 0.170 | 0.349 | 0.602 |
| 7.54 | 0.321 | 0.170 | 0.348 | 0.693 |
| 8.66 | 0.320 | 0.171 | 0.347 | 0.784 |

Hop 54 takes the ion from the site of atom 20 in cell [0 1 −1] to that of atom 13. At the highest image its neighbours are Pb at 2.75, Pb at 3.24, Cs at 3.38, Cs at 3.39, Cl at 3.42, Cl at 3.86 Å. The tries that converged had saddles at 1.054, 1.053 and 1.059 eV.

| Path (Å) | x | y | z | Energy (eV) |
| --- | --- | --- | --- | --- |
| 0.00 | 0.849 | 1.349 | -0.001 | 0.737 |
| 0.95 | 0.832 | 1.326 | -0.001 | 0.792 |
| 1.91 | 0.804 | 1.291 | -0.001 | 0.887 |
| 2.87 | 0.759 | 1.235 | 0.000 | 0.985 |
| 3.85 | 0.706 | 1.160 | 0.000 | 1.028 |
| 4.83 | 0.666 | 1.080 | -0.001 | 1.053 |
| 5.78 | 0.658 | 0.964 | 0.000 | 0.952 |
| 6.72 | 0.671 | 0.881 | 0.001 | 0.782 |
| 7.66 | 0.694 | 0.831 | 0.002 | 0.738 |

Hop 55 takes the ion from the site of atom 36 in cell [1 0 0] to that of atom 14. At the highest image its neighbours are Eu at 2.73, Cs at 3.26, Cs at 3.37, Hg at 3.71, Cl at 3.74, Cl at 3.87 Å. The tries that converged had saddles at 0.869, 0.871 and 0.872 eV.

| Path (Å) | x | y | z | Energy (eV) |
| --- | --- | --- | --- | --- |
| 0.00 | 0.965 | 0.069 | 0.418 | 0.731 |
| 1.02 | 0.929 | 0.106 | 0.414 | 0.756 |
| 2.04 | 0.868 | 0.169 | 0.400 | 0.869 |
| 3.18 | 0.809 | 0.245 | 0.378 | 0.584 |
| 4.34 | 0.810 | 0.294 | 0.360 | 0.468 |
| 5.50 | 0.825 | 0.316 | 0.348 | 0.529 |
| 6.64 | 0.827 | 0.319 | 0.347 | 0.609 |
| 7.76 | 0.825 | 0.319 | 0.346 | 0.686 |
| 8.87 | 0.824 | 0.318 | 0.346 | 0.788 |

Hop 56 takes the ion from the site of atom 17 in cell [−1 0 −1] to that of atom 2. At the highest image its neighbours are Pb at 2.80, Pb at 2.92, Cs at 3.35, Cs at 3.65, Cl at 3.69, Cl at 3.73 Å. The tries that converged had saddles at 1.339, 1.337 and 1.329 eV.

| Path (Å) | x | y | z | Energy (eV) |
| --- | --- | --- | --- | --- |
| 0.00 | 0.007 | 0.971 | -0.084 | 0.736 |
| 0.78 | 0.047 | 0.944 | -0.082 | 0.752 |
| 1.56 | 0.090 | 0.904 | -0.079 | 0.836 |
| 2.31 | 0.141 | 0.850 | -0.069 | 1.137 |
| 3.07 | 0.183 | 0.799 | -0.054 | 1.309 |
| 3.82 | 0.202 | 0.756 | -0.039 | 1.317 |
| 4.57 | 0.197 | 0.729 | -0.028 | 1.329 |
| 5.35 | 0.179 | 0.694 | -0.013 | 1.320 |
| 6.13 | 0.169 | 0.674 | -0.002 | 1.311 |

Hop 57 takes the ion from the site of atom 21 in cell [0 0 0] to that of atom 11. At the highest image its neighbours are Ca at 2.72, Sr at 2.79, Cs at 3.44, Cs at 3.73, Cl at 3.78, Cl at 3.81 Å. The tries that converged had saddles at 1.546, 1.548 and 1.546 eV.

| Path (Å) | x | y | z | Energy (eV) |
| --- | --- | --- | --- | --- |
| 0.00 | 0.299 | 0.801 | 0.178 | 1.546 |
| 1.26 | 0.298 | 0.800 | 0.179 | 1.378 |
| 2.52 | 0.298 | 0.791 | 0.185 | 1.168 |
| 3.77 | 0.292 | 0.764 | 0.202 | 1.169 |
| 5.02 | 0.337 | 0.698 | 0.228 | 1.437 |
| 6.25 | 0.417 | 0.617 | 0.247 | 1.221 |
| 7.48 | 0.452 | 0.576 | 0.250 | 1.239 |
| 8.68 | 0.461 | 0.560 | 0.252 | 1.420 |
| 9.87 | 0.472 | 0.544 | 0.253 | 1.527 |

Hop 58 takes the ion from the site of atom 6 in cell [0 0 0] to that of atom 3. At the highest image its neighbours are Sr at 2.75, Cs at 3.29, Cs at 3.37, Cl at 3.86, Cl at 3.86, Ca at 4.01 Å. The tries that converged had saddles at 1.737, 1.737 and 1.738 eV.

| Path (Å) | x | y | z | Energy (eV) |
| --- | --- | --- | --- | --- |
| 0.00 | 0.531 | 0.452 | 0.087 | 1.522 |
| 0.57 | 0.550 | 0.426 | 0.089 | 1.526 |
| 1.16 | 0.576 | 0.396 | 0.092 | 1.564 |
| 1.77 | 0.615 | 0.353 | 0.099 | 1.663 |
| 2.38 | 0.654 | 0.310 | 0.110 | 1.737 |
| 3.09 | 0.694 | 0.265 | 0.125 | 1.598 |
| 3.82 | 0.711 | 0.231 | 0.140 | 1.442 |
| 4.54 | 0.705 | 0.213 | 0.152 | 1.410 |
| 5.27 | 0.697 | 0.197 | 0.163 | 1.407 |

Hop 59 takes the ion from the site of atom 14 in cell [0 0 0] to that of atom 11. At the highest image its neighbours are Sr at 2.79, Eu at 2.83, Cs at 3.39, Cl at 3.84, Cl at 3.89, Cl at 3.89 Å. The tries that converged had saddles at 1.552, 1.546 and 1.545 eV.

| Path (Å) | x | y | z | Energy (eV) |
| --- | --- | --- | --- | --- |
| 0.00 | 0.814 | 0.325 | 0.331 | 1.545 |
| 0.98 | 0.805 | 0.318 | 0.325 | 1.447 |
| 1.97 | 0.791 | 0.309 | 0.317 | 1.216 |
| 2.97 | 0.777 | 0.301 | 0.310 | 1.059 |
| 3.97 | 0.767 | 0.299 | 0.306 | 0.969 |
| 4.95 | 0.726 | 0.317 | 0.290 | 1.071 |
| 5.92 | 0.663 | 0.374 | 0.271 | 1.075 |
| 6.88 | 0.596 | 0.435 | 0.259 | 0.776 |
| 7.83 | 0.554 | 0.474 | 0.256 | 0.729 |

Hop 60 takes the ion from the site of atom 34 in cell [1 1 0] to that of atom 17. At the highest image its neighbours are Eu at 2.74, Cs at 3.28, Cs at 3.38, Cl at 3.79, Cl at 3.88, Ca at 3.98 Å. The tries that converged had saddles at 1.570, 1.576 and 1.573 eV.

| Path (Å) | x | y | z | Energy (eV) |
| --- | --- | --- | --- | --- |
| 0.00 | 1.309 | 1.196 | 0.836 | 1.316 |
| 0.74 | 1.289 | 1.209 | 0.847 | 1.305 |
| 1.48 | 1.266 | 1.220 | 0.858 | 1.316 |
| 2.23 | 1.231 | 1.209 | 0.873 | 1.438 |
| 2.97 | 1.183 | 1.169 | 0.888 | 1.570 |
| 3.58 | 1.142 | 1.131 | 0.899 | 1.492 |
| 4.19 | 1.100 | 1.090 | 0.908 | 1.379 |
| 4.81 | 1.067 | 1.054 | 0.911 | 1.332 |
| 5.45 | 1.036 | 1.029 | 0.912 | 1.334 |

A hop's forward barrier is its saddle less its start, and its backward one the saddle less its end. The last column is the furthest that any other atom ends from where it began, which is large when the hop rearranges its surroundings.

| Hop | Length (Å) | Start (eV) | Saddle (eV) | End (eV) | Forward (eV) | Back (eV) | Steps | Others move (Å) |
| --- | --- | --- | --- | --- | --- | --- | --- | --- |
| 1 | 3.61 | 0.470 | 0.470 | 0.000 | 0.000 | 0.470 | 105 | 0.84 |
| 2 | 3.61 | 0.471 | 0.471 | 0.001 | 0.000 | 0.470 | 78 | 0.83 |
| 3 | 3.63 | 0.334 | 0.402 | 0.293 | 0.068 | 0.109 | 47 | 0.64 |
| 4 | 3.63 | 0.411 | 0.478 | 0.478 | 0.067 | 0.000 | 33 | 0.58 |
| 5 | 3.65 | 0.005 | 0.827 | 0.827 | 0.822 | 0.000 | 115 | 2.76 |
| 6 | 3.65 | 0.826 | 0.826 | 0.004 | 0.000 | 0.822 | 147 | 2.81 |
| 7 | 3.68 | 0.413 | 0.815 | 0.815 | 0.402 | 0.000 | 94 | 2.55 |
| 8 | 3.68 | 0.459 | 0.558 | 0.537 | 0.099 | 0.021 | 54 | 0.57 |
| 9 | 3.68 | 0.333 | 0.817 | 0.817 | 0.484 | 0.000 | 110 | 2.65 |
| 10 | 3.68 | 0.527 | 0.527 | 0.459 | 0.000 | 0.068 | 98 | 0.57 |
| 11 | 3.69 | 0.475 | 0.524 | 0.524 | 0.049 | 0.000 | 105 | 0.70 |
| 12 | 3.69 | 0.523 | 0.523 | 0.293 | 0.000 | 0.230 | 184 | 1.27 |
| 13 | 3.69 | 0.524 | 0.524 | 0.479 | 0.000 | 0.045 | 193 | 0.62 |
| 14 | 3.69 | 0.494 | 0.523 | 0.523 | 0.029 | 0.000 | 200 | 0.97 |
| 15 | 3.69 | 0.475 | 0.524 | 0.524 | 0.049 | 0.000 | 163 | 0.73 |
| 16 | 3.70 | 0.815 | 0.815 | 0.525 | 0.000 | 0.289 | 117 | 0.85 |
| 17 | 3.71 | 0.523 | 0.816 | 0.816 | 0.293 | 0.000 | 103 | 0.84 |
| 18 | 3.71 | 0.527 | 0.527 | 0.480 | 0.000 | 0.047 | 310 | 1.15 |
| 19 | 3.71 | 0.805 | 0.805 | 0.524 | 0.000 | 0.281 | 91 | 0.67 |
| 20 | 3.71 | 0.527 | 0.959 | 0.815 | 0.433 | 0.144 | 150 | 0.96 |
| 21 | 3.73 | 0.523 | 0.597 | 0.597 | 0.073 | 0.000 | 149 | 0.97 |
| 22 | 3.73 | 0.526 | 0.599 | 0.599 | 0.073 | 0.000 | 189 | 0.95 |
| 23 | 3.74 | 0.524 | 0.618 | 0.606 | 0.094 | 0.013 | 64 | 0.76 |
| 24 | 3.74 | 0.530 | 0.912 | 0.785 | 0.382 | 0.127 | 127 | 0.89 |
| 25 | 3.75 | 1.100 | 1.100 | 0.724 | 0.000 | 0.376 | 77 | 0.71 |
| 26 | 3.75 | 0.735 | 1.051 | 0.738 | 0.316 | 0.313 | 112 | 0.53 |
| 27 | 3.78 | 0.736 | 0.757 | 0.737 | 0.021 | 0.020 | 31 | 0.13 |
| 28 | 3.78 | 0.739 | 0.757 | 0.738 | 0.018 | 0.019 | 36 | 0.13 |
| 29 | 3.78 | did not converge |  |  |  |  |  |  |
| 30 | 3.78 | 0.524 | 0.613 | 0.525 | 0.089 | 0.087 | 71 | 1.08 |
| 31 | 3.78 | 0.524 | 0.614 | 0.523 | 0.090 | 0.090 | 151 | 1.08 |
| 32 | 3.79 | 0.527 | 0.613 | 0.526 | 0.087 | 0.088 | 111 | 1.09 |
| 33 | 3.79 | 1.523 | 1.816 | 1.521 | 0.293 | 0.296 | 85 | 0.67 |
| 34 | 3.79 | 1.525 | 1.818 | 1.524 | 0.293 | 0.295 | 67 | 0.67 |
| 35 | 3.79 | 1.521 | 1.818 | 1.524 | 0.297 | 0.294 | 67 | 0.67 |
| 36 | 3.80 | 1.521 | 1.818 | 1.527 | 0.297 | 0.291 | 94 | 0.68 |
| 37 | 3.81 | 1.331 | 1.334 | 0.811 | 0.003 | 0.523 | 51 | 0.93 |
| 38 | 3.81 | 0.921 | 1.333 | 1.333 | 0.412 | 0.000 | 265 | 0.99 |
| 39 | 3.81 | 0.004 | 0.412 | 0.412 | 0.408 | 0.000 | 254 | 3.12 |
| 40 | 3.81 | 1.327 | 1.333 | 1.333 | 0.006 | 0.000 | 232 | 0.76 |
| 41 | 3.81 | 1.334 | 1.736 | 1.335 | 0.402 | 0.402 | 75 | 0.75 |
| 42 | 3.81 | 1.334 | 1.334 | 0.412 | 0.000 | 0.922 | 154 | 1.22 |
| 43 | 3.81 | 1.327 | 1.734 | 1.333 | 0.407 | 0.401 | 88 | 0.73 |
| 44 | 3.82 | 1.334 | 1.334 | 0.820 | 0.000 | 0.514 | 181 | 0.92 |
| 45 | 3.82 | 0.408 | 0.414 | 0.007 | 0.006 | 0.407 | 124 | 3.08 |
| 46 | 3.82 | 0.333 | 0.411 | 0.005 | 0.078 | 0.406 | 124 | 3.17 |
| 47 | 3.82 | did not converge |  |  |  |  |  |  |
| 48 | 3.82 | did not converge |  |  |  |  |  |  |
| 49 | 3.82 | 1.525 | 1.614 | 1.258 | 0.089 | 0.356 | 54 | 0.42 |
| 50 | 3.85 | 1.521 | 1.521 | 1.451 | 0.000 | 0.070 | 376 | 0.51 |
| 51 | 3.86 | 1.326 | 1.326 | 1.234 | 0.000 | 0.093 | 125 | 0.60 |
| 52 | 3.95 | 0.736 | 1.419 | 1.402 | 0.682 | 0.017 | 47 | 1.04 |
| 53 | 3.96 | 0.718 | 0.858 | 0.784 | 0.140 | 0.074 | 104 | 1.01 |
| 54 | 3.96 | 0.737 | 1.053 | 0.738 | 0.316 | 0.315 | 54 | 1.29 |
| 55 | 3.96 | 0.731 | 0.869 | 0.788 | 0.139 | 0.082 | 92 | 0.80 |
| 56 | 3.97 | 0.736 | 1.329 | 1.311 | 0.593 | 0.018 | 58 | 1.04 |
| 57 | 3.99 | 1.546 | 1.546 | 1.527 | 0.000 | 0.019 | 124 | 0.45 |
| 58 | 3.99 | 1.522 | 1.737 | 1.407 | 0.215 | 0.330 | 58 | 0.53 |
| 59 | 4.01 | 1.545 | 1.545 | 0.729 | 0.000 | 0.816 | 65 | 0.62 |
| 60 | 4.03 | 1.316 | 1.570 | 1.334 | 0.254 | 0.236 | 64 | 0.53 |

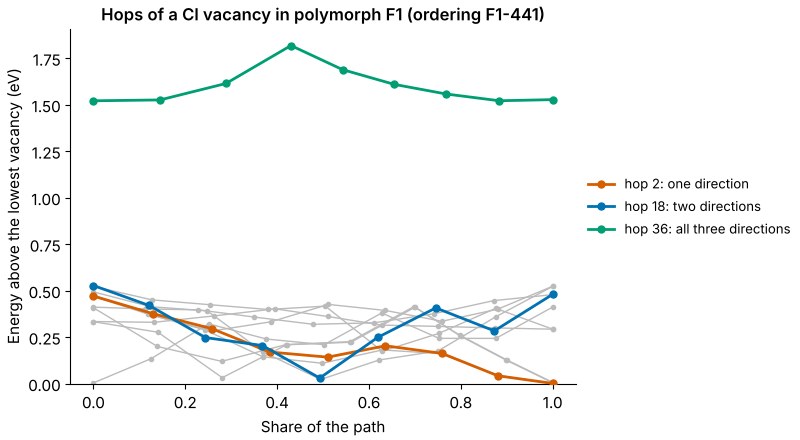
The energy along the ten lowest hops of a Cl vacancy in polymorph F1 (ordering F1-441), and 2 more that open a way across, with a point for each image of the band. The coloured ones are those that first open a way across the crystal.

The ends also give a vacancy's energy on each kind of site. Where the lowest and highest differ, the vacancy can relax in more than one way.

| Atoms | Lowest end (eV) | Highest end (eV) |
| --- | --- | --- |
| 26 | 0.000 | 0.007 |
| 8 | 0.001 | 0.005 |
| 23 | 0.293 | 0.494 |
| 1 | 0.333 | 0.334 |
| 19 | 0.408 | 0.413 |
| 30 | 0.412 | 0.921 |
| 5 | 0.459 | 0.475 |
| 22 | 0.523 | 0.537 |
| 33 | 0.523 | 0.526 |
| 15 | 0.523 | 0.530 |
| 4 | 0.526 | 0.527 |
| 36 | 0.597 | 0.788 |
| 7 | 0.718 | 1.100 |
| 25 | 0.724 | 0.724 |
| 14 | 0.729 | 0.735 |
| 2 | 0.736 | 0.739 |
| 13 | 0.736 | 0.737 |
| 31 | 0.737 | 0.737 |
| 32 | 0.738 | 0.738 |
| 20 | 0.738 | 0.738 |
| 18 | 0.805 | 0.816 |
| 12 | 0.826 | 0.827 |
| 35 | 1.234 | 1.234 |
| 24 | 1.258 | 1.258 |
| 17 | 1.311 | 1.316 |
| 27 | 1.326 | 1.334 |
| 9 | 1.327 | 1.334 |
| 34 | 1.333 | 1.334 |
| 16 | 1.334 | 1.335 |
| 6 | 1.402 | 1.407 |
| 29 | 1.451 | 1.451 |
| 10 | 1.521 | 1.525 |
| 3 | 1.521 | 1.523 |
| 28 | 1.524 | 1.524 |
| 21 | 1.525 | 1.527 |
| 11 | 1.545 | 1.546 |

An easy hop may only rattle a vacancy between two sites. So the hops and their copies under the symmetry were added in order of their saddles, until they joined a site to its own image in another cell. That saddle, measured from the lowest vacancy, is the barrier to crossing the crystal.

| Crosses | Barrier (eV) | Set by hop |
| --- | --- | --- |
| along [1 −1 0] | 0.471 | 2 |
| within the (0 0 1) planes | 0.527 | 18 |
| in all three directions | 1.818 | 36 |

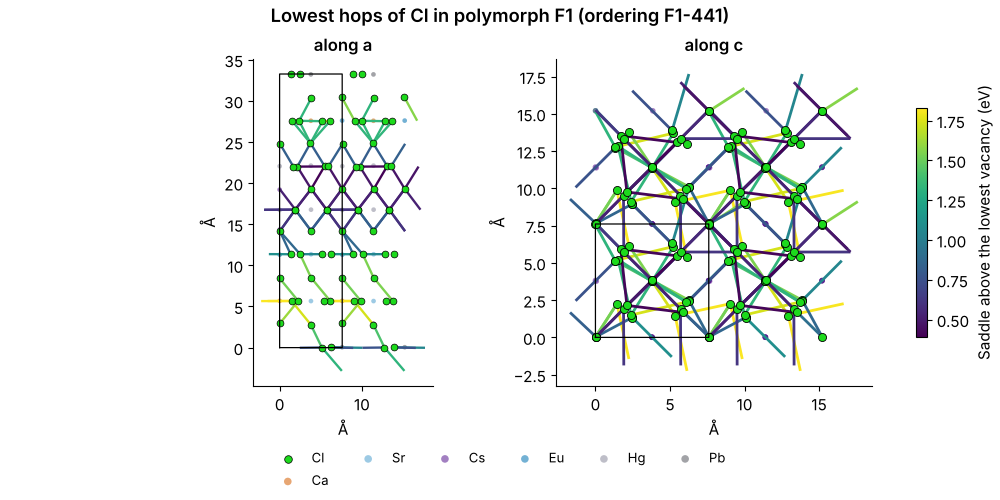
The Cl sites of polymorph F1 (ordering F1-441) (outlined) and the hops between them whose saddles lie at most 1.82 eV above the lowest vacancy, drawn as straight lines and coloured by that height. They cross the crystal in all three directions. The black outline is the smallest cell (a, b, c = 7.60, 7.61, 33.25 Å; α, β, γ = 90°, 90°, 90°), whose axes needn't be the conventional cell's. Hops that overlap in projection may lie at different depths.

A vacancy's strain and charge reach its images, so the limiting hops were found again in 3×3×1 cells (540 sites, 22.8 Å wide). The largest of the changes in a hop's forward barrier, its backward barrier and its saddle's height above the band's lowest point is taken as the error, or 0.01 eV if it's less.

| Hop | The band's energies in the larger box (eV) | Forward and back there (eV) | In the first box (eV) |
| --- | --- | --- | --- |
| 2 | 0.000, -0.366, -0.794, -0.743, -0.746, -0.609, -0.613, -0.702, 0.131 | 0.131, 0.000 | 0.000, 0.470 |
| 18 | 0.000, -0.029, -0.097, -0.084, -0.078, -0.156, -0.198, -0.149, -0.050 | 0.000, 0.050 | 0.000, 0.047 |
| 36 | 0.000, -0.001, 0.092, 0.306, 0.180, 0.080, 0.028, -0.008, 0.004 | 0.306, 0.302 | 0.297, 0.291 |

In hops 2 and 18 the difference between the ends, or the band's dip below its start, changes by over 0.1 eV, so the vacancy relaxed differently in the larger box.

A Cl vacancy crosses the crystal along [1 −1 0] over 0.47 ± 0.47 eV, within the (0 0 1) planes over 0.53 ± 0.30 eV and in all three directions over 1.82 ± 0.02 eV. The error is the change in the limiting hop's own barrier in a larger box,
  though a way in more directions may need an earlier row's hop too, and share its error. It leaves out any change in that hop's height above the lowest vacancy, and the potential's own error. Of the 60 bands, 3 did not converge and are left out, so an easier way may exist.

With no vacancies put in, the molecular dynamics of the perfect crystal resolved a D for Cl at 950 and 1175 K (only as an upper limit at 950 K). At 1175 K it was 1.7 × 10⁻⁵ cm²/s, with 50 of 144 atoms beyond 2 Å and 33 beyond 6 Å. Of the other atoms 24% went beyond 2 Å, so this may be a part of the box that slid, and not this ion's own motion.

#### Hops of a Cs vacancy

Taking out one Cs ion leaves a cell of charge -1, by the nominal charges, and that was given to the potential. The box was 2×2×1 cells, with 240 sites and a width of 15.2 Å. All energies are differences at one charge. In P1 the cell's 12 Cs sites are of 12 kinds, with 36 distinct hops of up to 6.5 Å. All were calculated. A longer hop, or a way through another element's sites, can be easier, so the barriers below are upper bounds in that respect.

For each hop both ends were relaxed, and a band of seven images between them was relaxed with its highest image climbing to the saddle, until no nudged force was over 0.03 eV/Å. Each band follows, with the moving ion's fractional coordinates. Energies are measured from the lowest point of all the bands, which is the vacancy's lowest form and can lie between two sites. A band can settle on a ridge or fail to converge, so those that failed, and those within 0.25 eV of the highest crossing, were tried twice more from other starts. The lowest is kept.

Hop 1 takes the ion from the site of atom 52 in cell [0 0 0] to that of atom 41. At the highest image its neighbours are Cl at 3.22, Cl at 3.22, Cl at 3.23, Cl at 3.23, Hg at 3.82, Hg at 3.83 Å. The tries that converged had saddles at 1.167, 1.167 and 1.167 eV.

| Path (Å) | x | y | z | Energy (eV) |
| --- | --- | --- | --- | --- |
| 0.00 | 0.498 | 0.002 | 0.436 | 0.865 |
| 1.02 | 0.499 | 0.003 | 0.435 | 0.696 |
| 2.04 | 0.498 | 0.004 | 0.435 | 0.481 |
| 3.08 | 0.498 | 0.004 | 0.442 | 0.438 |
| 4.12 | 0.498 | 0.003 | 0.468 | 0.854 |
| 5.16 | 0.498 | 0.001 | 0.497 | 1.167 |
| 6.18 | 0.499 | 0.000 | 0.526 | 0.794 |
| 7.18 | 0.499 | 0.000 | 0.554 | 0.302 |
| 8.17 | 0.500 | 0.000 | 0.574 | 0.169 |

Hop 2 takes the ion from the site of atom 47 in cell [1 0 0] to that of atom 46. At the highest image its neighbours are Cl at 3.22, Cl at 3.22, Cl at 3.24, Cl at 3.24, Hg at 3.82, Hg at 3.83 Å. The tries that converged had saddles at 1.166, 1.167 and 1.168 eV.

| Path (Å) | x | y | z | Energy (eV) |
| --- | --- | --- | --- | --- |
| 0.00 | 0.999 | 0.502 | 0.573 | 0.161 |
| 0.76 | 0.999 | 0.502 | 0.561 | 0.225 |
| 1.52 | 0.998 | 0.502 | 0.541 | 0.511 |
| 2.29 | 0.999 | 0.502 | 0.519 | 0.927 |
| 3.07 | 1.000 | 0.501 | 0.497 | 1.166 |
| 4.40 | 1.001 | 0.499 | 0.460 | 0.714 |
| 5.76 | 1.003 | 0.499 | 0.434 | 0.412 |
| 7.12 | 1.001 | 0.501 | 0.435 | 0.635 |
| 8.48 | 1.000 | 0.501 | 0.436 | 0.870 |

Hop 3 takes the ion from the site of atom 51 in cell [0 1 0] to that of atom 45. At the highest image its neighbours are Cl at 3.27, Cl at 3.28, Cl at 3.33, Cl at 3.34, Pb at 3.77, Pb at 3.84 Å. The tries that converged had saddles at 1.350, 1.348 and 1.349 eV.

| Path (Å) | x | y | z | Energy (eV) |
| --- | --- | --- | --- | --- |
| 0.00 | 0.020 | 1.486 | 0.913 | 0.627 |
| 0.96 | 0.062 | 1.443 | 0.914 | 0.632 |
| 1.93 | 0.118 | 1.388 | 0.917 | 0.732 |
| 2.92 | 0.195 | 1.311 | 0.924 | 1.075 |
| 3.92 | 0.282 | 1.222 | 0.928 | 1.348 |
| 4.82 | 0.363 | 1.143 | 0.927 | 1.130 |
| 5.74 | 0.430 | 1.077 | 0.922 | 0.833 |
| 6.68 | 0.479 | 1.029 | 0.915 | 0.656 |
| 7.63 | 0.503 | 1.000 | 0.913 | 0.629 |

Hop 4 takes the ion from the site of atom 50 in cell [−1 0 0] to that of atom 44. At the highest image its neighbours are Cl at 3.24, Cl at 3.25, Cl at 3.26, Cl at 3.28, Hg at 3.68, Cl at 3.84 Å. The tries that converged had saddles at 1.442, 1.436 and 1.439 eV.

| Path (Å) | x | y | z | Energy (eV) |
| --- | --- | --- | --- | --- |
| 0.00 | 0.005 | 0.495 | 0.743 | 0.550 |
| 0.89 | 0.050 | 0.443 | 0.745 | 0.603 |
| 1.77 | 0.103 | 0.373 | 0.746 | 0.816 |
| 2.65 | 0.167 | 0.296 | 0.744 | 1.205 |
| 3.51 | 0.240 | 0.217 | 0.741 | 1.436 |
| 4.35 | 0.318 | 0.147 | 0.741 | 1.230 |
| 5.18 | 0.393 | 0.088 | 0.742 | 0.863 |
| 6.01 | 0.459 | 0.036 | 0.743 | 0.600 |
| 6.83 | 0.497 | 0.004 | 0.742 | 0.551 |

Hop 5 takes the ion from the site of atom 50 in cell [0 0 0] to that of atom 44. At the highest image its neighbours are Cl at 3.22, Cl at 3.26, Cl at 3.27, Cl at 3.28, Hg at 3.66, Cl at 3.71 Å. The tries that converged had saddles at 1.422, 1.398 and 1.411 eV.

| Path (Å) | x | y | z | Energy (eV) |
| --- | --- | --- | --- | --- |
| 0.00 | 0.999 | 0.497 | 0.742 | 0.551 |
| 0.88 | 0.961 | 0.468 | 0.744 | 0.592 |
| 1.75 | 0.893 | 0.415 | 0.742 | 0.848 |
| 2.62 | 0.817 | 0.354 | 0.740 | 1.209 |
| 3.48 | 0.735 | 0.285 | 0.740 | 1.398 |
| 4.41 | 0.656 | 0.201 | 0.743 | 1.153 |
| 5.33 | 0.591 | 0.120 | 0.745 | 0.777 |
| 6.24 | 0.542 | 0.054 | 0.745 | 0.592 |
| 7.14 | 0.506 | 0.007 | 0.743 | 0.558 |

Hop 6 takes the ion from the site of atom 48 in cell [0 0 0] to that of atom 42. At the highest image its neighbours are Cl at 3.26, Cl at 3.28, Cl at 3.34, Cl at 3.34, Pb at 3.79, Pb at 3.88 Å. The tries that converged had saddles at 1.479, 1.483 and 1.484 eV.

| Path (Å) | x | y | z | Energy (eV) |
| --- | --- | --- | --- | --- |
| 0.00 | 0.502 | 0.007 | 0.087 | 0.763 |
| 0.96 | 0.533 | 0.035 | 0.086 | 0.776 |
| 1.92 | 0.603 | 0.102 | 0.079 | 1.002 |
| 2.89 | 0.679 | 0.176 | 0.074 | 1.290 |
| 3.85 | 0.766 | 0.259 | 0.075 | 1.479 |
| 4.75 | 0.845 | 0.338 | 0.079 | 1.218 |
| 5.64 | 0.914 | 0.410 | 0.083 | 0.894 |
| 6.53 | 0.958 | 0.456 | 0.086 | 0.784 |
| 7.41 | 0.993 | 0.493 | 0.088 | 0.758 |

Hop 7 takes the ion from the site of atom 52 in cell [1 0 0] to that of atom 46. At the highest image its neighbours are Cl at 3.19, Cl at 3.23, Cl at 3.23, Cl at 3.30, Hg at 3.83, Sr at 3.90 Å. The tries that converged had saddles at 1.305, 1.318 and 1.302 eV.

| Path (Å) | x | y | z | Energy (eV) |
| --- | --- | --- | --- | --- |
| 0.00 | 1.523 | -0.004 | 0.432 | 0.159 |
| 1.28 | 1.489 | 0.040 | 0.428 | 0.255 |
| 2.57 | 1.393 | 0.127 | 0.424 | 0.761 |
| 3.87 | 1.279 | 0.237 | 0.421 | 1.302 |
| 5.47 | 1.139 | 0.373 | 0.423 | 0.638 |
| 7.09 | 1.007 | 0.489 | 0.433 | 0.205 |
| 8.71 | 0.989 | 0.524 | 0.432 | 0.266 |
| 10.34 | 0.987 | 0.526 | 0.432 | 0.246 |
| 11.99 | 0.988 | 0.523 | 0.432 | 0.159 |

Hop 8 takes the ion from the site of atom 48 in cell [1 0 0] to that of atom 42. At the highest image its neighbours are Cl at 3.26, Cl at 3.28, Cl at 3.34, Cl at 3.34, Pb at 3.79, Pb at 3.88 Å. The tries that converged had saddles at 1.483, 1.480 and 1.478 eV.

| Path (Å) | x | y | z | Energy (eV) |
| --- | --- | --- | --- | --- |
| 0.00 | 1.491 | 0.008 | 0.088 | 0.760 |
| 0.87 | 1.455 | 0.044 | 0.086 | 0.786 |
| 1.74 | 1.408 | 0.089 | 0.083 | 0.899 |
| 2.63 | 1.336 | 0.158 | 0.079 | 1.226 |
| 3.52 | 1.259 | 0.236 | 0.075 | 1.478 |
| 4.45 | 1.176 | 0.319 | 0.074 | 1.293 |
| 5.40 | 1.103 | 0.392 | 0.078 | 1.009 |
| 6.36 | 1.031 | 0.464 | 0.085 | 0.775 |
| 7.33 | 1.003 | 0.496 | 0.087 | 0.758 |

Hop 9 takes the ion from the site of atom 51 in cell [1 1 0] to that of atom 45. At the highest image its neighbours are Cl at 3.27, Cl at 3.28, Cl at 3.33, Cl at 3.35, Pb at 3.77, Pb at 3.84 Å. The tries that converged had saddles at 1.350, 1.354 and 1.348 eV.

| Path (Å) | x | y | z | Energy (eV) |
| --- | --- | --- | --- | --- |
| 0.00 | 1.004 | 1.493 | 0.913 | 0.629 |
| 0.92 | 0.971 | 1.473 | 0.916 | 0.658 |
| 1.84 | 0.922 | 1.426 | 0.922 | 0.835 |
| 2.75 | 0.856 | 1.360 | 0.927 | 1.137 |
| 3.64 | 0.777 | 1.280 | 0.928 | 1.348 |
| 4.65 | 0.687 | 1.193 | 0.924 | 1.066 |
| 5.65 | 0.611 | 1.114 | 0.917 | 0.729 |
| 6.64 | 0.558 | 1.057 | 0.914 | 0.632 |
| 7.62 | 0.514 | 1.007 | 0.913 | 0.630 |

Hop 10 takes the ion from the site of atom 47 in cell [1 −1 0] to that of atom 41. At the highest image its neighbours are Cl at 3.22, Cl at 3.26, Cl at 3.31, Cl at 3.35, Cl at 3.62, Hg at 3.63 Å. The tries that converged had saddles at 1.259, 1.416 and 1.308 eV.

| Path (Å) | x | y | z | Energy (eV) |
| --- | --- | --- | --- | --- |
| 0.00 | 0.999 | -0.499 | 0.577 | 0.862 |
| 1.69 | 1.004 | -0.492 | 0.581 | 0.557 |
| 3.38 | 0.992 | -0.471 | 0.581 | 0.512 |
| 5.07 | 0.894 | -0.389 | 0.587 | 0.828 |
| 6.75 | 0.772 | -0.237 | 0.592 | 1.259 |
| 9.29 | 0.559 | -0.049 | 0.580 | 0.557 |
| 11.85 | 0.485 | 0.026 | 0.582 | 0.465 |
| 14.44 | 0.506 | 0.001 | 0.583 | 0.490 |
| 17.02 | 0.501 | -0.001 | 0.577 | 0.868 |

Hop 11 takes the ion from the site of atom 49 in cell [1 1 0] to that of atom 43. At the highest image its neighbours are Cl at 3.23, Cl at 3.25, Cl at 3.27, Cl at 3.29, Eu at 3.94, Sr at 3.99 Å. The tries that converged had saddles at 1.571, 1.561 and 1.553 eV.

| Path (Å) | x | y | z | Energy (eV) |
| --- | --- | --- | --- | --- |
| 0.00 | 1.499 | 0.999 | 0.254 | 0.598 |
| 0.86 | 1.454 | 0.957 | 0.255 | 0.666 |
| 1.72 | 1.390 | 0.893 | 0.260 | 0.927 |
| 2.57 | 1.319 | 0.823 | 0.261 | 1.302 |
| 3.40 | 1.244 | 0.749 | 0.258 | 1.553 |
| 4.26 | 1.169 | 0.673 | 0.254 | 1.283 |
| 5.11 | 1.100 | 0.602 | 0.254 | 0.871 |
| 5.97 | 1.041 | 0.542 | 0.255 | 0.640 |
| 6.82 | 1.004 | 0.505 | 0.252 | 0.598 |

Hop 12 takes the ion from the site of atom 52 in cell [0 0 0] to that of atom 46. At the highest image its neighbours are Cl at 3.27, Cl at 3.27, Cl at 3.30, Cl at 3.37, Cl at 3.56, Hg at 3.72 Å. The tries that converged had saddles at 0.890 and 1.061 eV.

| Path (Å) | x | y | z | Energy (eV) |
| --- | --- | --- | --- | --- |
| 0.00 | 0.488 | -0.021 | 0.432 | 0.155 |
| 2.75 | 0.510 | -0.022 | 0.434 | 0.135 |
| 5.49 | 0.469 | -0.037 | 0.430 | 0.190 |
| 8.21 | 0.478 | 0.015 | 0.432 | 0.187 |
| 10.92 | 0.553 | 0.082 | 0.426 | 0.287 |
| 13.63 | 0.794 | 0.244 | 0.429 | 0.890 |
| 15.81 | 0.952 | 0.440 | 0.430 | 0.307 |
| 17.99 | 1.003 | 0.506 | 0.432 | 0.204 |
| 20.18 | 1.023 | 0.506 | 0.432 | 0.159 |

Hop 13 takes the ion from the site of atom 47 in cell [0 −1 0] to that of atom 41. At the highest image its neighbours are Cl at 3.24, Cl at 3.27, Cl at 3.28, Cl at 3.29, Cl at 3.69, Hg at 3.72 Å. The tries that converged had saddles at 1.575, 1.391 and 1.258 eV.

| Path (Å) | x | y | z | Energy (eV) |
| --- | --- | --- | --- | --- |
| 0.00 | -0.013 | -0.479 | 0.584 | 0.402 |
| 1.31 | 0.045 | -0.429 | 0.582 | 0.502 |
| 2.61 | 0.149 | -0.353 | 0.586 | 0.939 |
| 3.91 | 0.270 | -0.259 | 0.590 | 1.258 |
| 5.44 | 0.391 | -0.123 | 0.586 | 0.864 |
| 6.99 | 0.478 | -0.023 | 0.579 | 0.438 |
| 8.55 | 0.493 | 0.005 | 0.579 | 0.502 |
| 10.11 | 0.494 | 0.006 | 0.579 | 0.616 |
| 11.64 | 0.500 | 0.002 | 0.577 | 0.864 |

Hop 14 takes the ion from the site of atom 49 in cell [0 1 0] to that of atom 43. At the highest image its neighbours are Cl at 3.22, Cl at 3.25, Cl at 3.28, Cl at 3.33, Eu at 3.90, Cl at 3.92 Å. The tries that converged had saddles at 0.976, 0.965 and 0.979 eV.

| Path (Å) | x | y | z | Energy (eV) |
| --- | --- | --- | --- | --- |
| 0.00 | 0.503 | 0.998 | 0.252 | 0.599 |
| 2.76 | 0.510 | 0.990 | 0.251 | 0.009 |
| 5.50 | 0.510 | 0.994 | 0.254 | 0.024 |
| 8.25 | 0.532 | 0.971 | 0.256 | 0.062 |
| 10.98 | 0.751 | 0.760 | 0.260 | 0.965 |
| 12.72 | 0.895 | 0.605 | 0.260 | 0.356 |
| 14.46 | 1.001 | 0.489 | 0.252 | 0.000 |
| 16.21 | 1.000 | 0.498 | 0.253 | 0.202 |
| 17.95 | 0.998 | 0.502 | 0.254 | 0.601 |

Hop 15 takes the ion from the site of atom 47 in cell [1 0 0] to that of atom 41. At the highest image its neighbours are Cl at 3.24, Cl at 3.26, Cl at 3.29, Cl at 3.31, Cl at 3.63, Hg at 3.66 Å. The tries that converged had saddles at 1.604, 1.297 and 1.423 eV.

| Path (Å) | x | y | z | Energy (eV) |
| --- | --- | --- | --- | --- |
| 0.00 | 1.000 | 0.500 | 0.577 | 0.865 |
| 2.59 | 1.002 | 0.508 | 0.582 | 0.503 |
| 5.22 | 1.007 | 0.513 | 0.579 | 0.611 |
| 7.86 | 0.946 | 0.458 | 0.581 | 0.595 |
| 10.50 | 0.729 | 0.271 | 0.593 | 1.297 |
| 11.51 | 0.652 | 0.177 | 0.588 | 1.116 |
| 12.53 | 0.582 | 0.096 | 0.584 | 0.751 |
| 13.55 | 0.523 | 0.039 | 0.582 | 0.534 |
| 14.57 | 0.499 | 0.003 | 0.583 | 0.495 |

Hop 16 takes the ion from the site of atom 52 in cell [1 1 0] to that of atom 46. At the highest image its neighbours are Cl at 3.20, Cl at 3.23, Cl at 3.27, Cl at 3.32, Hg at 3.78, Eu at 3.93 Å. The tries that converged had saddles at 1.246 and 1.264 eV.

| Path (Å) | x | y | z | Energy (eV) |
| --- | --- | --- | --- | --- |
| 0.00 | 1.511 | 1.024 | 0.432 | 0.157 |
| 1.81 | 1.509 | 1.032 | 0.432 | 0.186 |
| 3.62 | 1.501 | 1.021 | 0.433 | 0.181 |
| 5.42 | 1.505 | 1.003 | 0.433 | 0.192 |
| 7.22 | 1.370 | 0.889 | 0.424 | 0.561 |
| 9.01 | 1.209 | 0.749 | 0.422 | 1.246 |
| 10.32 | 1.097 | 0.635 | 0.425 | 0.758 |
| 11.64 | 1.011 | 0.546 | 0.428 | 0.272 |
| 12.96 | 0.976 | 0.494 | 0.432 | 0.160 |

Hop 17 takes the ion from the site of atom 49 in cell [0 0 0] to that of atom 43. At the highest image its neighbours are Cl at 3.22, Cl at 3.24, Cl at 3.28, Cl at 3.33, Cl at 3.86, Sr at 3.92 Å. The tries that converged had saddles at 1.200, 1.133 and 0.917 eV.

| Path (Å) | x | y | z | Energy (eV) |
| --- | --- | --- | --- | --- |
| 0.00 | 0.502 | 0.003 | 0.254 | 0.596 |
| 1.88 | 0.500 | -0.002 | 0.253 | 0.138 |
| 3.78 | 0.507 | -0.004 | 0.253 | 0.064 |
| 5.68 | 0.593 | 0.081 | 0.259 | 0.232 |
| 7.58 | 0.749 | 0.249 | 0.261 | 0.917 |
| 9.58 | 0.918 | 0.420 | 0.256 | 0.104 |
| 11.60 | 0.977 | 0.478 | 0.253 | 0.067 |
| 13.62 | 0.992 | 0.494 | 0.252 | 0.090 |
| 15.64 | 0.996 | 0.497 | 0.252 | 0.593 |

Hop 18 takes the ion from the site of atom 49 in cell [1 0 0] to that of atom 43. At the highest image its neighbours are Cl at 3.23, Cl at 3.25, Cl at 3.28, Cl at 3.31, Eu at 3.93, Cl at 3.97 Å. The tries that converged had saddles at 0.991, 1.036 and 0.976 eV.

| Path (Å) | x | y | z | Energy (eV) |
| --- | --- | --- | --- | --- |
| 0.00 | 1.496 | 0.005 | 0.252 | 0.597 |
| 2.72 | 1.490 | 0.012 | 0.252 | 0.011 |
| 5.44 | 1.491 | 0.008 | 0.254 | 0.030 |
| 8.15 | 1.469 | 0.031 | 0.256 | 0.075 |
| 10.85 | 1.248 | 0.242 | 0.259 | 0.976 |
| 12.49 | 1.112 | 0.387 | 0.260 | 0.394 |
| 14.12 | 1.002 | 0.506 | 0.253 | 0.008 |
| 15.76 | 1.000 | 0.503 | 0.253 | 0.210 |
| 17.40 | 1.002 | 0.500 | 0.254 | 0.596 |

Hop 19 takes the ion from the site of atom 51 in cell [0 0 0] to that of atom 45. At the highest image its neighbours are Cl at 3.27, Cl at 3.28, Cl at 3.33, Cl at 3.35, Pb at 3.78, Pb at 3.84 Å. The tries that converged had saddles at 1.352, 1.351 and 1.363 eV.

| Path (Å) | x | y | z | Energy (eV) |
| --- | --- | --- | --- | --- |
| 0.00 | 0.008 | 0.499 | 0.913 | 0.625 |
| 0.90 | 0.035 | 0.526 | 0.915 | 0.657 |
| 1.80 | 0.081 | 0.574 | 0.921 | 0.833 |
| 2.70 | 0.146 | 0.642 | 0.927 | 1.141 |
| 3.59 | 0.224 | 0.722 | 0.928 | 1.351 |
| 4.58 | 0.312 | 0.808 | 0.924 | 1.073 |
| 5.57 | 0.390 | 0.883 | 0.916 | 0.732 |
| 6.55 | 0.447 | 0.939 | 0.913 | 0.632 |
| 7.54 | 0.496 | 0.987 | 0.912 | 0.628 |

Hop 20 takes the ion from the site of atom 47 in cell [0 0 0] to that of atom 41. At the highest image its neighbours are Cl at 3.23, Cl at 3.26, Cl at 3.31, Cl at 3.35, Cl at 3.61, Hg at 3.64 Å. The tries that converged had saddles at 1.437, 1.430 and 1.254 eV.

| Path (Å) | x | y | z | Energy (eV) |
| --- | --- | --- | --- | --- |
| 0.00 | 0.001 | 0.502 | 0.577 | 0.862 |
| 1.88 | 0.000 | 0.496 | 0.583 | 0.524 |
| 3.77 | 0.001 | 0.478 | 0.581 | 0.488 |
| 5.66 | 0.095 | 0.405 | 0.585 | 0.756 |
| 7.55 | 0.231 | 0.238 | 0.592 | 1.254 |
| 10.14 | 0.443 | 0.046 | 0.580 | 0.556 |
| 12.76 | 0.519 | -0.017 | 0.583 | 0.460 |
| 15.42 | 0.495 | 0.006 | 0.584 | 0.494 |
| 18.07 | 0.500 | 0.003 | 0.577 | 0.865 |

Hop 21 takes the ion from the site of atom 48 in cell [1 1 0] to that of atom 42. At the highest image its neighbours are Cl at 3.26, Cl at 3.28, Cl at 3.34, Cl at 3.34, Pb at 3.79, Pb at 3.88 Å. The tries that converged had saddles at 1.487, 1.483 and 1.488 eV.

| Path (Å) | x | y | z | Energy (eV) |
| --- | --- | --- | --- | --- |
| 0.00 | 1.496 | 0.998 | 0.087 | 0.760 |
| 1.01 | 1.473 | 0.980 | 0.086 | 0.764 |
| 2.00 | 1.401 | 0.908 | 0.079 | 0.978 |
| 2.99 | 1.325 | 0.831 | 0.074 | 1.273 |
| 3.98 | 1.239 | 0.744 | 0.075 | 1.483 |
| 4.93 | 1.155 | 0.661 | 0.079 | 1.213 |
| 5.88 | 1.083 | 0.586 | 0.083 | 0.879 |
| 6.83 | 1.037 | 0.539 | 0.086 | 0.773 |
| 7.77 | 1.004 | 0.505 | 0.088 | 0.759 |

Hop 22 takes the ion from the site of atom 48 in cell [0 1 0] to that of atom 42. At the highest image its neighbours are Cl at 3.27, Cl at 3.28, Cl at 3.34, Cl at 3.34, Pb at 3.77, Pb at 3.87 Å. The tries that converged had saddles at 1.470, 1.481 and 1.469 eV.

| Path (Å) | x | y | z | Energy (eV) |
| --- | --- | --- | --- | --- |
| 0.00 | 0.507 | 0.996 | 0.088 | 0.764 |
| 0.99 | 0.537 | 0.966 | 0.086 | 0.777 |
| 1.98 | 0.585 | 0.919 | 0.083 | 0.874 |
| 2.95 | 0.662 | 0.846 | 0.078 | 1.202 |
| 3.91 | 0.746 | 0.762 | 0.074 | 1.469 |
| 5.00 | 0.839 | 0.666 | 0.074 | 1.231 |
| 6.09 | 0.923 | 0.582 | 0.081 | 0.914 |
| 7.19 | 0.994 | 0.508 | 0.086 | 0.748 |
| 8.27 | 0.994 | 0.503 | 0.086 | 0.756 |

Hop 23 takes the ion from the site of atom 50 in cell [−1 −1 0] to that of atom 44. At the highest image its neighbours are Cl at 3.22, Cl at 3.26, Cl at 3.28, Cl at 3.28, Hg at 3.65, Cl at 3.81 Å. The tries that converged had saddles at 1.411, 1.409 and 1.413 eV.

| Path (Å) | x | y | z | Energy (eV) |
| --- | --- | --- | --- | --- |
| 0.00 | -0.003 | -0.497 | 0.742 | 0.546 |
| 0.83 | 0.038 | -0.470 | 0.743 | 0.589 |
| 1.67 | 0.105 | -0.418 | 0.742 | 0.836 |
| 2.52 | 0.180 | -0.358 | 0.740 | 1.198 |
| 3.38 | 0.262 | -0.290 | 0.740 | 1.409 |
| 4.24 | 0.337 | -0.211 | 0.743 | 1.193 |
| 5.12 | 0.397 | -0.133 | 0.745 | 0.821 |
| 6.01 | 0.447 | -0.060 | 0.745 | 0.605 |
| 6.90 | 0.493 | 0.000 | 0.743 | 0.547 |

Hop 24 takes the ion from the site of atom 52 in cell [0 1 0] to that of atom 46. At the highest image its neighbours are Cl at 3.19, Cl at 3.23, Cl at 3.24, Cl at 3.30, Hg at 3.83, Sr at 3.90 Å. The tries that converged had saddles at 1.313, 1.307 and 1.312 eV.

| Path (Å) | x | y | z | Energy (eV) |
| --- | --- | --- | --- | --- |
| 0.00 | 0.476 | 1.008 | 0.431 | 0.159 |
| 1.31 | 0.510 | 0.965 | 0.428 | 0.255 |
| 2.63 | 0.606 | 0.877 | 0.424 | 0.758 |
| 3.94 | 0.721 | 0.765 | 0.420 | 1.307 |
| 5.93 | 0.892 | 0.603 | 0.425 | 0.479 |
| 7.90 | 1.027 | 0.480 | 0.432 | 0.191 |
| 9.85 | 1.007 | 0.473 | 0.433 | 0.180 |
| 11.82 | 1.008 | 0.470 | 0.431 | 0.193 |
| 13.80 | 1.012 | 0.480 | 0.432 | 0.168 |

Hop 25 takes the ion from the site of atom 50 in cell [0 −1 0] to that of atom 44. At the highest image its neighbours are Cl at 3.24, Cl at 3.25, Cl at 3.26, Cl at 3.28, Hg at 3.67, Cl at 3.85 Å. The tries that converged had saddles at 1.437, 1.446 and 1.437 eV.

| Path (Å) | x | y | z | Energy (eV) |
| --- | --- | --- | --- | --- |
| 0.00 | 0.992 | -0.498 | 0.743 | 0.548 |
| 0.88 | 0.948 | -0.444 | 0.745 | 0.603 |
| 1.76 | 0.898 | -0.373 | 0.745 | 0.821 |
| 2.63 | 0.836 | -0.294 | 0.743 | 1.208 |
| 3.49 | 0.763 | -0.216 | 0.741 | 1.437 |
| 4.36 | 0.681 | -0.145 | 0.741 | 1.222 |
| 5.22 | 0.604 | -0.084 | 0.742 | 0.849 |
| 6.08 | 0.534 | -0.031 | 0.744 | 0.591 |
| 6.93 | 0.498 | -0.002 | 0.742 | 0.552 |

Hop 26 takes the ion from the site of atom 51 in cell [1 0 0] to that of atom 45. At the highest image its neighbours are Cl at 3.26, Cl at 3.28, Cl at 3.33, Cl at 3.35, Pb at 3.77, Pb at 3.85 Å. The tries that converged had saddles at 1.351, 1.351 and 1.352 eV.

| Path (Å) | x | y | z | Energy (eV) |
| --- | --- | --- | --- | --- |
| 0.00 | 0.995 | 0.507 | 0.912 | 0.624 |
| 0.98 | 0.944 | 0.554 | 0.913 | 0.632 |
| 1.96 | 0.885 | 0.611 | 0.916 | 0.730 |
| 2.96 | 0.806 | 0.688 | 0.924 | 1.073 |
| 3.97 | 0.718 | 0.778 | 0.928 | 1.351 |
| 4.83 | 0.641 | 0.854 | 0.927 | 1.139 |
| 5.71 | 0.576 | 0.919 | 0.922 | 0.838 |
| 6.60 | 0.529 | 0.965 | 0.916 | 0.661 |
| 7.50 | 0.507 | 0.996 | 0.913 | 0.625 |

Hop 27 takes the ion from the site of atom 44 in cell [0 0 0] to that of atom 41. At the highest image its neighbours are Cl at 3.24, Cl at 3.24, Cl at 3.26, Cl at 3.26, Hg at 4.10, Hg at 4.11 Å. The tries that converged had saddles at 1.338, 1.340 and 1.338 eV.

| Path (Å) | x | y | z | Energy (eV) |
| --- | --- | --- | --- | --- |
| 0.00 | 0.498 | 0.002 | 0.740 | 0.866 |
| 1.50 | 0.499 | 0.002 | 0.739 | 0.584 |
| 3.01 | 0.502 | -0.002 | 0.733 | 0.416 |
| 4.50 | 0.499 | 0.003 | 0.703 | 0.859 |
| 6.00 | 0.500 | 0.002 | 0.663 | 1.338 |
| 7.55 | 0.501 | 0.001 | 0.620 | 0.769 |
| 9.11 | 0.500 | 0.001 | 0.586 | 0.248 |
| 10.69 | 0.500 | 0.000 | 0.580 | 0.415 |
| 12.26 | 0.500 | 0.000 | 0.578 | 0.550 |

Hop 28 takes the ion from the site of atom 50 in cell [−1 0 0] to that of atom 47. At the highest image its neighbours are Cl at 3.24, Cl at 3.24, Cl at 3.26, Cl at 3.26, Hg at 4.10, Hg at 4.11 Å. The tries that converged had saddles at 1.347, 1.353 and 1.347 eV.

| Path (Å) | x | y | z | Energy (eV) |
| --- | --- | --- | --- | --- |
| 0.00 | 0.000 | 0.498 | 0.741 | 0.870 |
| 1.50 | 0.000 | 0.499 | 0.739 | 0.603 |
| 3.00 | 0.002 | 0.502 | 0.734 | 0.423 |
| 4.49 | 0.002 | 0.499 | 0.703 | 0.870 |
| 5.99 | 0.002 | 0.500 | 0.663 | 1.347 |
| 7.50 | 0.001 | 0.501 | 0.621 | 0.801 |
| 9.03 | 0.000 | 0.501 | 0.587 | 0.270 |
| 10.57 | -0.001 | 0.502 | 0.580 | 0.433 |
| 12.12 | 0.000 | 0.502 | 0.579 | 0.554 |

Hop 29 takes the ion from the site of atom 43 in cell [0 0 0] to that of atom 42. At the highest image its neighbours are Cl at 3.10, Cl at 3.10, Cl at 3.24, Cl at 3.24, Sr at 3.93, Sr at 3.94 Å. The tries that converged had saddles at 2.264, 2.266 and 2.268 eV.

| Path (Å) | x | y | z | Energy (eV) |
| --- | --- | --- | --- | --- |
| 0.00 | 0.999 | 0.502 | 0.252 | 0.765 |
| 0.91 | 0.999 | 0.502 | 0.244 | 0.809 |
| 1.83 | 0.999 | 0.502 | 0.224 | 1.135 |
| 2.76 | 0.999 | 0.501 | 0.199 | 1.808 |
| 3.69 | 0.999 | 0.501 | 0.172 | 2.264 |
| 4.63 | 1.000 | 0.500 | 0.145 | 1.809 |
| 5.57 | 1.000 | 0.499 | 0.120 | 1.051 |
| 6.53 | 1.000 | 0.499 | 0.098 | 0.648 |
| 7.50 | 1.000 | 0.500 | 0.088 | 0.602 |

Hop 30 takes the ion from the site of atom 49 in cell [0 0 0] to that of atom 48. At the highest image its neighbours are Cl at 3.10, Cl at 3.10, Cl at 3.24, Cl at 3.24, Sr at 3.93, Ca at 3.94 Å. The tries that converged had saddles at 2.261, 2.247 and 2.271 eV.

| Path (Å) | x | y | z | Energy (eV) |
| --- | --- | --- | --- | --- |
| 0.00 | 0.500 | 0.001 | 0.254 | 0.743 |
| 0.95 | 0.499 | 0.001 | 0.245 | 0.797 |
| 1.90 | 0.498 | 0.001 | 0.224 | 1.117 |
| 2.84 | 0.498 | 0.002 | 0.199 | 1.790 |
| 3.77 | 0.498 | 0.002 | 0.172 | 2.247 |
| 4.75 | 0.498 | 0.003 | 0.144 | 1.764 |
| 5.73 | 0.499 | 0.002 | 0.118 | 0.991 |
| 6.72 | 0.494 | 0.006 | 0.097 | 0.623 |
| 7.73 | 0.499 | 0.003 | 0.088 | 0.598 |

Hop 31 takes the ion from the site of atom 51 in cell [1 0 0] to that of atom 50. At the highest image its neighbours are Cl at 3.10, Cl at 3.10, Cl at 3.25, Cl at 3.26, Eu at 3.95, Ca at 3.96 Å. The tries that converged had saddles at 2.142, 2.145 and 2.145 eV.

| Path (Å) | x | y | z | Energy (eV) |
| --- | --- | --- | --- | --- |
| 0.00 | 1.009 | 0.496 | 0.912 | 0.547 |
| 0.95 | 1.002 | 0.500 | 0.902 | 0.600 |
| 1.89 | 1.000 | 0.502 | 0.881 | 0.978 |
| 2.81 | 1.001 | 0.502 | 0.857 | 1.678 |
| 3.72 | 1.001 | 0.500 | 0.830 | 2.142 |
| 4.71 | 1.002 | 0.498 | 0.802 | 1.648 |
| 5.70 | 1.002 | 0.497 | 0.776 | 0.957 |
| 6.67 | 0.999 | 0.500 | 0.756 | 0.683 |
| 7.64 | 1.000 | 0.499 | 0.743 | 0.626 |

Hop 32 takes the ion from the site of atom 45 in cell [0 −1 0] to that of atom 44. At the highest image its neighbours are Cl at 3.10, Cl at 3.10, Cl at 3.25, Cl at 3.25, Eu at 3.95, Ca at 3.96 Å. The tries that converged had saddles at 2.139, 2.138 and 2.143 eV.

| Path (Å) | x | y | z | Energy (eV) |
| --- | --- | --- | --- | --- |
| 0.00 | 0.506 | -0.004 | 0.912 | 0.549 |
| 0.95 | 0.506 | -0.005 | 0.903 | 0.592 |
| 1.89 | 0.505 | -0.005 | 0.882 | 0.945 |
| 2.83 | 0.504 | -0.004 | 0.857 | 1.647 |
| 3.76 | 0.502 | -0.001 | 0.831 | 2.138 |
| 4.75 | 0.500 | 0.002 | 0.802 | 1.653 |
| 5.75 | 0.499 | 0.003 | 0.776 | 0.957 |
| 6.74 | 0.498 | 0.001 | 0.756 | 0.682 |
| 7.72 | 0.497 | 0.004 | 0.743 | 0.622 |

Hop 33 takes the ion from the site of atom 51 in cell [1 0 −1] to that of atom 42. At the highest image its neighbours are Cl at 3.12, Cl at 3.12, Cl at 3.30, Cl at 3.31, Pb at 4.00, Pb at 4.01 Å. The tries that converged had saddles at 2.042, 2.041 and 2.039 eV.

| Path (Å) | x | y | z | Energy (eV) |
| --- | --- | --- | --- | --- |
| 0.00 | 1.010 | 0.495 | -0.087 | 0.761 |
| 1.11 | 1.007 | 0.503 | -0.080 | 0.801 |
| 2.21 | 1.003 | 0.505 | -0.060 | 1.050 |
| 3.28 | 1.002 | 0.503 | -0.033 | 1.617 |
| 4.35 | 1.001 | 0.501 | -0.003 | 2.039 |
| 5.50 | 1.000 | 0.498 | 0.030 | 1.562 |
| 6.64 | 0.999 | 0.496 | 0.058 | 0.940 |
| 7.76 | 0.999 | 0.497 | 0.076 | 0.675 |
| 8.88 | 0.999 | 0.500 | 0.087 | 0.629 |

Hop 34 takes the ion from the site of atom 48 in cell [0 1 1] to that of atom 45. At the highest image its neighbours are Cl at 3.12, Cl at 3.12, Cl at 3.31, Cl at 3.31, Pb at 4.00, Pb at 4.01 Å. The tries that converged had saddles at 2.039, 2.037 and 2.036 eV.

| Path (Å) | x | y | z | Energy (eV) |
| --- | --- | --- | --- | --- |
| 0.00 | 0.498 | 1.003 | 1.087 | 0.628 |
| 1.14 | 0.495 | 1.006 | 1.077 | 0.678 |
| 2.27 | 0.496 | 1.005 | 1.058 | 0.956 |
| 3.37 | 0.498 | 1.003 | 1.030 | 1.589 |
| 4.47 | 0.501 | 1.000 | 0.999 | 2.036 |
| 5.54 | 0.503 | 0.997 | 0.969 | 1.614 |
| 6.61 | 0.504 | 0.995 | 0.942 | 1.062 |
| 7.69 | 0.506 | 0.993 | 0.923 | 0.810 |
| 8.76 | 0.507 | 0.998 | 0.913 | 0.765 |

Hop 35 takes the ion from the site of atom 52 in cell [0 0 0] to that of atom 49. At the highest image its neighbours are Cl at 3.07, Cl at 3.09, Cl at 3.24, Cl at 3.25, Sr at 3.96, Eu at 3.97 Å. The tries that converged had saddles at 1.861, 1.871 and 1.881 eV.

| Path (Å) | x | y | z | Energy (eV) |
| --- | --- | --- | --- | --- |
| 0.00 | 0.499 | 0.003 | 0.435 | 0.590 |
| 1.73 | 0.498 | 0.004 | 0.436 | 0.151 |
| 3.46 | 0.483 | 0.017 | 0.429 | 0.038 |
| 5.19 | 0.479 | 0.020 | 0.393 | 0.713 |
| 6.92 | 0.499 | -0.001 | 0.345 | 1.861 |
| 8.20 | 0.513 | -0.014 | 0.309 | 1.150 |
| 9.48 | 0.516 | -0.015 | 0.278 | 0.450 |
| 10.77 | 0.514 | -0.010 | 0.259 | 0.205 |
| 12.05 | 0.502 | -0.001 | 0.249 | 0.169 |

Hop 36 takes the ion from the site of atom 46 in cell [0 0 0] to that of atom 43. At the highest image its neighbours are Cl at 3.08, Cl at 3.08, Cl at 3.25, Cl at 3.25, Eu at 3.98, Eu at 4.00 Å. The tries that converged had saddles at 1.932, 1.907 and 1.900 eV.

| Path (Å) | x | y | z | Energy (eV) |
| --- | --- | --- | --- | --- |
| 0.00 | 1.000 | 0.500 | 0.434 | 0.598 |
| 1.72 | 1.001 | 0.500 | 0.435 | 0.200 |
| 3.45 | 1.000 | 0.491 | 0.431 | 0.038 |
| 5.17 | 0.991 | 0.493 | 0.395 | 0.732 |
| 6.89 | 0.998 | 0.500 | 0.347 | 1.900 |
| 8.15 | 1.003 | 0.505 | 0.311 | 1.210 |
| 9.41 | 1.004 | 0.506 | 0.281 | 0.502 |
| 10.66 | 1.004 | 0.506 | 0.261 | 0.225 |
| 11.92 | 1.000 | 0.502 | 0.248 | 0.161 |

A hop's forward barrier is its saddle less its start, and its backward one the saddle less its end. The last column is the furthest that any other atom ends from where it began, which is large when the hop rearranges its surroundings.

| Hop | Length (Å) | Start (eV) | Saddle (eV) | End (eV) | Forward (eV) | Back (eV) | Steps | Others move (Å) |
| --- | --- | --- | --- | --- | --- | --- | --- | --- |
| 1 | 4.84 | 0.865 | 1.167 | 0.169 | 0.302 | 0.998 | 69 | 0.50 |
| 2 | 4.84 | 0.161 | 1.166 | 0.870 | 1.005 | 0.296 | 106 | 0.52 |
| 3 | 5.36 | 0.627 | 1.348 | 0.629 | 0.722 | 0.719 | 95 | 0.34 |
| 4 | 5.36 | 0.550 | 1.436 | 0.551 | 0.887 | 0.886 | 84 | 0.47 |
| 5 | 5.37 | 0.551 | 1.398 | 0.558 | 0.848 | 0.840 | 80 | 0.51 |
| 6 | 5.37 | 0.763 | 1.479 | 0.758 | 0.717 | 0.722 | 63 | 0.37 |
| 7 | 5.37 | 0.159 | 1.302 | 0.159 | 1.143 | 1.143 | 98 | 0.81 |
| 8 | 5.37 | 0.760 | 1.478 | 0.758 | 0.718 | 0.720 | 56 | 0.37 |
| 9 | 5.37 | 0.629 | 1.348 | 0.630 | 0.719 | 0.718 | 96 | 0.35 |
| 10 | 5.37 | 0.862 | 1.259 | 0.868 | 0.397 | 0.391 | 189 | 0.41 |
| 11 | 5.37 | 0.598 | 1.553 | 0.598 | 0.955 | 0.954 | 56 | 0.36 |
| 12 | 5.37 | 0.155 | 0.890 | 0.159 | 0.735 | 0.732 | 313 | 0.81 |
| 13 | 5.37 | 0.402 | 1.258 | 0.864 | 0.856 | 0.394 | 90 | 0.68 |
| 14 | 5.38 | 0.599 | 0.965 | 0.601 | 0.367 | 0.364 | 302 | 0.38 |
| 15 | 5.38 | 0.865 | 1.297 | 0.495 | 0.432 | 0.801 | 129 | 0.59 |
| 16 | 5.38 | 0.157 | 1.246 | 0.160 | 1.088 | 1.086 | 116 | 0.77 |
| 17 | 5.38 | 0.596 | 0.917 | 0.593 | 0.321 | 0.324 | 235 | 0.37 |
| 18 | 5.38 | 0.597 | 0.976 | 0.596 | 0.378 | 0.380 | 184 | 0.36 |
| 19 | 5.38 | 0.625 | 1.351 | 0.628 | 0.726 | 0.723 | 75 | 0.39 |
| 20 | 5.39 | 0.862 | 1.254 | 0.865 | 0.392 | 0.389 | 226 | 0.40 |
| 21 | 5.39 | 0.760 | 1.483 | 0.759 | 0.723 | 0.724 | 81 | 0.38 |
| 22 | 5.39 | 0.764 | 1.469 | 0.756 | 0.705 | 0.713 | 87 | 0.34 |
| 23 | 5.39 | 0.546 | 1.409 | 0.547 | 0.862 | 0.862 | 75 | 0.51 |
| 24 | 5.39 | 0.159 | 1.307 | 0.168 | 1.148 | 1.139 | 139 | 0.74 |
| 25 | 5.40 | 0.548 | 1.437 | 0.552 | 0.889 | 0.885 | 86 | 0.44 |
| 26 | 5.40 | 0.624 | 1.351 | 0.625 | 0.727 | 0.726 | 89 | 0.38 |
| 27 | 5.49 | 0.866 | 1.338 | 0.550 | 0.472 | 0.788 | 125 | 0.30 |
| 28 | 5.49 | 0.870 | 1.347 | 0.554 | 0.477 | 0.793 | 137 | 0.32 |
| 29 | 5.54 | 0.765 | 2.264 | 0.602 | 1.499 | 1.662 | 67 | 0.27 |
| 30 | 5.54 | 0.743 | 2.247 | 0.598 | 1.503 | 1.649 | 76 | 0.48 |
| 31 | 5.66 | 0.547 | 2.142 | 0.626 | 1.595 | 1.516 | 82 | 0.37 |
| 32 | 5.66 | 0.549 | 2.138 | 0.622 | 1.589 | 1.516 | 82 | 0.35 |
| 33 | 5.80 | 0.761 | 2.039 | 0.629 | 1.278 | 1.410 | 99 | 0.26 |
| 34 | 5.80 | 0.628 | 2.036 | 0.765 | 1.408 | 1.271 | 87 | 0.25 |
| 35 | 5.92 | 0.590 | 1.861 | 0.169 | 1.271 | 1.692 | 119 | 0.68 |
| 36 | 5.92 | 0.598 | 1.900 | 0.161 | 1.302 | 1.739 | 135 | 0.63 |

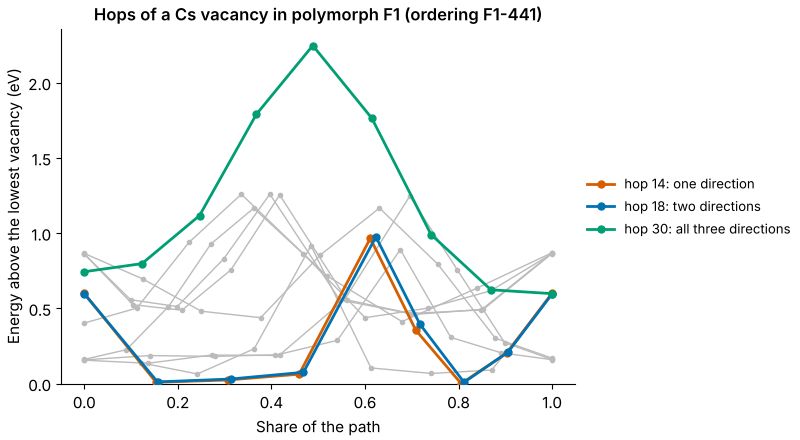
The energy along the ten lowest hops of a Cs vacancy in polymorph F1 (ordering F1-441), and 1 more that opens a way across, with a point for each image of the band. The coloured ones are those that first open a way across the crystal.

The ends also give a vacancy's energy on each kind of site. Where the lowest and highest differ, the vacancy can relax in more than one way.

| Atoms | Lowest end (eV) | Highest end (eV) |
| --- | --- | --- |
| 46 | 0.155 | 0.161 |
| 52 | 0.159 | 0.169 |
| 41 | 0.402 | 0.866 |
| 47 | 0.495 | 0.870 |
| 44 | 0.546 | 0.551 |
| 50 | 0.547 | 0.558 |
| 49 | 0.590 | 0.601 |
| 43 | 0.596 | 0.602 |
| 45 | 0.622 | 0.629 |
| 51 | 0.625 | 0.630 |
| 48 | 0.743 | 0.765 |
| 42 | 0.760 | 0.765 |

An easy hop may only rattle a vacancy between two sites. So the hops and their copies under the symmetry were added in order of their saddles, until they joined a site to its own image in another cell. That saddle, measured from the lowest vacancy, is the barrier to crossing the crystal.

| Crosses | Barrier (eV) | Set by hop |
| --- | --- | --- |
| along [0 1 0] | 0.965 | 14 |
| within the (0 0 1) planes | 0.976 | 18 |
| in all three directions | 2.247 | 30 |

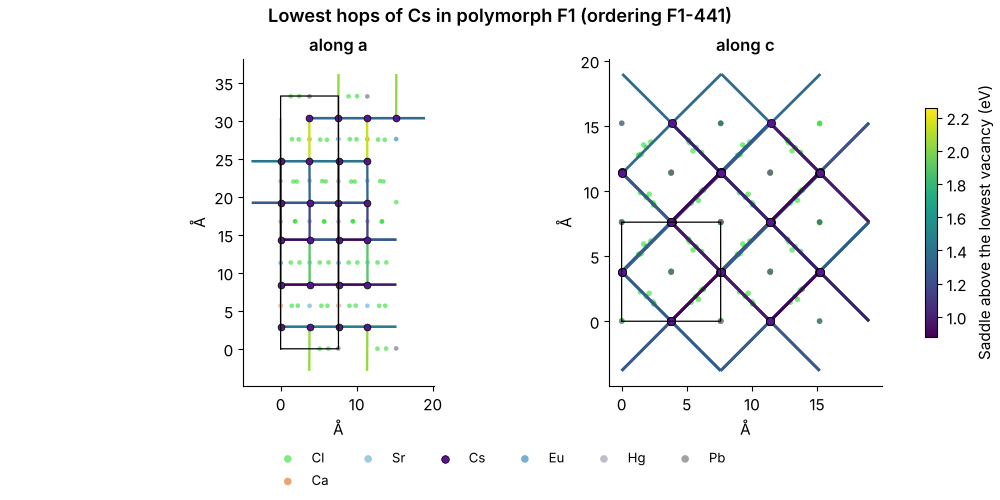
The Cs sites of polymorph F1 (ordering F1-441) (outlined) and the hops between them whose saddles lie at most 2.25 eV above the lowest vacancy, drawn as straight lines and coloured by that height. They cross the crystal in all three directions. The black outline is the smallest cell (a, b, c = 7.60, 7.61, 33.25 Å; α, β, γ = 90°, 90°, 90°), whose axes needn't be the conventional cell's. Hops that overlap in projection may lie at different depths.

A vacancy's strain and charge reach its images, so the limiting hops were found again in 3×3×1 cells (540 sites, 22.8 Å wide). The largest of the changes in a hop's forward barrier, its backward barrier and its saddle's height above the band's lowest point is taken as the error, or 0.01 eV if it's less.

| Hop | The band's energies in the larger box (eV) | Forward and back there (eV) | In the first box (eV) |
| --- | --- | --- | --- |
| 14 | 0.000, 0.028, 0.236, 0.645, 0.934, 0.684, 0.318, 0.060, -0.002 | 0.934, 0.936 | 0.367, 0.364 |
| 18 | 0.000, 0.045, 0.273, 0.675, 0.946, 0.685, 0.314, 0.061, -0.001 | 0.946, 0.947 | 0.378, 0.380 |
| 30 | 0.000, 0.025, 0.335, 0.994, 1.419, 0.913, 0.169, -0.149, -0.165 | 1.419, 1.584 | 1.503, 1.649 |

In hops 14 and 18 the difference between the ends, or the band's dip below its start, changes by over 0.1 eV, so the vacancy relaxed differently in the larger box.

A Cs vacancy crosses the crystal along [0 1 0] over 0.97 ± 0.57 eV, within the (0 0 1) planes over 0.98 ± 0.57 eV and in all three directions over 2.25 ± 0.08 eV. The error is the change in the limiting hop's own barrier in a larger box,
  though a way in more directions may need an earlier row's hop too, and share its error. It leaves out any change in that hop's height above the lowest vacancy, and the potential's own error.

With no vacancies put in, the molecular dynamics of the perfect crystal resolved a D for Cs at 1175 K. At 1175 K it was 1.1 × 10⁻⁵ cm²/s, with 10 of 48 atoms beyond 2 Å and 9 beyond 6 Å. Of the other atoms 33% went beyond 2 Å, so this may be a part of the box that slid, and not this ion's own motion.

#### Hops of an Sr vacancy

Taking out one Sr ion leaves a cell of charge -2, by the nominal charges, and that was given to the potential. The box was 2×2×1 cells, with 240 sites and a width of 15.2 Å. All energies are differences at one charge. In P1 the cell's 2 Sr sites are of 2 kinds, with 1 distinct hop of up to 6.5 Å. All were calculated. A longer hop, or a way through another element's sites, can be easier, so the barriers below are upper bounds in that respect.

For each hop both ends were relaxed, and a band of seven images between them was relaxed with its highest image climbing to the saddle, until no nudged force was over 0.03 eV/Å. Each band follows, with the moving ion's fractional coordinates. Energies are measured from the lowest point of all the bands, which is the vacancy's lowest form and can lie between two sites. A band can settle on a ridge or fail to converge, so those that failed, and those within 0.25 eV of the highest crossing, were tried twice more from other starts. The lowest is kept.

Hop 1 takes the ion from the site of atom 40 in cell [0 0 0] to that of atom 39. At the highest image its neighbours are Cl at 2.83, Cl at 2.97, Cl at 3.04, Cl at 3.05, Cl at 3.09, Cl at 3.27 Å. The tries that converged had saddles at 1.644 and 1.665 eV.

| Path (Å) | x | y | z | Energy (eV) |
| --- | --- | --- | --- | --- |
| 0.00 | 0.500 | 0.501 | 0.341 | 0.456 |
| 2.89 | 0.498 | 0.503 | 0.342 | 0.000 |
| 5.78 | 0.488 | 0.494 | 0.342 | 0.348 |
| 8.67 | 0.474 | 0.476 | 0.325 | 0.752 |
| 11.55 | 0.521 | 0.522 | 0.253 | 1.550 |
| 14.45 | 0.524 | 0.495 | 0.229 | 1.644 |
| 16.87 | 0.495 | 0.497 | 0.190 | 1.429 |
| 19.28 | 0.497 | 0.498 | 0.174 | 0.576 |
| 21.68 | 0.500 | 0.493 | 0.170 | 0.396 |

A hop's forward barrier is its saddle less its start, and its backward one the saddle less its end. The last column is the furthest that any other atom ends from where it began, which is large when the hop rearranges its surroundings.

| Hop | Length (Å) | Start (eV) | Saddle (eV) | End (eV) | Forward (eV) | Back (eV) | Steps | Others move (Å) |
| --- | --- | --- | --- | --- | --- | --- | --- | --- |
| 1 | 5.69 | 0.456 | 1.644 | 0.396 | 1.188 | 1.248 | 337 | 0.69 |

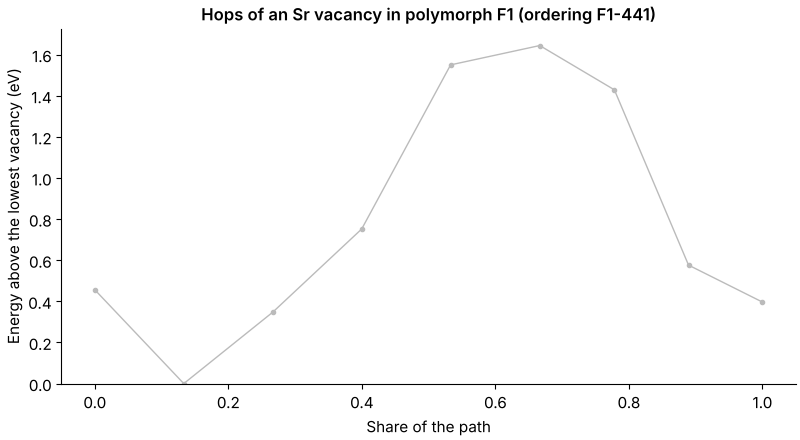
The energy along 1 hop of an Sr vacancy in polymorph F1 (ordering F1-441), with a point for each image of the band.

The ends also give a vacancy's energy on each kind of site. Where the lowest and highest differ, the vacancy can relax in more than one way.

| Atoms | Lowest end (eV) | Highest end (eV) |
| --- | --- | --- |
| 40 | 0.396 | 0.396 |
| 39 | 0.456 | 0.456 |

An easy hop may only rattle a vacancy between two sites. So the hops and their copies under the symmetry were added in order of their saddles, until they joined a site to its own image in another cell. That saddle, measured from the lowest vacancy, is the barrier to crossing the crystal.

Hops of up to 6.5 Å don't join the Sr sites into any path across the crystal. Longer ones weren't tried.

With no vacancies put in, no diffusion of Sr through the framework was resolved in 40 ps at up to 1175 K.

#### Hops of an Hg vacancy

Taking out one Hg ion leaves a cell of charge -2, by the nominal charges, and that was given to the potential. The box was 2×2×1 cells, with 240 sites and a width of 15.2 Å. All energies are differences at one charge. In P1 the cell's 4 Hg sites are of 4 kinds, with 10 distinct hops of up to 6.5 Å. All were calculated. A longer hop, or a way through another element's sites, can be easier, so the barriers below are upper bounds in that respect.

For each hop both ends were relaxed, and a band of seven images between them was relaxed with its highest image climbing to the saddle, until no nudged force was over 0.03 eV/Å. Each band follows, with the moving ion's fractional coordinates. Energies are measured from the lowest point of all the bands, which is the vacancy's lowest form and can lie between two sites. A band can settle on a ridge or fail to converge, so those that failed, and those within 0.25 eV of the highest crossing, were tried twice more from other starts. The lowest is kept.

Hop 1 takes the ion from the site of atom 57 in cell [0 0 0] to that of atom 56. At the highest image its neighbours are Cl at 2.30, Cl at 2.42, Cl at 2.49, Cs at 3.67, Cs at 3.68, Cl at 3.85 Å. The tries that converged had saddles at 1.008, 0.930 and 0.927 eV.

| Path (Å) | x | y | z | Energy (eV) |
| --- | --- | --- | --- | --- |
| 0.00 | -0.001 | -0.002 | 0.664 | 0.247 |
| 1.57 | -0.006 | -0.005 | 0.665 | 0.126 |
| 3.16 | 0.002 | -0.006 | 0.655 | 0.228 |
| 4.74 | 0.050 | -0.048 | 0.625 | 0.551 |
| 6.31 | 0.095 | -0.094 | 0.591 | 0.927 |
| 7.98 | 0.058 | -0.060 | 0.555 | 0.426 |
| 9.66 | 0.017 | -0.015 | 0.525 | 0.184 |
| 11.36 | 0.005 | -0.004 | 0.506 | 0.027 |
| 13.07 | 0.000 | 0.001 | 0.505 | 0.057 |

Hop 2 takes the ion from the site of atom 58 in cell [0 0 0] to that of atom 55. At the highest image its neighbours are Cl at 2.30, Cl at 2.42, Cl at 2.49, Cs at 3.67, Cs at 3.67, Cl at 3.85 Å. The tries that converged had saddles at 0.955, 1.062 and 0.960 eV.

| Path (Å) | x | y | z | Energy (eV) |
| --- | --- | --- | --- | --- |
| 0.00 | 0.504 | 0.500 | 0.666 | 0.202 |
| 1.70 | 0.507 | 0.493 | 0.655 | 0.269 |
| 3.39 | 0.456 | 0.455 | 0.627 | 0.551 |
| 5.07 | 0.406 | 0.406 | 0.591 | 0.955 |
| 6.34 | 0.431 | 0.431 | 0.564 | 0.599 |
| 7.62 | 0.459 | 0.460 | 0.540 | 0.321 |
| 8.90 | 0.488 | 0.490 | 0.516 | 0.118 |
| 10.18 | 0.496 | 0.498 | 0.506 | 0.000 |
| 11.47 | 0.500 | 0.502 | 0.505 | 0.036 |

Hop 3 takes the ion from the site of atom 58 in cell [0 0 0] to that of atom 57. At the highest image its neighbours are Cl at 2.29, Cl at 2.46, Cl at 2.47, Cs at 3.68, Cs at 3.73, Cl at 3.83 Å. The tries that converged had saddles at 1.139, 1.146 and 1.229 eV.

| Path (Å) | x | y | z | Energy (eV) |
| --- | --- | --- | --- | --- |
| 0.00 | 0.495 | 0.494 | 0.665 | 0.057 |
| 1.65 | 0.462 | 0.466 | 0.671 | 0.388 |
| 3.31 | 0.362 | 0.369 | 0.692 | 0.838 |
| 4.95 | 0.260 | 0.271 | 0.699 | 1.139 |
| 5.88 | 0.199 | 0.210 | 0.693 | 0.930 |
| 6.82 | 0.142 | 0.150 | 0.685 | 0.644 |
| 7.78 | 0.092 | 0.098 | 0.673 | 0.418 |
| 8.75 | 0.059 | 0.062 | 0.664 | 0.132 |
| 9.73 | 0.036 | 0.037 | 0.662 | 0.039 |

Hop 4 takes the ion from the site of atom 56 in cell [1 1 0] to that of atom 55. At the highest image its neighbours are Cl at 2.31, Cl at 2.42, Cl at 2.52, Cl at 3.44, Cs at 3.66, Cs at 3.75 Å. The tries that converged had saddles at 1.100, 1.159 and 1.191 eV.

| Path (Å) | x | y | z | Energy (eV) |
| --- | --- | --- | --- | --- |
| 0.00 | 0.999 | 0.999 | 0.505 | 0.203 |
| 2.14 | 0.943 | 0.957 | 0.507 | 0.286 |
| 4.27 | 0.819 | 0.914 | 0.505 | 0.637 |
| 6.40 | 0.667 | 0.839 | 0.502 | 1.100 |
| 8.01 | 0.607 | 0.696 | 0.504 | 0.618 |
| 9.63 | 0.559 | 0.645 | 0.507 | 0.385 |
| 11.27 | 0.552 | 0.547 | 0.506 | 0.042 |
| 12.93 | 0.528 | 0.533 | 0.506 | 0.111 |
| 14.59 | 0.506 | 0.506 | 0.505 | 0.253 |

Hop 5 takes the ion from the site of atom 56 in cell [0 0 0] to that of atom 55. At the highest image its neighbours are Cl at 2.31, Cl at 2.45, Cl at 2.48, Cl at 3.46, Cs at 3.63, Cl at 3.67 Å. The tries that converged had saddles at 1.135, 1.191 and 1.128 eV.

| Path (Å) | x | y | z | Energy (eV) |
| --- | --- | --- | --- | --- |
| 0.00 | 0.001 | 0.003 | 0.505 | 0.198 |
| 1.68 | 0.042 | 0.051 | 0.506 | 0.211 |
| 3.37 | 0.132 | 0.065 | 0.507 | 0.428 |
| 5.06 | 0.199 | 0.101 | 0.504 | 0.689 |
| 6.75 | 0.338 | 0.164 | 0.502 | 1.128 |
| 8.58 | 0.409 | 0.317 | 0.505 | 0.584 |
| 10.42 | 0.458 | 0.369 | 0.508 | 0.341 |
| 12.28 | 0.459 | 0.438 | 0.508 | 0.367 |
| 14.14 | 0.494 | 0.497 | 0.505 | 0.254 |

Hop 6 takes the ion from the site of atom 58 in cell [−1 0 0] to that of atom 57. At the highest image its neighbours are Cl at 2.29, Cl at 2.43, Cl at 2.52, Cs at 3.69, Cs at 3.76, Cl at 3.84 Å. The tries that converged had saddles at 1.264, 1.097 and 1.183 eV.

| Path (Å) | x | y | z | Energy (eV) |
| --- | --- | --- | --- | --- |
| 0.00 | -0.466 | 0.466 | 0.664 | 0.059 |
| 1.67 | -0.428 | 0.424 | 0.670 | 0.298 |
| 3.34 | -0.347 | 0.341 | 0.690 | 0.614 |
| 5.01 | -0.239 | 0.233 | 0.697 | 1.097 |
| 6.14 | -0.168 | 0.164 | 0.692 | 0.930 |
| 7.27 | -0.106 | 0.103 | 0.686 | 0.850 |
| 8.37 | -0.039 | 0.037 | 0.671 | 0.474 |
| 9.48 | -0.015 | 0.014 | 0.664 | 0.077 |
| 10.58 | -0.004 | 0.006 | 0.663 | 0.040 |

Hop 7 takes the ion from the site of atom 56 in cell [0 1 0] to that of atom 55. At the highest image its neighbours are Cl at 2.29, Cl at 2.43, Cl at 2.52, Cl at 3.67, Cs at 3.71, Cs at 3.72 Å. The tries that converged had saddles at 1.232, 1.233 and 1.239 eV.

| Path (Å) | x | y | z | Energy (eV) |
| --- | --- | --- | --- | --- |
| 0.00 | 0.005 | 0.996 | 0.504 | 0.205 |
| 1.99 | 0.020 | 0.978 | 0.505 | 0.110 |
| 3.98 | 0.059 | 0.937 | 0.502 | 0.203 |
| 5.96 | 0.149 | 0.868 | 0.482 | 0.701 |
| 7.93 | 0.277 | 0.747 | 0.473 | 1.232 |
| 10.12 | 0.410 | 0.631 | 0.491 | 0.782 |
| 12.31 | 0.456 | 0.541 | 0.506 | 0.219 |
| 14.49 | 0.504 | 0.492 | 0.507 | 0.190 |
| 16.65 | 0.497 | 0.504 | 0.506 | 0.265 |

Hop 8 takes the ion from the site of atom 56 in cell [1 0 0] to that of atom 55. At the highest image its neighbours are Cl at 2.31, Cl at 2.42, Cl at 2.51, Cs at 3.65, Cl at 3.67, Cl at 3.69 Å. The tries that converged had saddles at 1.174 and 1.152 eV.

| Path (Å) | x | y | z | Energy (eV) |
| --- | --- | --- | --- | --- |
| 0.00 | 0.994 | 0.006 | 0.504 | 0.200 |
| 1.54 | 0.940 | 0.047 | 0.505 | 0.203 |
| 3.09 | 0.850 | 0.071 | 0.506 | 0.461 |
| 4.64 | 0.791 | 0.093 | 0.506 | 0.753 |
| 6.17 | 0.671 | 0.155 | 0.508 | 1.152 |
| 8.00 | 0.596 | 0.315 | 0.508 | 0.577 |
| 9.80 | 0.565 | 0.359 | 0.508 | 0.591 |
| 11.60 | 0.539 | 0.446 | 0.508 | 0.245 |
| 13.41 | 0.521 | 0.469 | 0.507 | 0.069 |

Hop 9 takes the ion from the site of atom 58 in cell [0 −1 0] to that of atom 57. At the highest image its neighbours are Cl at 2.32, Cl at 2.36, Cl at 2.77, Cl at 2.80, Cl at 3.76, Cs at 3.88 Å. The tries that converged had saddles at 1.109, 1.215 and 1.038 eV.

| Path (Å) | x | y | z | Energy (eV) |
| --- | --- | --- | --- | --- |
| 0.00 | 0.466 | -0.464 | 0.664 | 0.062 |
| 1.67 | 0.442 | -0.446 | 0.664 | 0.130 |
| 3.34 | 0.399 | -0.352 | 0.665 | 0.511 |
| 5.01 | 0.330 | -0.250 | 0.667 | 0.882 |
| 6.68 | 0.257 | -0.116 | 0.672 | 1.038 |
| 8.62 | 0.156 | -0.037 | 0.664 | 0.817 |
| 10.55 | 0.026 | -0.006 | 0.664 | 0.189 |
| 12.49 | 0.013 | -0.001 | 0.664 | 0.011 |
| 14.45 | 0.005 | -0.004 | 0.663 | 0.041 |

Hop 10 takes the ion from the site of atom 58 in cell [−1 −1 0] to that of atom 57. At the highest image its neighbours are Cl at 2.30, Cl at 2.46, Cl at 2.47, Cs at 3.67, Cs at 3.70, Cl at 3.83 Å. The tries that converged had saddles at 1.164, 1.201 and 1.172 eV.

| Path (Å) | x | y | z | Energy (eV) |
| --- | --- | --- | --- | --- |
| 0.00 | -0.496 | -0.494 | 0.665 | 0.057 |
| 1.26 | -0.472 | -0.473 | 0.671 | 0.277 |
| 2.51 | -0.404 | -0.408 | 0.688 | 0.827 |
| 3.78 | -0.334 | -0.344 | 0.695 | 0.927 |
| 5.04 | -0.256 | -0.269 | 0.701 | 1.164 |
| 6.23 | -0.177 | -0.188 | 0.692 | 0.843 |
| 7.40 | -0.113 | -0.118 | 0.682 | 0.529 |
| 8.57 | -0.065 | -0.066 | 0.667 | 0.188 |
| 9.73 | -0.036 | -0.035 | 0.663 | 0.039 |

A hop's forward barrier is its saddle less its start, and its backward one the saddle less its end. The last column is the furthest that any other atom ends from where it began, which is large when the hop rearranges its surroundings.

| Hop | Length (Å) | Start (eV) | Saddle (eV) | End (eV) | Forward (eV) | Back (eV) | Steps | Others move (Å) |
| --- | --- | --- | --- | --- | --- | --- | --- | --- |
| 1 | 5.32 | 0.247 | 0.927 | 0.057 | 0.681 | 0.870 | 169 | 0.54 |
| 2 | 5.35 | 0.202 | 0.955 | 0.036 | 0.753 | 0.919 | 121 | 0.57 |
| 3 | 5.37 | 0.057 | 1.139 | 0.039 | 1.082 | 1.100 | 102 | 0.38 |
| 4 | 5.38 | 0.203 | 1.100 | 0.253 | 0.897 | 0.847 | 173 | 0.73 |
| 5 | 5.38 | 0.198 | 1.128 | 0.254 | 0.930 | 0.874 | 138 | 0.77 |
| 6 | 5.38 | 0.059 | 1.097 | 0.040 | 1.039 | 1.057 | 152 | 0.39 |
| 7 | 5.38 | 0.205 | 1.232 | 0.265 | 1.027 | 0.967 | 212 | 0.60 |
| 8 | 5.38 | 0.200 | 1.152 | 0.069 | 0.952 | 1.082 | 136 | 0.88 |
| 9 | 5.38 | 0.062 | 1.038 | 0.041 | 0.975 | 0.997 | 271 | 0.40 |
| 10 | 5.38 | 0.057 | 1.164 | 0.039 | 1.107 | 1.125 | 95 | 0.40 |

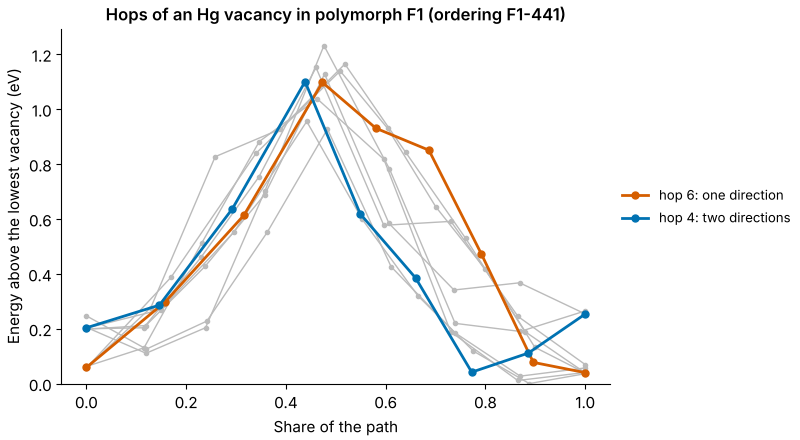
The energy along 10 hops of an Hg vacancy in polymorph F1 (ordering F1-441), with a point for each image of the band. The coloured ones are those that first open a way across the crystal.

The ends also give a vacancy's energy on each kind of site. Where the lowest and highest differ, the vacancy can relax in more than one way.

| Atoms | Lowest end (eV) | Highest end (eV) |
| --- | --- | --- |
| 58 | 0.036 | 0.041 |
| 57 | 0.057 | 0.062 |
| 56 | 0.069 | 0.265 |
| 55 | 0.198 | 0.205 |

An easy hop may only rattle a vacancy between two sites. So the hops and their copies under the symmetry were added in order of their saddles, until they joined a site to its own image in another cell. That saddle, measured from the lowest vacancy, is the barrier to crossing the crystal.

| Crosses | Barrier (eV) | Set by hop |
| --- | --- | --- |
| along [1 −1 0] | 1.097 | 6 |
| within the (0 0 1) planes | 1.100 | 4 |

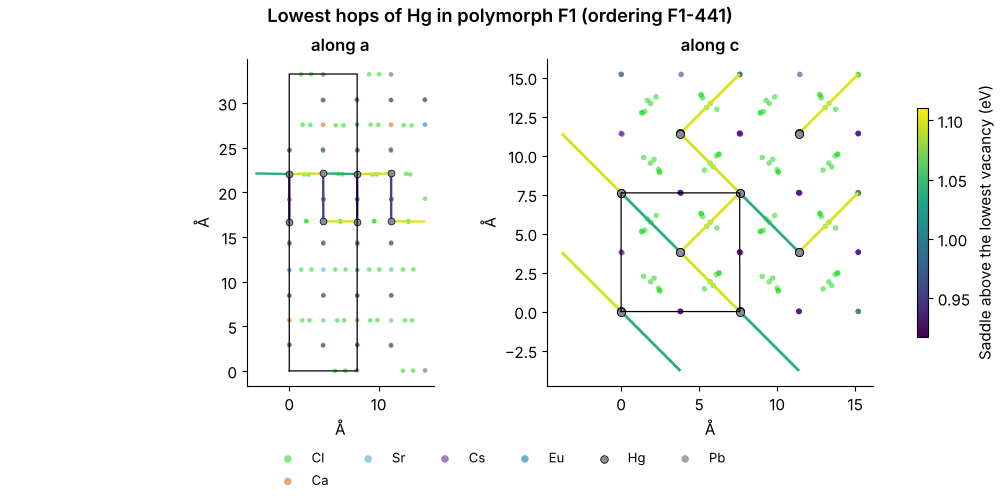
The Hg sites of polymorph F1 (ordering F1-441) (outlined) and the hops between them whose saddles lie at most 1.10 eV above the lowest vacancy, drawn as straight lines and coloured by that height. They cross the crystal within the (0 0 1) planes. The black outline is the smallest cell (a, b, c = 7.60, 7.61, 33.25 Å; α, β, γ = 90°, 90°, 90°), whose axes needn't be the conventional cell's. Hops that overlap in projection may lie at different depths.

A vacancy's strain and charge reach its images, so the limiting hops were found again in 3×3×1 cells (540 sites, 22.8 Å wide). The largest of the changes in a hop's forward barrier, its backward barrier and its saddle's height above the band's lowest point is taken as the error, or 0.01 eV if it's less.

| Hop | The band's energies in the larger box (eV) | Forward and back there (eV) | In the first box (eV) |
| --- | --- | --- | --- |
| 4 | 0.000, 0.092, 0.557, 0.780, 1.028, 0.504, 0.013, 0.053, 0.004 | 1.028, 1.025 | 0.897, 0.847 |
| 6 | 0.000, -0.216, -0.250, -0.191, 0.144, 0.689, 0.393, -0.149, -0.077 | 0.689, 0.766 | 1.039, 1.057 |

In hops 6 and 4 the difference between the ends, or the band's dip below its start, changes by over 0.1 eV, so the vacancy relaxed differently in the larger box.

An Hg vacancy crosses the crystal along [1 −1 0] over 1.10 ± 0.35 eV and within the (0 0 1) planes over 1.10 ± 0.18 eV. The error is the change in the limiting hop's own barrier in a larger box,
  though a way in more directions may need an earlier row's hop too, and share its error. It leaves out any change in that hop's height above the lowest vacancy, and the potential's own error. No chain of the hops tried crosses it in the third direction.

With no vacancies put in, the molecular dynamics of the perfect crystal resolved a D for Hg at 1175 K. At 1175 K it was 3.0 × 10⁻⁵ cm²/s, with 13 of 16 atoms beyond 2 Å and 8 beyond 6 Å. Of the other atoms 27% went beyond 2 Å, so this may be a part of the box that slid, and not this ion's own motion.

#### Hops of a Pb vacancy

Taking out one Pb ion leaves a cell of charge -2, by the nominal charges, and that was given to the potential. The box was 2×2×1 cells, with 240 sites and a width of 15.2 Å. All energies are differences at one charge. In P1 the cell's 2 Pb sites are of 2 kinds, with 4 distinct hops of up to 6.5 Å. All were calculated. A longer hop, or a way through another element's sites, can be easier, so the barriers below are upper bounds in that respect.

For each hop both ends were relaxed, and a band of seven images between them was relaxed with its highest image climbing to the saddle, until no nudged force was over 0.03 eV/Å. Each band follows, with the moving ion's fractional coordinates. Energies are measured from the lowest point of all the bands, which is the vacancy's lowest form and can lie between two sites. A band can settle on a ridge or fail to converge, so those that failed, and those within 0.25 eV of the highest crossing, were tried twice more from other starts. The lowest is kept.

Hop 1 takes the ion from the site of atom 60 in cell [−1 0 −1] to that of atom 59. At the highest image its neighbours are Cl at 2.49, Cl at 2.70, Cl at 2.70, Cl at 3.20, Cl at 3.24, Cs at 3.65 Å.

| Path (Å) | x | y | z | Energy (eV) |
| --- | --- | --- | --- | --- |
| 0.00 | -0.489 | 0.511 | -0.002 | 0.571 |
| 2.63 | -0.435 | 0.548 | -0.003 | 0.901 |
| 5.26 | -0.208 | 0.692 | -0.028 | 1.677 |
| 7.94 | -0.173 | 0.671 | -0.050 | 1.414 |
| 10.65 | -0.165 | 0.673 | -0.051 | 1.146 |
| 13.38 | -0.178 | 0.718 | -0.027 | 1.201 |
| 16.12 | -0.042 | 0.942 | -0.001 | 0.406 |
| 18.86 | -0.005 | 0.988 | 0.000 | 0.185 |
| 21.60 | -0.009 | 0.990 | 0.002 | 0.591 |

Hop 2 takes the ion from the site of atom 60 in cell [0 0 −1] to that of atom 59. At the highest image its neighbours are Cl at 2.48, Cl at 2.68, Cl at 2.73, Cl at 3.06, Cl at 3.28, Cs at 3.49 Å. The tries that converged had saddles at 1.087 and 1.168 eV.

| Path (Å) | x | y | z | Energy (eV) |
| --- | --- | --- | --- | --- |
| 0.00 | 0.492 | 0.509 | -0.002 | 0.568 |
| 3.61 | 0.490 | 0.514 | -0.003 | 0.024 |
| 7.25 | 0.499 | 0.509 | -0.007 | 0.006 |
| 10.89 | 0.474 | 0.543 | -0.003 | 0.049 |
| 14.51 | 0.379 | 0.874 | 0.028 | 0.975 |
| 18.11 | 0.298 | 0.895 | 0.030 | 1.087 |
| 20.90 | 0.047 | 0.966 | 0.001 | 0.186 |
| 23.67 | 0.008 | 0.993 | 0.000 | 0.050 |
| 26.44 | 0.011 | 0.988 | 0.002 | 0.597 |

Hop 3 takes the ion from the site of atom 60 in cell [−1 1 −1] to that of atom 59. At the highest image its neighbours are Cl at 2.51, Cl at 2.66, Cl at 2.73, Cl at 3.21, Cl at 3.51, Cl at 3.67 Å.

| Path (Å) | x | y | z | Energy (eV) |
| --- | --- | --- | --- | --- |
| 0.00 | -0.489 | 1.491 | -0.002 | 0.570 |
| 3.51 | -0.487 | 1.490 | -0.003 | 0.000 |
| 7.02 | -0.467 | 1.430 | -0.004 | 0.183 |
| 10.52 | -0.236 | 1.168 | 0.012 | 0.901 |
| 14.05 | -0.323 | 1.255 | 0.015 | 1.209 |
| 17.14 | -0.256 | 1.191 | 0.015 | 1.058 |
| 20.22 | -0.059 | 1.039 | -0.003 | 0.501 |
| 23.31 | -0.021 | 1.013 | 0.000 | 0.234 |
| 26.39 | -0.009 | 1.010 | 0.002 | 0.596 |

Hop 4 takes the ion from the site of atom 60 in cell [0 1 −1] to that of atom 59. At the highest image its neighbours are Cl at 2.47, Cl at 2.70, Cl at 2.70, Cl at 3.17, Cl at 3.21, Cs at 3.51 Å. The tries that converged had saddles at 1.177 and 1.182 eV.

| Path (Å) | x | y | z | Energy (eV) |
| --- | --- | --- | --- | --- |
| 0.00 | 0.492 | 1.490 | -0.002 | 0.571 |
| 2.61 | 0.493 | 1.492 | -0.003 | 0.082 |
| 5.24 | 0.455 | 1.484 | -0.004 | 0.286 |
| 7.87 | 0.287 | 1.471 | 0.009 | 1.067 |
| 10.50 | 0.133 | 1.375 | 0.028 | 1.177 |
| 13.29 | 0.132 | 1.335 | 0.029 | 1.147 |
| 16.08 | 0.045 | 1.055 | 0.003 | 0.435 |
| 18.88 | 0.008 | 1.003 | 0.000 | 0.144 |
| 21.67 | 0.011 | 1.009 | 0.002 | 0.590 |

A hop's forward barrier is its saddle less its start, and its backward one the saddle less its end. The last column is the furthest that any other atom ends from where it began, which is large when the hop rearranges its surroundings.

| Hop | Length (Å) | Start (eV) | Saddle (eV) | End (eV) | Forward (eV) | Back (eV) | Steps | Others move (Å) |
| --- | --- | --- | --- | --- | --- | --- | --- | --- |
| 1 | 5.37 | 0.571 | 1.677 | 0.591 | 1.106 | 1.086 | 213 | 0.67 |
| 2 | 5.38 | 0.568 | 1.087 | 0.597 | 0.519 | 0.490 | 381 | 0.70 |
| 3 | 5.38 | 0.570 | 1.209 | 0.596 | 0.639 | 0.613 | 321 | 0.65 |
| 4 | 5.38 | 0.571 | 1.177 | 0.590 | 0.607 | 0.587 | 287 | 0.64 |

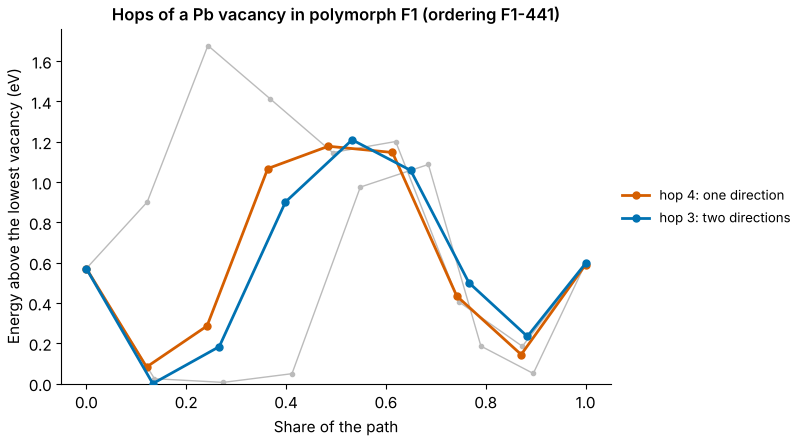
The energy along 4 hops of a Pb vacancy in polymorph F1 (ordering F1-441), with a point for each image of the band. The coloured ones are those that first open a way across the crystal.

The ends also give a vacancy's energy on each kind of site. Where the lowest and highest differ, the vacancy can relax in more than one way.

| Atoms | Lowest end (eV) | Highest end (eV) |
| --- | --- | --- |
| 59 | 0.568 | 0.571 |
| 60 | 0.590 | 0.597 |

An easy hop may only rattle a vacancy between two sites. So the hops and their copies under the symmetry were added in order of their saddles, until they joined a site to its own image in another cell. That saddle, measured from the lowest vacancy, is the barrier to crossing the crystal.

| Crosses | Barrier (eV) | Set by hop |
| --- | --- | --- |
| along [0 1 0] | 1.177 | 4 |
| within the (0 0 1) planes | 1.209 | 3 |

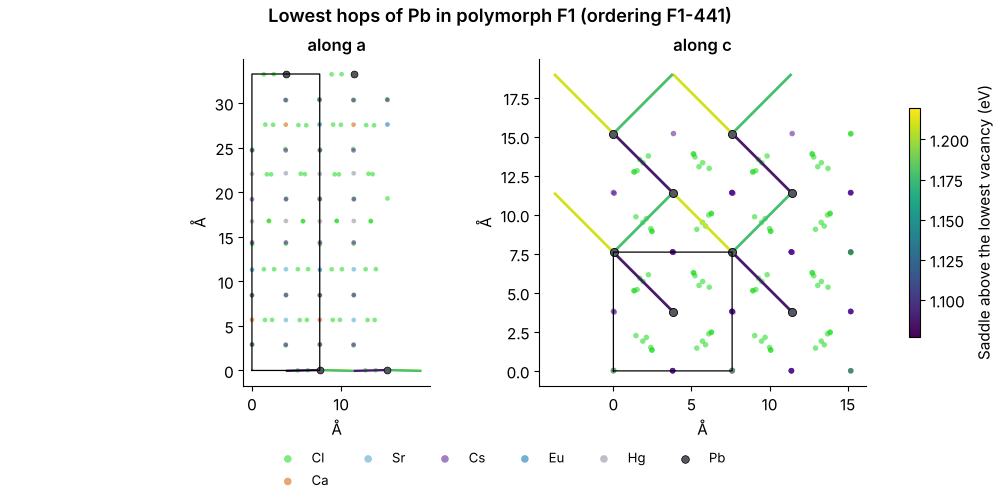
The Pb sites of polymorph F1 (ordering F1-441) (outlined) and the hops between them whose saddles lie at most 1.21 eV above the lowest vacancy, drawn as straight lines and coloured by that height. They cross the crystal within the (0 0 1) planes. The black outline is the smallest cell (a, b, c = 7.60, 7.61, 33.25 Å; α, β, γ = 90°, 90°, 90°), whose axes needn't be the conventional cell's. Hops that overlap in projection may lie at different depths.

A vacancy's strain and charge reach its images, so the limiting hops were found again in 3×3×1 cells (540 sites, 22.8 Å wide). The largest of the changes in a hop's forward barrier, its backward barrier and its saddle's height above the band's lowest point is taken as the error, or 0.01 eV if it's less.

| Hop | The band's energies in the larger box (eV) | Forward and back there (eV) | In the first box (eV) |
| --- | --- | --- | --- |
| 3 | 0.000, -0.745, -0.626, 0.248, 0.451, -0.233, -0.764, -0.427, 0.029 | 0.451, 0.422 | 0.639, 0.613 |
| 4 | 0.000, -0.718, -0.599, 0.495, 0.268, 0.275, -0.452, -0.748, 0.026 | 0.495, 0.470 | 0.607, 0.587 |

In hops 4 and 3 the difference between the ends, or the band's dip below its start, changes by over 0.1 eV, so the vacancy relaxed differently in the larger box.

A Pb vacancy crosses the crystal along [0 1 0] over 1.18 ± 0.15 eV and within the (0 0 1) planes over 1.21 ± 0.19 eV. The error is the change in the limiting hop's own barrier in a larger box,
  though a way in more directions may need an earlier row's hop too, and share its error. It leaves out any change in that hop's height above the lowest vacancy, and the potential's own error. No chain of the hops tried crosses it in the third direction.

With no vacancies put in, no diffusion of Pb through the framework was resolved in 40 ps at up to 1175 K.

#### Diffusion of Cl with vacancies

A perfect crystal this small has no vacancies, so 3 of its 144 Cl ions were taken out, the first at random and the rest far from it, and the cell was given a charge of +3. That stands for a doped sample whose dopants don't trap the vacancies. Each run had the lattice of the perfect crystal at its temperature, settled for 10 ps and was followed for 120 ps. D is a sixth of the slope of the mean squared displacement, between a tenth and four tenths of the run, with an error from resampling the ions. A hop is a move of over 1.8 Å in 2 ps. A run counts if under a tenth of the other atoms ended over 2 Å from where they began, and either D is over three times its error with ten ions beyond 2 Å, or over twice its error with five beyond 6 Å.

| Time (ps) | 640 K (Å²) | 780 K (Å²) | 910 K (Å²) | 1040 K (Å²) | 1180 K (Å²) |
| --- | --- | --- | --- | --- | --- |
| 0.1 | 0.279 | 0.343 | 0.400 | 0.457 | 0.527 |
| 0.2 | 0.581 | 0.710 | 0.828 | 0.946 | 1.083 |
| 0.3 | 0.676 | 0.835 | 0.990 | 1.164 | 1.357 |
| 0.6 | 0.797 | 0.983 | 1.198 | 1.535 | 1.892 |
| 1.1 | 0.814 | 0.996 | 1.296 | 1.879 | 2.538 |
| 2.0 | 0.863 | 1.033 | 1.442 | 2.330 | 3.564 |
| 3.7 | 0.942 | 1.096 | 1.668 | 3.055 | 5.160 |
| 6.6 | 1.067 | 1.212 | 2.075 | 4.349 | 7.900 |
| 12.0 | 1.258 | 1.405 | 2.842 | 6.572 | 12.641 |
| 18.0 | 1.436 | 1.519 | 3.692 | 9.014 | 17.432 |
| 24.0 | 1.585 | 1.684 | 4.456 | 11.322 | 21.998 |
| 30.0 | 1.795 | 1.833 | 5.186 | 13.560 | 26.121 |
| 36.0 | 1.962 | 2.013 | 5.947 | 15.556 | 30.438 |
| 42.0 | 2.131 | 2.312 | 6.571 | 17.704 | 34.220 |
| 48.0 | 2.369 | 2.404 | 7.358 | 20.327 | 38.904 |

The Nernst–Einstein conductivity is σ = n q² D / kT, which takes the ions to move independently. The second conductivity uses the displacement of all the ions together over 5 ps, which includes their correlations but is noisier, and counts hops that are later undone. Where under two ions went beyond 6 Å, the motion may be only local, and both are upper limits.

| T (K) | Hops | Ions beyond 2 Å | Beyond 6 Å | Other atoms moved (%) | D (cm²/s) | Principal values of D (cm²/s) | σ, independent (S/cm) | σ, together (S/cm) |
| --- | --- | --- | --- | --- | --- | --- | --- | --- |
| 640 | 72 | 24 | 2 | 0 | 5.06e-7 ± 1.15e-7 | 7.05e-7, 4.60e-7, 3.52e-7 | 2.52e-2 | 8.61e-2 ± 1.28e-2 |
| 780 | 71 | 26 | 4 | 0 | 4.87e-7 ± 1.16e-7 | 7.43e-7, 3.78e-7, 3.39e-7 | 1.95e-2 | 7.07e-2 ± 1.46e-2 |
| 910 | 261 | 54 | 23 | 0 | 2.06e-6 ± 3.11e-7 | 2.98e-6, 1.68e-6, 1.53e-6 | 6.90e-2 | 2.05e-1 ± 3.44e-2 |
| 1040 | 870 | 61 | 37 | 18 | not given |  |  |  |
| 1180 | 1561 | 74 | 46 | 34 | not given |  |  |  |

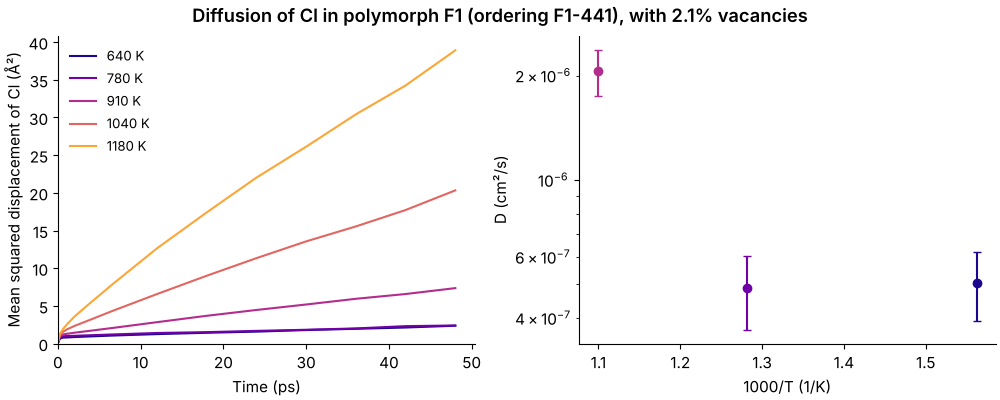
The mean squared displacement of Cl in polymorph F1 (ordering F1-441) with 2.1% of its sites empty, and its diffusion coefficient against inverse temperature in the runs with a resolved D and an intact framework.

At 910 K the slope is 0.1237 Å²/ps, so D = 0.1237/6 Å²/ps = 2.06 × 10⁻⁶ cm²/s. There n = 141/8609 Å³ = 1.64 × 10²² cm⁻³, q = e and kT = 0.0784 eV. So σ = 1.64 × 10²² × 1.602 × 10⁻¹⁹ × 2.06 × 10⁻⁶ / 0.0784 = 6.90 × 10⁻² S/cm.

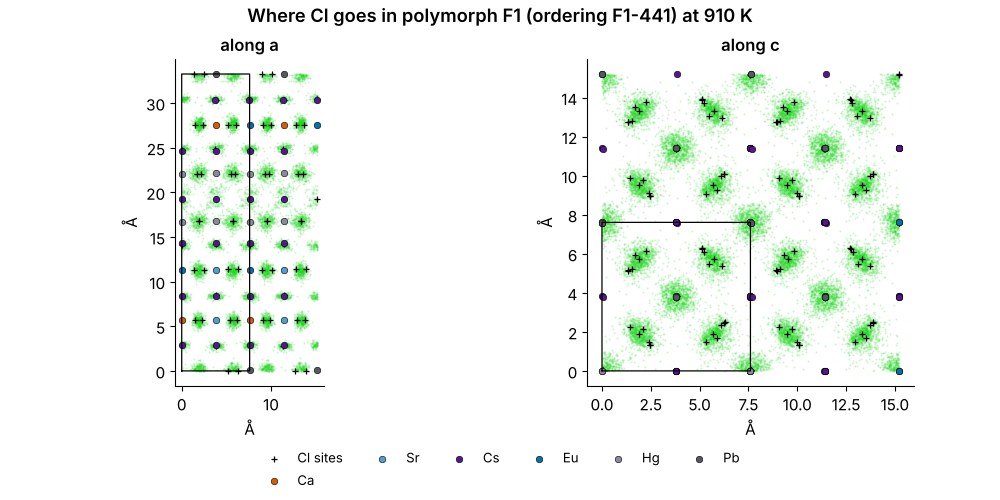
The positions that Cl took in polymorph F1 (ordering F1-441) at 910 K (small dots), from 41 frames folded into one cell and repeated. Crosses are its sites at rest, and circles the other atoms.

With 3 vacancies on 144 Cl sites (2.1%), Cl has a D of 2.1 × 10⁻⁶ cm²/s at 910 K, which by Nernst and Einstein is a conductivity of 6.9 × 10⁻² S/cm. The runs don't lie on one Arrhenius line, so no activation energy is given. The number of vacancies was chosen and not calculated.

The bands of polymorph F1 (ordering F1-441) start from the undistorted cell, and after molecular dynamics at 300 K the crystal relaxes to a form 1.9 meV per atom below its undistorted cell, in which the barriers may differ.

### Over the orderings

Averaged over these orderings, with their spread and their mean error in quadrature, the easiest crossing takes 0.23 ± 0.55 eV for Cl, 0.96 ± 0.47 eV for Cs, 1.18 ± 0.14 eV for Hg and 0.98 ± 0.21 eV for Pb.

Further known sources of error: a numerical error that none of the above covers; forms, sites, paths or phases that the search missed.

## Valence photoemission of Cs6SrCaEuHg2PbCl18, polymorph F1

An X-ray ejects a valence electron from close to a nucleus, where its orbital is much as in the free atom. So the spectrum is the density of filled states, with each element's s, p, d and f parts weighted by that atomic shell's cross-section: I(E) = Σ (σ/s) × D(E), with s the share that is explained below. The weights fall at different rates as the photons harden, so two photon energies tell the orbitals apart.

The states are from r²SCAN, at a cutoff of 500 eV, on the structure that r²SCAN+rVV10 relaxed, and are repeated in LAK, a meta-GGA of another design, for an error bar. Their energies are Kohn–Sham levels, which put localised bands at too small a binding energy. Spin–orbit splitting, satellites, lifetimes and the angle of emission are left out. Spectra are broadened to 0.6 eV at half height.

A cross-section is for a whole electron, while D(E) counts only the part of each state that lies inside the atoms' spheres. So each cross-section is divided by the share of the free atom's orbital that lies inside the same sphere. That is rough where the share is small, as for a cation's empty outer shells.

Nothing bound by more than 34 eV is shown.

Orderings of polymorph F1: F1-1, P4bm, 60 atoms, standing for orderings with 63% of the polymorph's weight at 300 K; F1-441, P1, 60 atoms, standing for orderings with 34% of the polymorph's weight at 300 K. Taken as metals: Cs6SrCaEuHg2PbCl18.

Spins in F1-1 are collinear and opposed, the lowest order found in this cell, though all that were tried are within 1 meV a cell; in F1-441 are parallel (ferromagnetic), as relaxed, which need not be the lowest order; in Cs3EuCl6 are parallel (ferromagnetic), as relaxed, which need not be the lowest order. The atoms of F1-1 stay where they were relaxed with parallel spins, and ± leaves out relaxing them again. No phase here has a Hubbard U.

For reference, Cs3EuCl6, CsCaCl3, CsHgCl3, CsPb2Cl5, CsSr2Cl5 and HgCl are relaxed in the same way and put through the same calculation. They made up the lowest mixture of competing phases at 0 K in the learned potential of the structure search. DFT may favour another mixture, so a sample that split could hold other phases, with other spectra.

The cross-sections are calculated for free atoms in their ground configurations, in the Hartree–Fock–Slater model, without relativity. For each electron of a shell l they are σ = (4π²αω/3)[l R(l − 1)² + (l + 1) R(l + 1)²]/(2l + 1), with R the radial dipole integral to the continuum. Each orbital is given the cross-section of the element's outermost shell of that kind. Where the filled s or p shell beneath is in the valence too, states within 6 eV of that deep band's peak are given the deep shell's cross-section instead. A d or f part with no such shell in the valence is mostly the neighbours' tails, and gets no weight.

| Shell | Level in the free atom (eV) | Barns per electron at 1.5 keV | Barns per electron at 6 keV | Radius set for the sphere (Å) | Share inside it |
| --- | --- | --- | --- | --- | --- |
| Cl 3s | -24.7 | 1230 | 44.4 | 1.1 | 0.851 |
| Cl 3p | -12.3 | 378 | 3.89 | 1.1 | 0.719 |
| Ca 4p | -3.1 | 40.2 | 0.508 | 1.45 | 0.0626 |
| Ca 3p | -33.8 | 1120 | 13.9 | 1.45 | 0.99 |
| Ca 3d | -5.7 | 32.7 | 0.0921 | 1.45 | 0.853 |
| Sr 5p | -2.9 | 72.1 | 2.2 | 1.45 | 0.0359 |
| Sr 4p | -27.7 | 1700 | 52.2 | 1.45 | 0.968 |
| Sr 4d | -4.0 | 280 | 2.1 | 1.45 | 0.616 |
| Cs 6s | -3.6 | 82.7 | 5.76 | 1.45 | 0.0378 |
| Cs 5s | -28.9 | 1290 | 89.7 | 1.45 | 0.938 |
| Cs 6p | -2.4 | 39.5 | 1.93 | 1.45 | 0.0165 |
| Cs 5p | -17.1 | 1140 | 55.5 | 1.45 | 0.856 |
| Eu 6p | -2.8 | 72.8 | 4.1 | 1.45 | 0.03 |
| Eu 5p | -27.3 | 1750 | 98.2 | 1.45 | 0.957 |
| Eu 5d | -4.6 | 692 | 15.1 | 1.45 | 0.615 |
| Eu 4f | -13.7 | 2410 | 10.2 | 1.45 | 0.995 |
| Hg 6s | -7.7 | 355 | 27.6 | 1.32 | 0.361 |
| Hg 6p | -3.6 | 130 | 9.32 | 1.32 | 0.107 |
| Hg 5d | -17.3 | 2990 | 113 | 1.32 | 0.955 |
| Pb 6s | -12.1 | 567 | 44.1 | 1.45 | 0.658 |
| Pb 6p | -5.8 | 339 | 24.6 | 1.45 | 0.385 |
| Pb 5d | -30.8 | 3830 | 153 | 1.45 | 0.992 |
| Eu 6s | -4.9 | 163 | 11.7 | 1.45 | 0.115 |
| Ca 4s | -5.4 | 179 | 7.33 | 1.45 | 0.208 |
| Sr 5s | -5.0 | 171 | 10.7 | 1.45 | 0.14 |
| Sr 4s | -45.0 | 1970 | 124 | 1.45 | 0.99 |

### Cs6SrCaEuHg2PbCl18, polymorph F1, ordering F1-1

In r²SCAN, on a 5×5×1 mesh, the Fermi level is at 2.7395 eV. The settings and the last cycles are below, and then, as a sample of VASP's projections, those of the highest filled band of spin up at the first k-point. The atoms are 36 Cl, 2 Ca, 2 Sr, 12 Cs, 2 Eu, 4 Hg, 2 Pb, in that order.

```
ENCUT = 500
ISMEAR = 0
SIGMA = 0.1
ISPIN = 2
METAGGA = R2SCAN
LORBIT = 1
RWIGS = 1.1 1.45 1.45 1.45 1.45 1.32 1.45

       N       E                     dE             d eps       ncg     rms          rms(c)
DAV:  31    -0.111442609462E+04    0.65914E-04   -0.51570E-04 12465   0.514E-02    0.121E-01
DAV:  32    -0.111442610173E+04   -0.71130E-05   -0.18044E-04  9420   0.317E-02
   1 F= -.11144261E+04 E0= -.11143982E+04  d E =-.557078E-01  mag=     0.0000

band   274 # energy    2.69014801 # occ.  0.75757222
ion      s     py     pz     px    dxy    dyz    dz2    dxz  x2-y2  fy3x2   fxyz   fyz2    fz3   fxz2   fzx2    fx3    tot
    1  0.000  0.000  0.000  0.000  0.000  0.000  0.000  0.000  0.000  0.000  0.000  0.000  0.000  0.000  0.000  0.000  0.001
    2  0.000  0.000  0.001  0.000  0.000  0.000  0.000  0.000  0.000  0.000  0.000  0.000  0.000  0.000  0.000  0.000  0.001
    3  0.000  0.000  0.000  0.000  0.000  0.000  0.000  0.000  0.000  0.000  0.000  0.000  0.000  0.000  0.000  0.000  0.000
    4  0.002  0.000  0.000  0.000  0.001  0.000  0.000  0.000  0.000  0.000  0.000  0.000  0.000  0.000  0.000  0.000  0.003
    5  0.001  0.000  0.013  0.000  0.000  0.000  0.000  0.000  0.000  0.000  0.000  0.000  0.000  0.000  0.000  0.000  0.015
    6  0.000  0.000  0.000  0.000  0.000  0.000  0.000  0.000  0.000  0.000  0.000  0.000  0.000  0.000  0.000  0.000  0.000
    7  0.000  0.000  0.000  0.000  0.000  0.000  0.000  0.000  0.000  0.000  0.000  0.000  0.000  0.000  0.000  0.000  0.000
    8  0.000  0.000  0.000  0.000  0.000  0.000  0.000  0.000  0.000  0.000  0.000  0.000  0.000  0.000  0.000  0.000  0.001
    9  0.000  0.000  0.000  0.000  0.000  0.000  0.000  0.000  0.000  0.000  0.000  0.000  0.000  0.000  0.000  0.000  0.000
   10  0.000  0.000  0.000  0.000  0.000  0.000  0.000  0.000  0.000  0.000  0.000  0.000  0.000  0.000  0.000  0.000  0.000
   11  0.000  0.000  0.000  0.000  0.000  0.000  0.000  0.000  0.000  0.000  0.000  0.000  0.000  0.000  0.000  0.000  0.000
   12  0.000  0.000  0.001  0.000  0.000  0.000  0.000  0.000  0.000  0.000  0.000  0.000  0.000  0.000  0.000  0.000  0.001
   13  0.000  0.000  0.001  0.000  0.000  0.000  0.000  0.000  0.000  0.000  0.000  0.000  0.000  0.000  0.000  0.000  0.001
   14  0.000  0.000  0.000  0.000  0.000  0.000  0.000  0.000  0.000  0.000  0.000  0.000  0.000  0.000  0.000  0.000  0.000
   15  0.002  0.000  0.000  0.000  0.001  0.000  0.000  0.000  0.000  0.000  0.000  0.000  0.000  0.000  0.000  0.000  0.003
   16  0.000  0.000  0.000  0.000  0.000  0.000  0.000  0.000  0.000  0.000  0.000  0.000  0.000  0.000  0.000  0.000  0.000
   17  0.000  0.000  0.003  0.000  0.000  0.000  0.000  0.000  0.000  0.000  0.000  0.000  0.000  0.000  0.000  0.000  0.003
   18  0.001  0.000  0.013  0.000  0.000  0.000  0.000  0.000  0.000  0.000  0.000  0.000  0.000  0.000  0.000  0.000  0.014
   19  0.000  0.000  0.000  0.000  0.000  0.000  0.000  0.000  0.000  0.000  0.000  0.000  0.000  0.000  0.000  0.000  0.001
   20  0.000  0.000  0.001  0.000  0.000  0.000  0.000  0.000  0.000  0.000  0.000  0.000  0.000  0.000  0.000  0.000  0.001
   21  0.000  0.000  0.000  0.000  0.000  0.000  0.000  0.000  0.000  0.000  0.000  0.000  0.000  0.000  0.000  0.000  0.000
   22  0.002  0.000  0.000  0.000  0.001  0.000  0.000  0.000  0.000  0.000  0.000  0.000  0.000  0.000  0.000  0.000  0.003
   23  0.001  0.000  0.015  0.000  0.000  0.000  0.000  0.000  0.000  0.000  0.000  0.000  0.000  0.000  0.000  0.000  0.016
   24  0.000  0.000  0.002  0.000  0.000  0.000  0.000  0.000  0.000  0.000  0.000  0.000  0.000  0.000  0.000  0.000  0.003
   25  0.000  0.000  0.000  0.000  0.000  0.000  0.000  0.000  0.000  0.000  0.000  0.000  0.000  0.000  0.000  0.000  0.000
   26  0.000  0.000  0.000  0.000  0.000  0.000  0.000  0.000  0.000  0.000  0.000  0.000  0.000  0.000  0.000  0.000  0.001
   27  0.000  0.000  0.000  0.000  0.000  0.000  0.000  0.000  0.000  0.000  0.000  0.000  0.000  0.000  0.000  0.000  0.000
   28  0.000  0.000  0.000  0.000  0.000  0.000  0.000  0.000  0.000  0.000  0.000  0.000  0.000  0.000  0.000  0.000  0.000
   29  0.000  0.000  0.000  0.000  0.000  0.000  0.000  0.000  0.000  0.000  0.000  0.000  0.000  0.000  0.000  0.000  0.000
   30  0.000  0.000  0.001  0.000  0.000  0.000  0.000  0.000  0.000  0.000  0.000  0.000  0.000  0.000  0.000  0.000  0.001
   31  0.000  0.000  0.001  0.000  0.000  0.000  0.000  0.000  0.000  0.000  0.000  0.000  0.000  0.000  0.000  0.000  0.001
   32  0.000  0.000  0.000  0.000  0.000  0.000  0.000  0.000  0.000  0.000  0.000  0.000  0.000  0.000  0.000  0.000  0.000
   33  0.002  0.000  0.000  0.000  0.001  0.000  0.000  0.000  0.000  0.000  0.000  0.000  0.000  0.000  0.000  0.000  0.003
   34  0.000  0.000  0.000  0.000  0.000  0.000  0.000  0.000  0.000  0.000  0.000  0.000  0.000  0.000  0.000  0.000  0.000
   35  0.000  0.000  0.000  0.000  0.000  0.000  0.000  0.000  0.000  0.000  0.000  0.000  0.000  0.000  0.000  0.000  0.000
   36  0.001  0.000  0.012  0.000  0.000  0.000  0.000  0.000  0.000  0.000  0.000  0.000  0.000  0.000  0.000  0.000  0.014
   37  0.000  0.000  0.000  0.000  0.000  0.000  0.000  0.000  0.000  0.000  0.000  0.000  0.000  0.000  0.000  0.000  0.000
   38  0.000  0.000  0.000  0.000  0.000  0.000  0.000  0.000  0.000  0.000  0.000  0.000  0.000  0.000  0.000  0.000  0.000
   39  0.000  0.000  0.000  0.000  0.000  0.000  0.001  0.000  0.000  0.000  0.000  0.000  0.000  0.000  0.000  0.000  0.001
   40  0.000  0.000  0.000  0.000  0.000  0.000  0.001  0.000  0.000  0.000  0.000  0.000  0.000  0.000  0.000  0.000  0.001
   41  0.000  0.000  0.000  0.000  0.000  0.000  0.000  0.000  0.000  0.000  0.000  0.000  0.000  0.000  0.000  0.000  0.000
   42  0.000  0.000  0.000  0.000  0.000  0.000  0.000  0.000  0.000  0.000  0.000  0.000  0.000  0.000  0.000  0.000  0.000
   43  0.000  0.000  0.000  0.000  0.000  0.000  0.000  0.000  0.000  0.000  0.000  0.000  0.000  0.000  0.000  0.000  0.000
   44  0.000  0.000  0.000  0.000  0.000  0.000  0.000  0.000  0.000  0.000  0.000  0.000  0.000  0.000  0.000  0.000  0.000
   45  0.000  0.000  0.000  0.000  0.000  0.000  0.000  0.000  0.000  0.000  0.000  0.000  0.000  0.000  0.000  0.000  0.000
   46  0.000  0.000  0.000  0.000  0.000  0.000  0.000  0.000  0.000  0.000  0.000  0.000  0.000  0.000  0.000  0.000  0.000
   47  0.000  0.000  0.000  0.000  0.000  0.000  0.000  0.000  0.000  0.000  0.000  0.000  0.000  0.000  0.000  0.000  0.000
   48  0.000  0.000  0.000  0.000  0.000  0.000  0.000  0.000  0.000  0.000  0.000  0.000  0.000  0.000  0.000  0.000  0.000
   49  0.000  0.000  0.000  0.000  0.000  0.000  0.000  0.000  0.000  0.000  0.000  0.000  0.000  0.000  0.000  0.000  0.000
   50  0.000  0.000  0.000  0.000  0.000  0.000  0.000  0.000  0.000  0.000  0.000  0.000  0.000  0.000  0.000  0.000  0.000
   51  0.000  0.000  0.000  0.000  0.000  0.000  0.000  0.000  0.000  0.000  0.000  0.000  0.000  0.000  0.000  0.000  0.000
   52  0.000  0.000  0.000  0.000  0.000  0.000  0.000  0.000  0.000  0.000  0.000  0.000  0.000  0.000  0.000  0.000  0.000
   53  0.000  0.000  0.000  0.000  0.000  0.000  0.000  0.000  0.000  0.000  0.000  0.000  0.713  0.000  0.000  0.000  0.713
   54  0.000  0.000  0.000  0.000  0.000  0.000  0.000  0.000  0.000  0.000  0.000  0.000  0.000  0.000  0.000  0.000  0.000
   55  0.000  0.000  0.000  0.000  0.000  0.000  0.000  0.000  0.000  0.000  0.000  0.000  0.000  0.000  0.000  0.000  0.000
   56  0.039  0.000  0.000  0.000  0.000  0.000  0.003  0.000  0.000  0.000  0.000  0.000  0.000  0.000  0.000  0.000  0.042
   57  0.000  0.000  0.000  0.000  0.000  0.000  0.000  0.000  0.000  0.000  0.000  0.000  0.000  0.000  0.000  0.000  0.000
   58  0.040  0.000  0.000  0.000  0.000  0.000  0.003  0.000  0.000  0.000  0.000  0.000  0.000  0.000  0.000  0.000  0.043
   59  0.001  0.000  0.002  0.000  0.000  0.000  0.000  0.000  0.000  0.000  0.000  0.000  0.000  0.000  0.000  0.000  0.003
   60  0.001  0.000  0.002  0.000  0.000  0.000  0.000  0.000  0.000  0.000  0.000  0.000  0.000  0.000  0.000  0.000  0.003
tot    0.093  0.000  0.071  0.000  0.002  0.000  0.012  0.000  0.000  0.000  0.000  0.000  0.713  0.000  0.000  0.000  0.892
```

In LAK, on a 5×5×1 mesh, the Fermi level is at 2.9173 eV. The settings and the last cycles are below, and then, as a sample of VASP's projections, those of the highest filled band of spin up at the first k-point. The atoms are 36 Cl, 2 Ca, 2 Sr, 12 Cs, 2 Eu, 4 Hg, 2 Pb, in that order.

```
ENCUT = 500
ISMEAR = 0
SIGMA = 0.1
ISPIN = 2
METAGGA = LAK
LORBIT = 1
RWIGS = 1.1 1.45 1.45 1.45 1.45 1.32 1.45

       N       E                     dE             d eps       ncg     rms          rms(c)
DAV:  37     0.755375172812E+03   -0.46290E-04   -0.66186E-04 11490   0.688E-02    0.734E-01
DAV:  38     0.755375194884E+03    0.22072E-04   -0.22306E-04  8070   0.391E-02
   1 F= 0.75537519E+03 E0= 0.75540314E+03  d E =-.558814E-01  mag=    -0.0000

band   274 # energy    2.87179407 # occ.  0.74007069
ion      s     py     pz     px    dxy    dyz    dz2    dxz  x2-y2  fy3x2   fxyz   fyz2    fz3   fxz2   fzx2    fx3    tot
    1  0.000  0.000  0.000  0.000  0.000  0.000  0.000  0.000  0.000  0.000  0.000  0.000  0.000  0.000  0.000  0.000  0.000
    2  0.000  0.000  0.001  0.000  0.000  0.000  0.000  0.000  0.000  0.000  0.000  0.000  0.000  0.000  0.000  0.000  0.001
    3  0.000  0.000  0.000  0.000  0.000  0.000  0.000  0.000  0.000  0.000  0.000  0.000  0.000  0.000  0.000  0.000  0.000
    4  0.000  0.000  0.000  0.000  0.000  0.000  0.000  0.000  0.000  0.000  0.000  0.000  0.000  0.000  0.000  0.000  0.000
    5  0.000  0.000  0.000  0.000  0.000  0.000  0.000  0.000  0.000  0.000  0.000  0.000  0.000  0.000  0.000  0.000  0.000
    6  0.000  0.000  0.000  0.000  0.000  0.000  0.000  0.000  0.000  0.000  0.000  0.000  0.000  0.000  0.000  0.000  0.000
    7  0.000  0.000  0.000  0.000  0.000  0.000  0.000  0.000  0.000  0.000  0.000  0.000  0.000  0.000  0.000  0.000  0.000
    8  0.000  0.000  0.000  0.000  0.000  0.000  0.000  0.000  0.000  0.000  0.000  0.000  0.000  0.000  0.000  0.000  0.000
    9  0.000  0.000  0.000  0.000  0.000  0.000  0.000  0.000  0.000  0.000  0.000  0.000  0.000  0.000  0.000  0.000  0.000
   10  0.000  0.000  0.000  0.000  0.000  0.000  0.000  0.000  0.000  0.000  0.000  0.000  0.000  0.000  0.000  0.000  0.000
   11  0.000  0.000  0.000  0.000  0.000  0.000  0.000  0.000  0.000  0.000  0.000  0.000  0.000  0.000  0.000  0.000  0.000
   12  0.000  0.000  0.000  0.000  0.000  0.000  0.000  0.000  0.000  0.000  0.000  0.000  0.000  0.000  0.000  0.000  0.000
   13  0.000  0.000  0.001  0.000  0.000  0.000  0.000  0.000  0.000  0.000  0.000  0.000  0.000  0.000  0.000  0.000  0.001
   14  0.000  0.000  0.000  0.000  0.000  0.000  0.000  0.000  0.000  0.000  0.000  0.000  0.000  0.000  0.000  0.000  0.000
   15  0.000  0.000  0.000  0.000  0.000  0.000  0.000  0.000  0.000  0.000  0.000  0.000  0.000  0.000  0.000  0.000  0.000
   16  0.000  0.000  0.000  0.000  0.000  0.000  0.000  0.000  0.000  0.000  0.000  0.000  0.000  0.000  0.000  0.000  0.000
   17  0.000  0.000  0.000  0.000  0.000  0.000  0.000  0.000  0.000  0.000  0.000  0.000  0.000  0.000  0.000  0.000  0.000
   18  0.000  0.000  0.000  0.000  0.000  0.000  0.000  0.000  0.000  0.000  0.000  0.000  0.000  0.000  0.000  0.000  0.000
   19  0.000  0.000  0.000  0.000  0.000  0.000  0.000  0.000  0.000  0.000  0.000  0.000  0.000  0.000  0.000  0.000  0.000
   20  0.000  0.000  0.001  0.000  0.000  0.000  0.000  0.000  0.000  0.000  0.000  0.000  0.000  0.000  0.000  0.000  0.001
   21  0.000  0.000  0.000  0.000  0.000  0.000  0.000  0.000  0.000  0.000  0.000  0.000  0.000  0.000  0.000  0.000  0.000
   22  0.000  0.000  0.000  0.000  0.000  0.000  0.000  0.000  0.000  0.000  0.000  0.000  0.000  0.000  0.000  0.000  0.000
   23  0.000  0.000  0.000  0.000  0.000  0.000  0.000  0.000  0.000  0.000  0.000  0.000  0.000  0.000  0.000  0.000  0.000
   24  0.000  0.000  0.000  0.000  0.000  0.000  0.000  0.000  0.000  0.000  0.000  0.000  0.000  0.000  0.000  0.000  0.000
   25  0.000  0.000  0.000  0.000  0.000  0.000  0.000  0.000  0.000  0.000  0.000  0.000  0.000  0.000  0.000  0.000  0.000
   26  0.000  0.000  0.000  0.000  0.000  0.000  0.000  0.000  0.000  0.000  0.000  0.000  0.000  0.000  0.000  0.000  0.000
   27  0.000  0.000  0.000  0.000  0.000  0.000  0.000  0.000  0.000  0.000  0.000  0.000  0.000  0.000  0.000  0.000  0.000
   28  0.000  0.000  0.000  0.000  0.000  0.000  0.000  0.000  0.000  0.000  0.000  0.000  0.000  0.000  0.000  0.000  0.000
   29  0.000  0.000  0.000  0.000  0.000  0.000  0.000  0.000  0.000  0.000  0.000  0.000  0.000  0.000  0.000  0.000  0.000
   30  0.000  0.000  0.000  0.000  0.000  0.000  0.000  0.000  0.000  0.000  0.000  0.000  0.000  0.000  0.000  0.000  0.000
   31  0.000  0.000  0.001  0.000  0.000  0.000  0.000  0.000  0.000  0.000  0.000  0.000  0.000  0.000  0.000  0.000  0.001
   32  0.000  0.000  0.000  0.000  0.000  0.000  0.000  0.000  0.000  0.000  0.000  0.000  0.000  0.000  0.000  0.000  0.000
   33  0.000  0.000  0.000  0.000  0.000  0.000  0.000  0.000  0.000  0.000  0.000  0.000  0.000  0.000  0.000  0.000  0.000
   34  0.000  0.000  0.000  0.000  0.000  0.000  0.000  0.000  0.000  0.000  0.000  0.000  0.000  0.000  0.000  0.000  0.000
   35  0.000  0.000  0.000  0.000  0.000  0.000  0.000  0.000  0.000  0.000  0.000  0.000  0.000  0.000  0.000  0.000  0.000
   36  0.000  0.000  0.000  0.000  0.000  0.000  0.000  0.000  0.000  0.000  0.000  0.000  0.000  0.000  0.000  0.000  0.000
   37  0.000  0.000  0.000  0.000  0.000  0.000  0.000  0.000  0.000  0.000  0.000  0.000  0.000  0.000  0.000  0.000  0.000
   38  0.000  0.000  0.000  0.000  0.000  0.000  0.000  0.000  0.000  0.000  0.000  0.000  0.000  0.000  0.000  0.000  0.000
   39  0.000  0.000  0.000  0.000  0.000  0.000  0.000  0.000  0.000  0.000  0.000  0.000  0.000  0.000  0.000  0.000  0.000
   40  0.000  0.000  0.000  0.000  0.000  0.000  0.000  0.000  0.000  0.000  0.000  0.000  0.000  0.000  0.000  0.000  0.000
   41  0.000  0.000  0.000  0.000  0.000  0.000  0.000  0.000  0.000  0.000  0.000  0.000  0.000  0.000  0.000  0.000  0.000
   42  0.000  0.000  0.000  0.000  0.000  0.000  0.000  0.000  0.000  0.000  0.000  0.000  0.000  0.000  0.000  0.000  0.000
   43  0.000  0.000  0.000  0.000  0.000  0.000  0.000  0.000  0.000  0.000  0.000  0.000  0.000  0.000  0.000  0.000  0.000
   44  0.000  0.000  0.000  0.000  0.000  0.000  0.000  0.000  0.000  0.000  0.000  0.000  0.000  0.000  0.000  0.000  0.000
   45  0.000  0.000  0.000  0.000  0.000  0.000  0.000  0.000  0.000  0.000  0.000  0.000  0.000  0.000  0.000  0.000  0.000
   46  0.000  0.000  0.000  0.000  0.000  0.000  0.000  0.000  0.000  0.000  0.000  0.000  0.000  0.000  0.000  0.000  0.000
   47  0.000  0.000  0.000  0.000  0.000  0.000  0.000  0.000  0.000  0.000  0.000  0.000  0.000  0.000  0.000  0.000  0.000
   48  0.000  0.000  0.000  0.000  0.000  0.000  0.000  0.000  0.000  0.000  0.000  0.000  0.000  0.000  0.000  0.000  0.000
   49  0.000  0.000  0.000  0.000  0.000  0.000  0.000  0.000  0.000  0.000  0.000  0.000  0.000  0.000  0.000  0.000  0.000
   50  0.000  0.000  0.000  0.000  0.000  0.000  0.000  0.000  0.000  0.000  0.000  0.000  0.000  0.000  0.000  0.000  0.000
   51  0.000  0.000  0.000  0.000  0.000  0.000  0.000  0.000  0.000  0.000  0.000  0.000  0.000  0.000  0.000  0.000  0.000
   52  0.000  0.000  0.000  0.000  0.000  0.000  0.000  0.000  0.000  0.000  0.000  0.000  0.000  0.000  0.000  0.000  0.000
   53 -0.000  0.000  0.000  0.000  0.000  0.000  0.000  0.000  0.000  0.000  0.824  0.000  0.000  0.000  0.151  0.000  0.974
   54 -0.000  0.000  0.000  0.000  0.000  0.000  0.000  0.000  0.000  0.000  0.000  0.000  0.000  0.000  0.000  0.000  0.000
   55  0.000  0.000  0.000  0.000  0.000  0.000  0.000  0.000  0.000  0.000  0.000  0.000  0.000  0.000  0.000  0.000  0.000
   56  0.000  0.000  0.000  0.000  0.000  0.000  0.000  0.000  0.000  0.000  0.000  0.000  0.000  0.000  0.000  0.000  0.000
   57  0.000  0.000  0.000  0.000  0.000  0.000  0.000  0.000  0.000  0.000  0.000  0.000  0.000  0.000  0.000  0.000  0.000
   58  0.000  0.000  0.000  0.000  0.000  0.000  0.000  0.000  0.000  0.000  0.000  0.000  0.000  0.000  0.000  0.000  0.000
   59  0.000  0.000  0.000  0.000  0.000  0.000  0.000  0.000  0.000  0.000  0.000  0.000  0.000  0.000  0.000  0.000  0.000
   60  0.000  0.000  0.000  0.000  0.000  0.000  0.000  0.000  0.000  0.000  0.000  0.000  0.000  0.000  0.000  0.000  0.000
tot    0.000  0.000  0.004  0.000  0.000  0.000  0.000  0.000  0.000  0.000  0.824  0.000  0.000  0.000  0.151  0.000  0.979
```

The filled states of r²SCAN, per eV and atom, summed from VASP's projections with a Gaussian of standard deviation 0.15 eV, and the two spectra in barns per eV and atom, are below. Rows with next to no filled states are left out.

| Binding energy (eV) | Cl s | Cl p | Ca p | Ca d | Sr p | Sr d | Cs s | Cs p | Eu p | Eu d | Eu f | Hg s | Hg p | Hg d | Pb s | Pb p | Pb d | At 1.5 keV | At 6 keV |
| --- | --- | --- | --- | --- | --- | --- | --- | --- | --- | --- | --- | --- | --- | --- | --- | --- | --- | --- | --- |
| -0.4 | 0.000 | 0.000 | 0.000 | 0.000 | 0.000 | 0.000 | 0.000 | 0.000 | 0.000 | 0.000 | 0.001 | 0.000 | 0.000 | 0.000 | 0.000 | 0.000 | 0.000 | 45.4 | 0.239 |
| -0.2 | 0.000 | 0.001 | 0.000 | 0.000 | 0.000 | 0.000 | 0.000 | 0.000 | 0.000 | 0.000 | 0.024 | 0.001 | 0.000 | 0.000 | 0.000 | 0.000 | 0.000 | 181 | 0.914 |
| 0.0 | 0.001 | 0.003 | 0.000 | 0.000 | 0.000 | 0.000 | 0.000 | 0.000 | 0.000 | 0.000 | 0.173 | 0.003 | 0.000 | 0.000 | 0.000 | 0.000 | 0.000 | 425 | 2.1 |
| 0.2 | 0.001 | 0.005 | 0.000 | 0.000 | 0.000 | 0.000 | 0.000 | 0.000 | 0.000 | 0.000 | 0.349 | 0.005 | 0.000 | 0.000 | 0.000 | 0.000 | 0.000 | 614 | 3 |
| 0.4 | 0.001 | 0.004 | 0.000 | 0.000 | 0.000 | 0.000 | 0.000 | 0.000 | 0.000 | 0.000 | 0.247 | 0.004 | 0.000 | 0.000 | 0.000 | 0.000 | 0.000 | 595 | 2.88 |
| 0.6 | 0.000 | 0.003 | 0.000 | 0.000 | 0.000 | 0.000 | 0.000 | 0.000 | 0.000 | 0.000 | 0.194 | 0.001 | 0.000 | 0.000 | 0.000 | 0.000 | 0.000 | 437 | 2.12 |
| 0.8 | 0.000 | 0.005 | 0.000 | 0.000 | 0.000 | 0.000 | 0.000 | 0.000 | 0.000 | 0.000 | 0.088 | 0.000 | 0.000 | 0.000 | 0.002 | 0.000 | 0.000 | 248 | 1.32 |
| 1.0 | 0.000 | 0.011 | 0.000 | 0.000 | 0.000 | 0.000 | 0.000 | 0.000 | 0.000 | 0.000 | 0.008 | 0.000 | 0.000 | 0.000 | 0.004 | 0.000 | 0.000 | 101 | 0.822 |
| 1.2 | 0.000 | 0.014 | 0.000 | 0.000 | 0.000 | 0.000 | 0.000 | 0.000 | 0.000 | 0.000 | 0.000 | 0.000 | 0.000 | 0.001 | 0.005 | 0.000 | 0.000 | 39.1 | 0.79 |
| 1.4 | 0.000 | 0.024 | 0.000 | 0.000 | 0.000 | 0.000 | 0.000 | 0.000 | 0.000 | 0.000 | 0.000 | 0.000 | 0.000 | 0.002 | 0.008 | 0.000 | 0.000 | 34.5 | 1.13 |
| 1.6 | 0.000 | 0.041 | 0.000 | 0.000 | 0.000 | 0.000 | 0.000 | 0.000 | 0.000 | 0.000 | 0.000 | 0.000 | 0.000 | 0.006 | 0.011 | 0.001 | 0.000 | 47.9 | 1.59 |
| 1.8 | 0.000 | 0.047 | 0.000 | 0.000 | 0.000 | 0.000 | 0.000 | 0.000 | 0.000 | 0.000 | 0.000 | 0.000 | 0.000 | 0.009 | 0.008 | 0.000 | 0.000 | 62.5 | 1.97 |
| 2.0 | 0.000 | 0.054 | 0.000 | 0.000 | 0.000 | 0.000 | 0.000 | 0.000 | 0.000 | 0.000 | 0.000 | 0.001 | 0.000 | 0.011 | 0.005 | 0.000 | 0.000 | 83.1 | 2.42 |
| 2.2 | 0.001 | 0.075 | 0.000 | 0.000 | 0.000 | 0.000 | 0.000 | 0.000 | 0.000 | 0.000 | 0.000 | 0.001 | 0.001 | 0.016 | 0.003 | 0.000 | 0.000 | 130 | 3.37 |
| 2.4 | 0.001 | 0.190 | 0.000 | 0.000 | 0.000 | 0.000 | 0.000 | 0.001 | 0.000 | 0.000 | 0.000 | 0.001 | 0.001 | 0.029 | 0.002 | 0.001 | 0.001 | 218 | 4.89 |
| 2.6 | 0.001 | 0.414 | 0.000 | 0.000 | 0.000 | 0.000 | 0.000 | 0.003 | 0.000 | 0.000 | 0.000 | 0.001 | 0.001 | 0.029 | 0.001 | 0.002 | 0.001 | 338 | 6.46 |
| 2.8 | 0.001 | 0.725 | 0.000 | 0.000 | 0.001 | 0.001 | 0.000 | 0.007 | 0.000 | 0.000 | 0.000 | 0.001 | 0.001 | 0.021 | 0.001 | 0.002 | 0.001 | 471 | 7.97 |
| 3.0 | 0.001 | 0.973 | 0.000 | 0.000 | 0.001 | 0.001 | 0.000 | 0.013 | 0.000 | 0.000 | 0.000 | 0.001 | 0.001 | 0.023 | 0.001 | 0.002 | 0.001 | 596 | 9.65 |
| 3.2 | 0.001 | 1.080 | 0.000 | 0.000 | 0.002 | 0.001 | 0.000 | 0.020 | 0.000 | 0.001 | 0.001 | 0.001 | 0.001 | 0.030 | 0.001 | 0.003 | 0.001 | 688 | 11.3 |
| 3.4 | 0.002 | 1.134 | 0.000 | 0.000 | 0.003 | 0.002 | 0.001 | 0.025 | 0.001 | 0.001 | 0.002 | 0.001 | 0.002 | 0.035 | 0.001 | 0.003 | 0.001 | 723 | 12.2 |
| 3.6 | 0.003 | 1.068 | 0.001 | 0.001 | 0.004 | 0.004 | 0.002 | 0.020 | 0.001 | 0.002 | 0.003 | 0.003 | 0.002 | 0.033 | 0.002 | 0.004 | 0.001 | 677 | 11.6 |
| 3.8 | 0.003 | 0.811 | 0.001 | 0.002 | 0.003 | 0.005 | 0.001 | 0.013 | 0.001 | 0.002 | 0.002 | 0.002 | 0.002 | 0.021 | 0.002 | 0.004 | 0.001 | 569 | 9.83 |
| 4.0 | 0.002 | 0.622 | 0.001 | 0.003 | 0.003 | 0.006 | 0.001 | 0.011 | 0.002 | 0.003 | 0.002 | 0.002 | 0.004 | 0.012 | 0.002 | 0.004 | 0.001 | 466 | 8.22 |
| 4.2 | 0.002 | 0.578 | 0.001 | 0.005 | 0.002 | 0.004 | 0.001 | 0.011 | 0.004 | 0.004 | 0.002 | 0.002 | 0.005 | 0.012 | 0.002 | 0.005 | 0.001 | 409 | 7.42 |
| 4.4 | 0.001 | 0.537 | 0.003 | 0.007 | 0.001 | 0.002 | 0.001 | 0.011 | 0.005 | 0.006 | 0.001 | 0.001 | 0.005 | 0.008 | 0.001 | 0.008 | 0.001 | 373 | 6.81 |
| 4.6 | 0.001 | 0.557 | 0.006 | 0.013 | 0.001 | 0.001 | 0.001 | 0.009 | 0.003 | 0.008 | 0.001 | 0.001 | 0.006 | 0.004 | 0.000 | 0.010 | 0.000 | 321 | 5.77 |
| 4.8 | 0.000 | 0.350 | 0.005 | 0.007 | 0.000 | 0.000 | 0.000 | 0.005 | 0.002 | 0.008 | 0.000 | 0.001 | 0.005 | 0.002 | 0.000 | 0.005 | 0.000 | 236 | 4.27 |
| 5.0 | 0.001 | 0.150 | 0.002 | 0.002 | 0.000 | 0.000 | 0.000 | 0.001 | 0.001 | 0.004 | 0.000 | 0.002 | 0.001 | 0.003 | 0.000 | 0.001 | 0.000 | 156 | 3.16 |
| 5.2 | 0.002 | 0.124 | 0.001 | 0.002 | 0.000 | 0.000 | 0.000 | 0.001 | 0.001 | 0.003 | 0.000 | 0.007 | 0.001 | 0.009 | 0.000 | 0.000 | 0.000 | 115 | 2.81 |
| 5.4 | 0.002 | 0.086 | 0.001 | 0.001 | 0.000 | 0.000 | 0.000 | 0.000 | 0.000 | 0.001 | 0.000 | 0.008 | 0.001 | 0.010 | 0.000 | 0.000 | 0.000 | 93 | 2.63 |
| 5.6 | 0.001 | 0.050 | 0.000 | 0.000 | 0.000 | 0.000 | 0.000 | 0.000 | 0.000 | 0.000 | 0.000 | 0.008 | 0.001 | 0.008 | 0.000 | 0.000 | 0.000 | 73.9 | 2.36 |
| 5.8 | 0.002 | 0.037 | 0.000 | 0.000 | 0.000 | 0.000 | 0.000 | 0.000 | 0.000 | 0.000 | 0.000 | 0.011 | 0.001 | 0.009 | 0.000 | 0.000 | 0.000 | 58.1 | 2.06 |
| 6.0 | 0.001 | 0.022 | 0.000 | 0.000 | 0.000 | 0.000 | 0.000 | 0.000 | 0.000 | 0.000 | 0.000 | 0.008 | 0.001 | 0.004 | 0.000 | 0.000 | 0.000 | 47.3 | 1.81 |
| 6.2 | 0.001 | 0.023 | 0.000 | 0.000 | 0.000 | 0.000 | 0.000 | 0.000 | 0.000 | 0.000 | 0.000 | 0.010 | 0.001 | 0.004 | 0.001 | 0.000 | 0.000 | 57.9 | 2.29 |
| 6.4 | 0.001 | 0.027 | 0.000 | 0.000 | 0.000 | 0.000 | 0.000 | 0.000 | 0.000 | 0.000 | 0.000 | 0.013 | 0.000 | 0.008 | 0.001 | 0.000 | 0.000 | 157 | 6.04 |
| 6.6 | 0.001 | 0.023 | 0.000 | 0.000 | 0.000 | 0.000 | 0.000 | 0.000 | 0.000 | 0.000 | 0.000 | 0.011 | 0.000 | 0.044 | 0.001 | 0.000 | 0.000 | 535 | 20.3 |
| 6.8 | 0.002 | 0.020 | 0.000 | 0.000 | 0.000 | 0.000 | 0.000 | 0.004 | 0.000 | 0.000 | 0.000 | 0.006 | 0.000 | 0.355 | 0.002 | 0.000 | 0.000 | 1300 | 49.2 |
| 7.0 | 0.003 | 0.029 | 0.000 | 0.000 | 0.000 | 0.000 | 0.000 | 0.012 | 0.000 | 0.000 | 0.000 | 0.002 | 0.000 | 0.901 | 0.005 | 0.000 | 0.000 | 1950 | 73.5 |
| 7.2 | 0.003 | 0.032 | 0.000 | 0.000 | 0.000 | 0.000 | 0.000 | 0.009 | 0.000 | 0.000 | 0.000 | 0.002 | 0.000 | 0.656 | 0.005 | 0.000 | 0.000 | 1800 | 67.9 |
| 7.4 | 0.003 | 0.029 | 0.000 | 0.000 | 0.000 | 0.000 | 0.000 | 0.003 | 0.000 | 0.000 | 0.000 | 0.002 | 0.000 | 0.251 | 0.003 | 0.000 | 0.000 | 1170 | 43.9 |
| 7.6 | 0.002 | 0.030 | 0.000 | 0.000 | 0.000 | 0.000 | 0.000 | 0.002 | 0.000 | 0.000 | 0.000 | 0.003 | 0.000 | 0.172 | 0.002 | 0.000 | 0.000 | 720 | 27.3 |
| 7.8 | 0.002 | 0.031 | 0.000 | 0.000 | 0.000 | 0.000 | 0.000 | 0.013 | 0.000 | 0.000 | 0.000 | 0.003 | 0.000 | 0.154 | 0.008 | 0.000 | 0.000 | 609 | 24.7 |
| 8.0 | 0.002 | 0.019 | 0.000 | 0.000 | 0.000 | 0.000 | 0.000 | 0.203 | 0.000 | 0.000 | 0.000 | 0.001 | 0.000 | 0.071 | 0.017 | 0.000 | 0.000 | 767 | 34.6 |
| 8.2 | 0.005 | 0.017 | 0.000 | 0.000 | 0.000 | 0.000 | 0.000 | 0.878 | 0.000 | 0.000 | 0.000 | 0.000 | 0.000 | 0.018 | 0.028 | 0.000 | 0.000 | 1080 | 51.7 |
| 8.4 | 0.005 | 0.020 | 0.000 | 0.000 | 0.000 | 0.000 | 0.000 | 1.056 | 0.000 | 0.000 | 0.000 | 0.000 | 0.000 | 0.012 | 0.035 | 0.000 | 0.000 | 1250 | 60.8 |
| 8.6 | 0.004 | 0.017 | 0.000 | 0.000 | 0.000 | 0.000 | 0.000 | 0.796 | 0.000 | 0.000 | 0.000 | 0.000 | 0.000 | 0.006 | 0.032 | 0.000 | 0.000 | 1160 | 56.5 |
| 8.8 | 0.003 | 0.013 | 0.000 | 0.000 | 0.000 | 0.000 | 0.000 | 0.719 | 0.000 | 0.000 | 0.000 | 0.000 | 0.000 | 0.002 | 0.022 | 0.000 | 0.000 | 952 | 46.5 |
| 9.0 | 0.002 | 0.008 | 0.000 | 0.000 | 0.000 | 0.000 | 0.000 | 0.561 | 0.000 | 0.000 | 0.000 | 0.000 | 0.000 | 0.000 | 0.010 | 0.000 | 0.000 | 677 | 33.1 |
| 9.2 | 0.001 | 0.003 | 0.000 | 0.000 | 0.000 | 0.000 | 0.000 | 0.201 | 0.000 | 0.000 | 0.000 | 0.000 | 0.000 | 0.000 | 0.001 | 0.000 | 0.000 | 360 | 17.6 |
| 9.4 | 0.000 | 0.000 | 0.000 | 0.000 | 0.000 | 0.000 | 0.000 | 0.017 | 0.000 | 0.000 | 0.000 | 0.000 | 0.000 | 0.000 | 0.000 | 0.000 | 0.000 | 125 | 6.08 |
| 14.8 | 0.009 | 0.000 | 0.000 | 0.000 | 0.001 | 0.000 | 0.000 | 0.000 | 0.000 | 0.000 | 0.000 | 0.000 | 0.000 | 0.000 | 0.000 | 0.000 | 0.001 | 79 | 2.84 |
| 15.0 | 0.089 | 0.000 | 0.000 | 0.000 | 0.013 | 0.000 | 0.000 | 0.000 | 0.000 | 0.000 | 0.000 | 0.000 | 0.000 | 0.000 | 0.000 | 0.000 | 0.005 | 223 | 8.03 |
| 15.2 | 0.247 | 0.000 | 0.000 | 0.000 | 0.027 | 0.000 | 0.000 | 0.000 | 0.000 | 0.000 | 0.000 | 0.000 | 0.000 | 0.000 | 0.000 | 0.000 | 0.014 | 428 | 15.4 |
| 15.4 | 0.354 | 0.000 | 0.000 | 0.000 | 0.023 | 0.000 | 0.000 | 0.000 | 0.000 | 0.000 | 0.000 | 0.000 | 0.000 | 0.001 | 0.001 | 0.001 | 0.013 | 659 | 23.9 |
| 15.6 | 0.548 | 0.000 | 0.000 | 0.000 | 0.024 | 0.001 | 0.000 | 0.000 | 0.005 | 0.000 | 0.000 | 0.000 | 0.001 | 0.002 | 0.001 | 0.001 | 0.006 | 935 | 34 |
| 15.8 | 0.895 | 0.000 | 0.001 | 0.000 | 0.014 | 0.000 | 0.000 | 0.000 | 0.019 | 0.000 | 0.000 | 0.001 | 0.001 | 0.005 | 0.002 | 0.001 | 0.003 | 1170 | 42.7 |
| 16.0 | 0.856 | 0.000 | 0.002 | 0.000 | 0.005 | 0.000 | 0.000 | 0.001 | 0.022 | 0.000 | 0.000 | 0.002 | 0.001 | 0.003 | 0.002 | 0.000 | 0.002 | 1170 | 42.9 |
| 16.2 | 0.633 | 0.000 | 0.004 | 0.001 | 0.001 | 0.000 | 0.000 | 0.000 | 0.010 | 0.001 | 0.000 | 0.002 | 0.000 | 0.001 | 0.000 | 0.000 | 0.000 | 949 | 34.7 |
| 16.4 | 0.458 | 0.000 | 0.004 | 0.001 | 0.000 | 0.000 | 0.000 | 0.000 | 0.004 | 0.001 | 0.000 | 0.001 | 0.000 | 0.000 | 0.000 | 0.000 | 0.000 | 640 | 23.3 |
| 16.6 | 0.166 | 0.000 | 0.001 | 0.000 | 0.000 | 0.000 | 0.000 | 0.000 | 0.001 | 0.000 | 0.000 | 0.000 | 0.000 | 0.000 | 0.000 | 0.000 | 0.000 | 357 | 13 |
| 16.8 | 0.025 | 0.000 | 0.000 | 0.000 | 0.000 | 0.000 | 0.000 | 0.000 | 0.000 | 0.000 | 0.000 | 0.000 | 0.000 | 0.000 | 0.000 | 0.000 | 0.001 | 308 | 11.7 |
| 17.0 | 0.001 | 0.000 | 0.000 | 0.000 | 0.004 | 0.000 | 0.000 | 0.000 | 0.000 | 0.000 | 0.000 | 0.000 | 0.000 | 0.000 | 0.000 | 0.000 | 0.060 | 774 | 30.1 |
| 17.2 | 0.005 | 0.001 | 0.000 | 0.000 | 0.064 | 0.000 | 0.000 | 0.000 | 0.000 | 0.000 | 0.000 | 0.000 | 0.000 | 0.000 | 0.000 | 0.000 | 0.451 | 1680 | 65.1 |
| 17.4 | 0.031 | 0.002 | 0.000 | 0.000 | 0.254 | 0.000 | 0.000 | 0.000 | 0.000 | 0.000 | 0.000 | 0.000 | 0.000 | 0.000 | 0.000 | 0.000 | 0.714 | 2190 | 83.9 |
| 17.6 | 0.048 | 0.001 | 0.000 | 0.000 | 0.336 | 0.000 | 0.000 | 0.000 | 0.000 | 0.000 | 0.000 | 0.000 | 0.000 | 0.000 | 0.000 | 0.000 | 0.306 | 1710 | 64.2 |
| 17.8 | 0.019 | 0.000 | 0.000 | 0.000 | 0.130 | 0.000 | 0.000 | 0.000 | 0.000 | 0.000 | 0.000 | 0.000 | 0.000 | 0.000 | 0.000 | 0.000 | 0.037 | 810 | 29.7 |
| 18.0 | 0.002 | 0.000 | 0.000 | 0.000 | 0.012 | 0.000 | 0.000 | 0.000 | 0.000 | 0.000 | 0.000 | 0.000 | 0.000 | 0.000 | 0.000 | 0.000 | 0.001 | 244 | 8.88 |
| 18.2 | 0.000 | 0.000 | 0.000 | 0.000 | 0.000 | 0.000 | 0.000 | 0.000 | 0.003 | 0.000 | 0.000 | 0.000 | 0.000 | 0.000 | 0.000 | 0.000 | 0.000 | 88.6 | 4.02 |
| 18.4 | 0.004 | 0.000 | 0.000 | 0.000 | 0.000 | 0.000 | 0.000 | 0.000 | 0.052 | 0.000 | 0.000 | 0.000 | 0.000 | 0.000 | 0.000 | 0.000 | 0.000 | 139 | 7.52 |
| 18.6 | 0.014 | 0.001 | 0.000 | 0.000 | 0.000 | 0.000 | 0.000 | 0.000 | 0.165 | 0.000 | 0.000 | 0.000 | 0.000 | 0.000 | 0.000 | 0.000 | 0.000 | 218 | 12 |
| 18.8 | 0.011 | 0.001 | 0.000 | 0.000 | 0.000 | 0.000 | 0.000 | 0.000 | 0.137 | 0.000 | 0.000 | 0.000 | 0.000 | 0.000 | 0.000 | 0.000 | 0.000 | 207 | 11.3 |
| 19.0 | 0.003 | 0.000 | 0.000 | 0.000 | 0.000 | 0.000 | 0.000 | 0.000 | 0.041 | 0.000 | 0.000 | 0.000 | 0.000 | 0.000 | 0.000 | 0.000 | 0.000 | 116 | 6.38 |
| 19.2 | 0.000 | 0.000 | 0.000 | 0.000 | 0.000 | 0.000 | 0.000 | 0.000 | 0.003 | 0.000 | 0.000 | 0.000 | 0.000 | 0.000 | 0.000 | 0.000 | 0.000 | 38.8 | 2.14 |
| 20.6 | 0.000 | 0.000 | 0.000 | 0.000 | 0.000 | 0.000 | 0.000 | 0.000 | 0.004 | 0.000 | 0.000 | 0.000 | 0.000 | 0.000 | 0.000 | 0.000 | 0.000 | 56 | 3.13 |
| 20.8 | 0.001 | 0.000 | 0.000 | 0.000 | 0.000 | 0.000 | 0.000 | 0.000 | 0.064 | 0.000 | 0.000 | 0.000 | 0.000 | 0.000 | 0.000 | 0.000 | 0.000 | 159 | 8.88 |
| 21.0 | 0.004 | 0.001 | 0.000 | 0.000 | 0.000 | 0.000 | 0.000 | 0.000 | 0.213 | 0.000 | 0.000 | 0.000 | 0.000 | 0.000 | 0.000 | 0.000 | 0.000 | 250 | 14 |
| 21.2 | 0.002 | 0.000 | 0.000 | 0.000 | 0.000 | 0.000 | 0.000 | 0.000 | 0.142 | 0.000 | 0.000 | 0.000 | 0.000 | 0.000 | 0.000 | 0.000 | 0.000 | 239 | 13.7 |
| 21.4 | 0.000 | 0.000 | 0.000 | 0.000 | 0.000 | 0.000 | 0.019 | 0.000 | 0.020 | 0.000 | 0.000 | 0.000 | 0.000 | 0.000 | 0.000 | 0.000 | 0.000 | 219 | 13.8 |
| 21.6 | 0.000 | 0.000 | 0.000 | 0.000 | 0.000 | 0.000 | 0.202 | 0.000 | 0.001 | 0.000 | 0.000 | 0.000 | 0.000 | 0.000 | 0.000 | 0.000 | 0.000 | 325 | 22.2 |
| 21.8 | 0.000 | 0.000 | 0.000 | 0.000 | 0.000 | 0.000 | 0.460 | 0.000 | 0.000 | 0.000 | 0.000 | 0.000 | 0.000 | 0.000 | 0.000 | 0.000 | 0.000 | 462 | 32 |
| 22.0 | 0.000 | 0.000 | 0.000 | 0.000 | 0.000 | 0.000 | 0.357 | 0.000 | 0.000 | 0.000 | 0.000 | 0.000 | 0.000 | 0.000 | 0.000 | 0.000 | 0.000 | 480 | 33.3 |
| 22.2 | 0.000 | 0.000 | 0.000 | 0.000 | 0.000 | 0.000 | 0.289 | 0.000 | 0.000 | 0.000 | 0.000 | 0.000 | 0.000 | 0.000 | 0.000 | 0.000 | 0.000 | 422 | 28.8 |
| 22.4 | 0.000 | 0.000 | 0.002 | 0.000 | 0.000 | 0.000 | 0.270 | 0.000 | 0.000 | 0.000 | 0.000 | 0.000 | 0.000 | 0.000 | 0.000 | 0.000 | 0.000 | 372 | 23.1 |
| 22.6 | 0.000 | 0.000 | 0.065 | 0.000 | 0.000 | 0.000 | 0.149 | 0.000 | 0.000 | 0.000 | 0.000 | 0.000 | 0.000 | 0.000 | 0.000 | 0.000 | 0.000 | 368 | 16.2 |
| 22.8 | 0.002 | 0.001 | 0.392 | 0.000 | 0.000 | 0.000 | 0.023 | 0.000 | 0.000 | 0.000 | 0.000 | 0.000 | 0.000 | 0.000 | 0.000 | 0.000 | 0.000 | 395 | 9.88 |
| 23.0 | 0.002 | 0.001 | 0.409 | 0.000 | 0.000 | 0.000 | 0.001 | 0.000 | 0.000 | 0.000 | 0.000 | 0.000 | 0.000 | 0.000 | 0.000 | 0.000 | 0.000 | 336 | 5.5 |
| 23.2 | 0.000 | 0.000 | 0.074 | 0.000 | 0.000 | 0.000 | 0.000 | 0.000 | 0.000 | 0.000 | 0.000 | 0.000 | 0.000 | 0.000 | 0.000 | 0.000 | 0.000 | 176 | 2.41 |
| 23.4 | 0.000 | 0.000 | 0.002 | 0.000 | 0.000 | 0.000 | 0.000 | 0.000 | 0.000 | 0.000 | 0.000 | 0.000 | 0.000 | 0.000 | 0.000 | 0.000 | 0.000 | 51.6 | 0.667 |

The peaks at 1.5 keV are below. A peak's place in LAK is the energy that has the same share of the electrons above it.

| Phase | Binding energy (eV) | In LAK (eV) | Height (b/eV per atom) | Made of |
| --- | --- | --- | --- | --- |
| F1-1 | 0.3 ± <0.1 | 0.3 | 630 | Eu f 99% |
| F1-1 | 3.4 ± 0.2 | 3.6 | 723 | Cl p 78%, Hg d 14% |
| F1-1 | 7.1 ± 0.2 | 7.3 | 1980 | Hg d 98% |
| F1-1 | 8.4 ± 0.1 | 8.5 | 1250 | Cs p 93% |
| F1-1 | 15.9 ± 0.4 | 16.3 | 1200 | Cl s 94% |
| F1-1 | 17.4 ± 0.3 | 17.7 | 2190 | Pb d 82%, Sr p 16% |
| F1-1 | 18.7 ± 0.3 | 18.4 | 227 | Eu p 94% |
| F1-1 | 21.9 ± 0.1 | 22.0 | 487 | Cs s 100% |

### Cs6SrCaEuHg2PbCl18, polymorph F1, ordering F1-441

In r²SCAN, on a 5×5×1 mesh, the Fermi level is at 2.6323 eV. The settings and the last cycles are below, and then, as a sample of VASP's projections, those of the highest filled band of spin up at the first k-point. The atoms are 36 Cl, 2 Ca, 2 Sr, 12 Cs, 2 Eu, 4 Hg, 2 Pb, in that order.

```
ENCUT = 500
ISMEAR = 0
SIGMA = 0.1
ISPIN = 2
METAGGA = R2SCAN
LORBIT = 1
RWIGS = 1.1 1.45 1.45 1.45 1.45 1.32 1.45

       N       E                     dE             d eps       ncg     rms          rms(c)
DAV:  52    -0.111449823722E+04    0.27207E-03   -0.59151E-04 19440   0.620E-02    0.394E-01
DAV:  53    -0.111449820584E+04    0.31380E-04   -0.45227E-04 22140   0.532E-02
   1 F= -.11144982E+04 E0= -.11144640E+04  d E =-.683414E-01  mag=    13.3166

band   281 # energy    2.59596045 # occ.  0.69614590
ion      s     py     pz     px    dxy    dyz    dz2    dxz  x2-y2  fy3x2   fxyz   fyz2    fz3   fxz2   fzx2    fx3    tot
    1  0.000  0.000  0.000  0.000  0.000  0.000  0.000  0.000  0.000  0.000  0.000  0.000  0.000  0.000  0.000  0.000  0.000
    2  0.000  0.000  0.000  0.000  0.000  0.000  0.000  0.000  0.000  0.000  0.000  0.000  0.000  0.000  0.000  0.000  0.000
    3  0.000  0.000  0.000  0.000  0.000  0.000  0.000  0.000  0.000  0.000  0.000  0.000  0.000  0.000  0.000  0.000  0.000
    4  0.000  0.000  0.000  0.000  0.000  0.000  0.000  0.000  0.000  0.000  0.000  0.000  0.000  0.000  0.000  0.000  0.000
    5  0.000  0.000  0.001  0.000  0.000  0.000  0.000  0.000  0.000  0.000  0.000  0.000  0.000  0.000  0.000  0.000  0.001
    6  0.000  0.000  0.000  0.000  0.000  0.000  0.000  0.000  0.000  0.000  0.000  0.000  0.000  0.000  0.000  0.000  0.000
    7  0.000  0.000  0.000  0.000  0.000  0.000  0.000  0.000  0.000  0.000  0.000  0.000  0.000  0.000  0.000  0.000  0.000
    8  0.000  0.000  0.000  0.000  0.000  0.000  0.000  0.000  0.000  0.000  0.000  0.000  0.000  0.000  0.000  0.000  0.000
    9  0.000  0.000  0.001  0.000  0.000  0.000  0.000  0.000  0.000  0.000  0.000  0.000  0.000  0.000  0.000  0.000  0.001
   10  0.000  0.000  0.000  0.000  0.000  0.000  0.000  0.000  0.000  0.000  0.000  0.000  0.000  0.000  0.000  0.000  0.000
   11  0.000  0.000  0.000  0.000  0.000  0.000  0.000  0.000  0.000  0.000  0.000  0.000  0.000  0.000  0.000  0.000  0.000
   12  0.000  0.000  0.004  0.000  0.000  0.000  0.000  0.000  0.000  0.000  0.000  0.000  0.000  0.000  0.000  0.000  0.005
   13  0.000  0.000  0.000  0.000  0.000  0.000  0.000  0.000  0.000  0.000  0.000  0.000  0.000  0.000  0.000  0.000  0.000
   14  0.000  0.000  0.000  0.000  0.000  0.000  0.000  0.000  0.000  0.000  0.000  0.000  0.000  0.000  0.000  0.000  0.000
   15  0.000  0.000  0.000  0.000  0.000  0.000  0.000  0.000  0.000  0.000  0.000  0.000  0.000  0.000  0.000  0.000  0.000
   16  0.000  0.000  0.001  0.000  0.000  0.000  0.000  0.000  0.000  0.000  0.000  0.000  0.000  0.000  0.000  0.000  0.001
   17  0.000  0.000  0.003  0.000  0.000  0.000  0.000  0.000  0.000  0.000  0.000  0.000  0.000  0.000  0.000  0.000  0.004
   18  0.000  0.000  0.001  0.000  0.000  0.000  0.000  0.000  0.000  0.000  0.000  0.000  0.000  0.000  0.000  0.000  0.001
   19  0.000  0.000  0.000  0.000  0.000  0.000  0.000  0.000  0.000  0.000  0.000  0.000  0.000  0.000  0.000  0.000  0.000
   20  0.000  0.000  0.000  0.000  0.000  0.000  0.000  0.000  0.000  0.000  0.000  0.000  0.000  0.000  0.000  0.000  0.000
   21  0.000  0.000  0.000  0.000  0.000  0.000  0.000  0.000  0.000  0.000  0.000  0.000  0.000  0.000  0.000  0.000  0.000
   22  0.000  0.000  0.000  0.000  0.000  0.000  0.000  0.000  0.000  0.000  0.000  0.000  0.000  0.000  0.000  0.000  0.000
   23  0.000  0.000  0.002  0.000  0.000  0.000  0.000  0.000  0.000  0.000  0.000  0.000  0.000  0.000  0.000  0.000  0.002
   24  0.000  0.000  0.000  0.000  0.000  0.000  0.000  0.000  0.000  0.000  0.000  0.000  0.000  0.000  0.000  0.000  0.000
   25  0.000  0.000  0.000  0.000  0.000  0.000  0.000  0.000  0.000  0.000  0.000  0.000  0.000  0.000  0.000  0.000  0.000
   26  0.000  0.000  0.000  0.000  0.000  0.000  0.000  0.000  0.000  0.000  0.000  0.000  0.000  0.000  0.000  0.000  0.000
   27  0.000  0.000  0.001  0.000  0.000  0.000  0.000  0.000  0.000  0.000  0.000  0.000  0.000  0.000  0.000  0.000  0.001
   28  0.000  0.000  0.000  0.000  0.000  0.000  0.000  0.000  0.000  0.000  0.000  0.000  0.000  0.000  0.000  0.000  0.000
   29  0.000  0.000  0.000  0.000  0.000  0.000  0.000  0.000  0.000  0.000  0.000  0.000  0.000  0.000  0.000  0.000  0.000
   30  0.000  0.000  0.000  0.000  0.000  0.000  0.000  0.000  0.000  0.000  0.000  0.000  0.000  0.000  0.000  0.000  0.000
   31  0.000  0.000  0.000  0.000  0.000  0.000  0.000  0.000  0.000  0.000  0.000  0.000  0.000  0.000  0.000  0.000  0.000
   32  0.000  0.000  0.000  0.000  0.000  0.000  0.000  0.000  0.000  0.000  0.000  0.000  0.000  0.000  0.000  0.000  0.000
   33  0.000  0.000  0.000  0.000  0.000  0.000  0.000  0.000  0.000  0.000  0.000  0.000  0.000  0.000  0.000  0.000  0.000
   34  0.000  0.000  0.001  0.000  0.000  0.000  0.000  0.000  0.000  0.000  0.000  0.000  0.000  0.000  0.000  0.000  0.001
   35  0.000  0.000  0.000  0.000  0.000  0.000  0.000  0.000  0.000  0.000  0.000  0.000  0.000  0.000  0.000  0.000  0.000
   36  0.000  0.000  0.001  0.000  0.000  0.000  0.000  0.000  0.000  0.000  0.000  0.000  0.000  0.000  0.000  0.000  0.001
   37  0.000  0.000  0.000  0.000  0.000  0.000  0.000  0.000  0.000  0.000  0.000  0.000  0.000  0.000  0.000  0.000  0.000
   38  0.000  0.000  0.000  0.000  0.000  0.000  0.000  0.000  0.000  0.000  0.000  0.000  0.000  0.000  0.000  0.000  0.000
   39  0.000  0.000  0.000  0.000  0.000  0.000  0.000  0.000  0.000  0.000  0.000  0.000  0.000  0.000  0.000  0.000  0.000
   40  0.000  0.000  0.000  0.000  0.000  0.000  0.000  0.000  0.000  0.000  0.000  0.000  0.000  0.000  0.000  0.000  0.000
   41  0.000  0.000  0.000  0.000  0.000  0.000  0.000  0.000  0.000  0.000  0.000  0.000  0.000  0.000  0.000  0.000  0.000
   42  0.000  0.000  0.000  0.000  0.000  0.000  0.000  0.000  0.000  0.000  0.000  0.000  0.000  0.000  0.000  0.000  0.000
   43  0.000  0.000  0.000  0.000  0.000  0.000  0.000  0.000  0.000  0.000  0.000  0.000  0.000  0.000  0.000  0.000  0.000
   44  0.000  0.000  0.000  0.000  0.000  0.000  0.000  0.000  0.000  0.000  0.000  0.000  0.000  0.000  0.000  0.000  0.000
   45  0.000  0.000  0.000  0.000  0.000  0.000  0.000  0.000  0.000  0.000  0.000  0.000  0.000  0.000  0.000  0.000  0.000
   46  0.000  0.000  0.000  0.000  0.000  0.000  0.000  0.000  0.000  0.000  0.000  0.000  0.000  0.000  0.000  0.000  0.000
   47  0.000  0.000  0.000  0.000  0.000  0.000  0.000  0.000  0.000  0.000  0.000  0.000  0.000  0.000  0.000  0.000  0.000
   48  0.000  0.000  0.000  0.000  0.000  0.000  0.000  0.000  0.000  0.000  0.000  0.000  0.000  0.000  0.000  0.000  0.000
   49  0.000  0.000  0.000  0.000  0.000  0.000  0.000  0.000  0.000  0.000  0.000  0.000  0.000  0.000  0.000  0.000  0.000
   50  0.000  0.000  0.000  0.000  0.000  0.000  0.000  0.000  0.000  0.000  0.000  0.000  0.000  0.000  0.000  0.000  0.000
   51  0.000  0.000  0.000  0.000  0.000  0.000  0.000  0.000  0.000  0.000  0.000  0.000  0.000  0.000  0.000  0.000  0.000
   52  0.000  0.000  0.000  0.000  0.000  0.000  0.000  0.000  0.000  0.000  0.000  0.000  0.000  0.000  0.000  0.000  0.000
   53  0.000  0.000  0.000  0.000  0.000  0.000  0.000  0.000  0.000  0.002  0.000  0.000  0.002  0.006  0.000  0.002  0.012
   54  0.000  0.000  0.000  0.000  0.000  0.000  0.000  0.000  0.000  0.000  0.000  0.000  0.916  0.003  0.000  0.000  0.920
   55  0.004  0.000  0.000  0.000  0.000  0.000  0.000  0.000  0.000  0.000  0.000  0.000  0.000  0.000  0.000  0.000  0.004
   56  0.004  0.000  0.000  0.000  0.000  0.000  0.000  0.000  0.000  0.000  0.000  0.000  0.000  0.000  0.000  0.000  0.004
   57  0.000  0.000  0.000  0.000  0.000  0.000  0.000  0.000  0.000  0.000  0.000  0.000  0.000  0.000  0.000  0.000  0.001
   58  0.000  0.000  0.000  0.000  0.000  0.000  0.000  0.000  0.000  0.000  0.000  0.000  0.000  0.000  0.000  0.000  0.000
   59  0.000  0.000  0.001  0.000  0.000  0.000  0.000  0.000  0.000  0.000  0.000  0.000  0.000  0.000  0.000  0.000  0.001
   60  0.000  0.000  0.000  0.000  0.000  0.000  0.000  0.000  0.000  0.000  0.000  0.000  0.000  0.000  0.000  0.000  0.000
tot    0.010  0.000  0.020  0.001  0.000  0.000  0.002  0.000  0.000  0.002  0.000  0.001  0.918  0.009  0.000  0.002  0.966
```

In LAK, on a 5×5×1 mesh, the Fermi level is at 2.8159 eV. The settings and the last cycles are below, and then, as a sample of VASP's projections, those of the highest filled band of spin up at the first k-point. The atoms are 36 Cl, 2 Ca, 2 Sr, 12 Cs, 2 Eu, 4 Hg, 2 Pb, in that order.

```
ENCUT = 500
ISMEAR = 0
SIGMA = 0.1
ISPIN = 2
METAGGA = LAK
LORBIT = 1
RWIGS = 1.1 1.45 1.45 1.45 1.45 1.32 1.45

       N       E                     dE             d eps       ncg     rms          rms(c)
DAV:   5     0.755334550310E+03   -0.19963E-03   -0.33549E-04 23505   0.537E-02    0.348E-01
DAV:   6     0.755334526361E+03   -0.23949E-04   -0.11253E-04 15300   0.294E-02
   1 F= 0.75533453E+03 E0= 0.75536234E+03  d E =-.556185E-01  mag=    13.3492

band   281 # energy    2.79604293 # occ.  0.61033511
ion      s     py     pz     px    dxy    dyz    dz2    dxz  x2-y2  fy3x2   fxyz   fyz2    fz3   fxz2   fzx2    fx3    tot
    1  0.000  0.000  0.000  0.000  0.000  0.000  0.000  0.000  0.000  0.000  0.000  0.000  0.000  0.000  0.000  0.000  0.000
    2  0.000  0.000  0.000  0.000  0.000  0.000  0.000  0.000  0.000  0.000  0.000  0.000  0.000  0.000  0.000  0.000  0.000
    3  0.000  0.000  0.000  0.000  0.000  0.000  0.000  0.000  0.000  0.000  0.000  0.000  0.000  0.000  0.000  0.000  0.000
    4  0.000  0.000  0.000  0.000  0.000  0.000  0.000  0.000  0.000  0.000  0.000  0.000  0.000  0.000  0.000  0.000  0.000
    5  0.000  0.000  0.000  0.000  0.000  0.000  0.000  0.000  0.000  0.000  0.000  0.000  0.000  0.000  0.000  0.000  0.000
    6  0.000  0.000  0.000  0.000  0.000  0.000  0.000  0.000  0.000  0.000  0.000  0.000  0.000  0.000  0.000  0.000  0.000
    7  0.000  0.000  0.000  0.001  0.000  0.000  0.000  0.000  0.000  0.000  0.000  0.000  0.000  0.000  0.000  0.000  0.002
    8  0.000  0.000  0.000  0.000  0.000  0.000  0.000  0.000  0.000  0.000  0.000  0.000  0.000  0.000  0.000  0.000  0.000
    9  0.000  0.000  0.000  0.000  0.000  0.000  0.000  0.000  0.000  0.000  0.000  0.000  0.000  0.000  0.000  0.000  0.001
   10  0.000  0.000  0.000  0.000  0.000  0.000  0.000  0.000  0.000  0.000  0.000  0.000  0.000  0.000  0.000  0.000  0.000
   11  0.000  0.000  0.000  0.000  0.000  0.000  0.000  0.000  0.000  0.000  0.000  0.000  0.000  0.000  0.000  0.000  0.000
   12  0.000  0.000  0.001  0.000  0.000  0.000  0.000  0.000  0.000  0.000  0.000  0.000  0.000  0.000  0.000  0.000  0.001
   13  0.000  0.000  0.000  0.000  0.000  0.000  0.000  0.000  0.000  0.000  0.000  0.000  0.000  0.000  0.000  0.000  0.000
   14  0.000  0.000  0.000  0.002  0.000  0.000  0.000  0.000  0.000  0.000  0.000  0.000  0.000  0.000  0.000  0.000  0.002
   15  0.000  0.000  0.000  0.000  0.000  0.000  0.000  0.000  0.000  0.000  0.000  0.000  0.000  0.000  0.000  0.000  0.000
   16  0.000  0.000  0.000  0.000  0.000  0.000  0.000  0.000  0.000  0.000  0.000  0.000  0.000  0.000  0.000  0.000  0.001
   17  0.000  0.000  0.000  0.000  0.000  0.000  0.000  0.000  0.000  0.000  0.000  0.000  0.000  0.000  0.000  0.000  0.001
   18  0.000  0.000  0.000  0.000  0.000  0.000  0.000  0.000  0.000  0.000  0.000  0.000  0.000  0.000  0.000  0.000  0.000
   19  0.000  0.000  0.000  0.000  0.000  0.000  0.000  0.000  0.000  0.000  0.000  0.000  0.000  0.000  0.000  0.000  0.000
   20  0.000  0.000  0.000  0.000  0.000  0.000  0.000  0.000  0.000  0.000  0.000  0.000  0.000  0.000  0.000  0.000  0.000
   21  0.000  0.000  0.000  0.000  0.000  0.000  0.000  0.000  0.000  0.000  0.000  0.000  0.000  0.000  0.000  0.000  0.000
   22  0.000  0.000  0.000  0.000  0.000  0.000  0.000  0.000  0.000  0.000  0.000  0.000  0.000  0.000  0.000  0.000  0.000
   23  0.000  0.000  0.000  0.000  0.000  0.000  0.000  0.000  0.000  0.000  0.000  0.000  0.000  0.000  0.000  0.000  0.000
   24  0.000  0.000  0.000  0.000  0.000  0.000  0.000  0.000  0.000  0.000  0.000  0.000  0.000  0.000  0.000  0.000  0.000
   25  0.000  0.000  0.000  0.001  0.000  0.000  0.000  0.000  0.000  0.000  0.000  0.000  0.000  0.000  0.000  0.000  0.002
   26  0.000  0.000  0.000  0.000  0.000  0.000  0.000  0.000  0.000  0.000  0.000  0.000  0.000  0.000  0.000  0.000  0.000
   27  0.000  0.000  0.000  0.000  0.000  0.000  0.000  0.000  0.000  0.000  0.000  0.000  0.000  0.000  0.000  0.000  0.001
   28  0.000  0.000  0.000  0.000  0.000  0.000  0.000  0.000  0.000  0.000  0.000  0.000  0.000  0.000  0.000  0.000  0.000
   29  0.000  0.000  0.001  0.000  0.000  0.000  0.000  0.000  0.000  0.000  0.000  0.000  0.000  0.000  0.000  0.000  0.001
   30  0.000  0.000  0.000  0.000  0.000  0.000  0.000  0.000  0.000  0.000  0.000  0.000  0.000  0.000  0.000  0.000  0.000
   31  0.000  0.000  0.000  0.000  0.000  0.000  0.000  0.000  0.000  0.000  0.000  0.000  0.000  0.000  0.000  0.000  0.000
   32  0.000  0.000  0.000  0.002  0.000  0.000  0.000  0.000  0.000  0.000  0.000  0.000  0.000  0.000  0.000  0.000  0.002
   33  0.000  0.000  0.000  0.000  0.000  0.000  0.000  0.000  0.000  0.000  0.000  0.000  0.000  0.000  0.000  0.000  0.000
   34  0.000  0.000  0.000  0.000  0.000  0.000  0.000  0.000  0.000  0.000  0.000  0.000  0.000  0.000  0.000  0.000  0.001
   35  0.000  0.000  0.000  0.000  0.000  0.000  0.000  0.000  0.000  0.000  0.000  0.000  0.000  0.000  0.000  0.000  0.000
   36  0.000  0.000  0.002  0.001  0.000  0.000  0.000  0.000  0.000  0.000  0.000  0.000  0.000  0.000  0.000  0.000  0.002
   37  0.000  0.000  0.000  0.000  0.000  0.000  0.000  0.000  0.000  0.000  0.000  0.000  0.000  0.000  0.000  0.000  0.000
   38  0.000  0.000  0.000  0.000  0.000  0.000  0.000  0.000  0.000  0.000  0.000  0.000  0.000  0.000  0.000  0.000  0.000
   39  0.000  0.000  0.000  0.000  0.000  0.000  0.000  0.000  0.000  0.000  0.000  0.000  0.000  0.000  0.000  0.000  0.000
   40  0.000  0.000  0.000  0.000  0.000  0.000  0.000  0.000  0.000  0.000  0.000  0.000  0.000  0.000  0.000  0.000  0.000
   41  0.000  0.000  0.000  0.000  0.000  0.000  0.000  0.000  0.000  0.000  0.000  0.000  0.000  0.000  0.000  0.000  0.000
   42  0.000  0.000  0.000  0.000  0.000  0.000  0.000  0.000  0.000  0.000  0.000  0.000  0.000  0.000  0.000  0.000  0.000
   43  0.000  0.000  0.000  0.000  0.000  0.000  0.000  0.000  0.000  0.000  0.000  0.000  0.000  0.000  0.000  0.000  0.000
   44  0.000  0.000  0.000  0.000  0.000  0.000  0.000  0.000  0.000  0.000  0.000  0.000  0.000  0.000  0.000  0.000  0.000
   45  0.000  0.000  0.000  0.000  0.000  0.000  0.000  0.000  0.000  0.000  0.000  0.000  0.000  0.000  0.000  0.000  0.000
   46  0.000  0.000  0.000  0.000  0.000  0.000  0.000  0.000  0.000  0.000  0.000  0.000  0.000  0.000  0.000  0.000  0.000
   47  0.000  0.000  0.000  0.000  0.000  0.000  0.000  0.000  0.000  0.000  0.000  0.000  0.000  0.000  0.000  0.000  0.000
   48  0.000  0.000  0.000  0.000  0.000  0.000  0.000  0.000  0.000  0.000  0.000  0.000  0.000  0.000  0.000  0.000  0.000
   49  0.000  0.000  0.000  0.000  0.000  0.000  0.000  0.000  0.000  0.000  0.000  0.000  0.000  0.000  0.000  0.000  0.000
   50  0.000  0.000  0.000  0.000  0.000  0.000  0.000  0.000  0.000  0.000  0.000  0.000  0.000  0.000  0.000  0.000  0.000
   51  0.000  0.000  0.000  0.000  0.000  0.000  0.000  0.000  0.000  0.000  0.000  0.000  0.000  0.000  0.000  0.000  0.000
   52  0.000  0.000  0.000  0.000  0.000  0.000  0.000  0.000  0.000  0.000  0.000  0.000  0.000  0.000  0.000  0.000  0.000
   53  0.000  0.000  0.000  0.000  0.000  0.000  0.000  0.000  0.000  0.165  0.001  0.013  0.223  0.161  0.004  0.160  0.728
   54  0.000  0.000  0.000  0.000  0.000  0.000  0.000  0.000  0.000  0.040  0.001  0.000  0.108  0.027  0.000  0.045  0.222
   55  0.001  0.000  0.000  0.000  0.000  0.000  0.000  0.000  0.000  0.000  0.000  0.000  0.000  0.000  0.000  0.000  0.001
   56  0.000  0.000  0.000  0.000  0.000  0.000  0.000  0.000  0.000  0.000  0.000  0.000  0.000  0.000  0.000  0.000  0.001
   57  0.001  0.000  0.000  0.000  0.000  0.000  0.000  0.000  0.000  0.000  0.000  0.000  0.000  0.000  0.000  0.000  0.001
   58  0.001  0.000  0.000  0.000  0.000  0.000  0.000  0.000  0.000  0.000  0.000  0.000  0.000  0.000  0.000  0.000  0.001
   59  0.000  0.000  0.000  0.000  0.000  0.000  0.000  0.000  0.000  0.000  0.000  0.000  0.000  0.000  0.000  0.000  0.000
   60  0.000  0.000  0.000  0.000  0.000  0.000  0.000  0.000  0.000  0.000  0.000  0.000  0.000  0.000  0.000  0.000  0.000
tot    0.004  0.001  0.007  0.009  0.000  0.000  0.001  0.000  0.000  0.205  0.002  0.013  0.331  0.188  0.004  0.205  0.972
```

The filled states of r²SCAN, per eV and atom, summed from VASP's projections with a Gaussian of standard deviation 0.15 eV, and the two spectra in barns per eV and atom, are below. Rows with next to no filled states are left out.

| Binding energy (eV) | Cl s | Cl p | Ca p | Ca d | Sr p | Sr d | Cs s | Cs p | Eu p | Eu d | Eu f | Hg s | Hg p | Hg d | Pb s | Pb p | Pb d | At 1.5 keV | At 6 keV |
| --- | --- | --- | --- | --- | --- | --- | --- | --- | --- | --- | --- | --- | --- | --- | --- | --- | --- | --- | --- |
| -0.4 | 0.000 | 0.000 | 0.000 | 0.000 | 0.000 | 0.000 | 0.000 | 0.000 | 0.000 | 0.000 | 0.001 | 0.000 | 0.000 | 0.000 | 0.000 | 0.000 | 0.000 | 44.6 | 0.228 |
| -0.2 | 0.000 | 0.001 | 0.000 | 0.000 | 0.000 | 0.000 | 0.000 | 0.000 | 0.000 | 0.000 | 0.028 | 0.001 | 0.000 | 0.000 | 0.000 | 0.000 | 0.000 | 168 | 0.846 |
| 0.0 | 0.001 | 0.004 | 0.000 | 0.000 | 0.000 | 0.000 | 0.000 | 0.000 | 0.000 | 0.000 | 0.157 | 0.004 | 0.000 | 0.000 | 0.000 | 0.000 | 0.000 | 389 | 1.93 |
| 0.2 | 0.001 | 0.005 | 0.000 | 0.000 | 0.000 | 0.000 | 0.000 | 0.000 | 0.000 | 0.000 | 0.297 | 0.005 | 0.000 | 0.000 | 0.000 | 0.000 | 0.000 | 588 | 2.89 |
| 0.4 | 0.001 | 0.005 | 0.000 | 0.000 | 0.000 | 0.000 | 0.000 | 0.000 | 0.000 | 0.000 | 0.301 | 0.006 | 0.000 | 0.000 | 0.000 | 0.000 | 0.000 | 611 | 3 |
| 0.6 | 0.001 | 0.003 | 0.000 | 0.000 | 0.000 | 0.000 | 0.000 | 0.000 | 0.000 | 0.000 | 0.188 | 0.004 | 0.000 | 0.000 | 0.000 | 0.000 | 0.000 | 457 | 2.25 |
| 0.8 | 0.000 | 0.002 | 0.000 | 0.000 | 0.000 | 0.000 | 0.000 | 0.000 | 0.000 | 0.000 | 0.087 | 0.001 | 0.000 | 0.000 | 0.000 | 0.000 | 0.000 | 250 | 1.24 |
| 1.0 | 0.000 | 0.000 | 0.000 | 0.000 | 0.000 | 0.000 | 0.000 | 0.000 | 0.000 | 0.000 | 0.013 | 0.000 | 0.000 | 0.000 | 0.000 | 0.000 | 0.000 | 97.7 | 0.539 |
| 1.2 | 0.000 | 0.002 | 0.000 | 0.000 | 0.000 | 0.000 | 0.000 | 0.000 | 0.000 | 0.000 | 0.000 | 0.000 | 0.000 | 0.000 | 0.000 | 0.000 | 0.000 | 33.5 | 0.439 |
| 1.4 | 0.000 | 0.010 | 0.000 | 0.000 | 0.000 | 0.000 | 0.000 | 0.000 | 0.000 | 0.000 | 0.000 | 0.000 | 0.000 | 0.003 | 0.001 | 0.000 | 0.000 | 36.7 | 1.07 |
| 1.6 | 0.000 | 0.043 | 0.000 | 0.000 | 0.000 | 0.000 | 0.000 | 0.000 | 0.000 | 0.000 | 0.000 | 0.000 | 0.000 | 0.014 | 0.004 | 0.000 | 0.000 | 72.9 | 2.27 |
| 1.8 | 0.001 | 0.077 | 0.000 | 0.000 | 0.000 | 0.000 | 0.000 | 0.000 | 0.000 | 0.000 | 0.000 | 0.000 | 0.001 | 0.027 | 0.006 | 0.000 | 0.000 | 108 | 3.33 |
| 2.0 | 0.001 | 0.076 | 0.000 | 0.000 | 0.000 | 0.000 | 0.000 | 0.000 | 0.000 | 0.000 | 0.000 | 0.000 | 0.001 | 0.023 | 0.006 | 0.000 | 0.000 | 124 | 3.72 |
| 2.2 | 0.001 | 0.095 | 0.000 | 0.000 | 0.000 | 0.000 | 0.000 | 0.000 | 0.000 | 0.000 | 0.000 | 0.000 | 0.001 | 0.016 | 0.012 | 0.001 | 0.000 | 143 | 3.84 |
| 2.4 | 0.001 | 0.199 | 0.000 | 0.000 | 0.000 | 0.000 | 0.000 | 0.001 | 0.000 | 0.000 | 0.000 | 0.001 | 0.001 | 0.013 | 0.011 | 0.001 | 0.000 | 202 | 4.45 |
| 2.6 | 0.001 | 0.426 | 0.000 | 0.000 | 0.000 | 0.000 | 0.000 | 0.003 | 0.000 | 0.000 | 0.000 | 0.001 | 0.001 | 0.017 | 0.008 | 0.000 | 0.000 | 311 | 5.84 |
| 2.8 | 0.001 | 0.633 | 0.000 | 0.000 | 0.000 | 0.000 | 0.000 | 0.006 | 0.000 | 0.001 | 0.001 | 0.001 | 0.001 | 0.023 | 0.004 | 0.000 | 0.000 | 464 | 7.96 |
| 3.0 | 0.001 | 0.982 | 0.000 | 0.001 | 0.000 | 0.001 | 0.000 | 0.014 | 0.001 | 0.001 | 0.002 | 0.001 | 0.002 | 0.032 | 0.001 | 0.000 | 0.000 | 641 | 10.6 |
| 3.2 | 0.002 | 1.320 | 0.000 | 0.001 | 0.001 | 0.001 | 0.001 | 0.024 | 0.001 | 0.001 | 0.003 | 0.002 | 0.002 | 0.041 | 0.001 | 0.001 | 0.001 | 767 | 12.7 |
| 3.4 | 0.003 | 1.231 | 0.001 | 0.002 | 0.001 | 0.001 | 0.001 | 0.021 | 0.001 | 0.002 | 0.003 | 0.003 | 0.002 | 0.034 | 0.001 | 0.001 | 0.001 | 764 | 12.6 |
| 3.6 | 0.002 | 0.984 | 0.001 | 0.002 | 0.002 | 0.002 | 0.001 | 0.018 | 0.002 | 0.003 | 0.003 | 0.002 | 0.003 | 0.023 | 0.001 | 0.001 | 0.002 | 667 | 11.1 |
| 3.8 | 0.002 | 0.790 | 0.001 | 0.004 | 0.002 | 0.003 | 0.001 | 0.018 | 0.003 | 0.004 | 0.002 | 0.001 | 0.003 | 0.014 | 0.001 | 0.001 | 0.002 | 566 | 9.53 |
| 4.0 | 0.002 | 0.735 | 0.003 | 0.007 | 0.004 | 0.004 | 0.001 | 0.016 | 0.005 | 0.005 | 0.002 | 0.001 | 0.003 | 0.011 | 0.001 | 0.002 | 0.002 | 498 | 8.5 |
| 4.2 | 0.002 | 0.699 | 0.005 | 0.009 | 0.005 | 0.005 | 0.001 | 0.012 | 0.004 | 0.008 | 0.001 | 0.001 | 0.005 | 0.008 | 0.001 | 0.003 | 0.001 | 433 | 7.41 |
| 4.4 | 0.001 | 0.519 | 0.004 | 0.007 | 0.003 | 0.005 | 0.001 | 0.007 | 0.002 | 0.009 | 0.001 | 0.001 | 0.007 | 0.004 | 0.001 | 0.005 | 0.001 | 342 | 5.93 |
| 4.6 | 0.001 | 0.329 | 0.003 | 0.004 | 0.001 | 0.003 | 0.000 | 0.003 | 0.001 | 0.006 | 0.000 | 0.001 | 0.004 | 0.002 | 0.001 | 0.007 | 0.001 | 248 | 4.58 |
| 4.8 | 0.001 | 0.223 | 0.002 | 0.002 | 0.001 | 0.001 | 0.000 | 0.002 | 0.001 | 0.003 | 0.000 | 0.003 | 0.002 | 0.004 | 0.001 | 0.009 | 0.000 | 186 | 3.93 |
| 5.0 | 0.002 | 0.191 | 0.001 | 0.001 | 0.000 | 0.001 | 0.000 | 0.001 | 0.000 | 0.001 | 0.000 | 0.006 | 0.001 | 0.008 | 0.001 | 0.012 | 0.000 | 152 | 3.77 |
| 5.2 | 0.002 | 0.119 | 0.000 | 0.000 | 0.000 | 0.000 | 0.000 | 0.001 | 0.000 | 0.001 | 0.000 | 0.009 | 0.001 | 0.012 | 0.000 | 0.009 | 0.000 | 120 | 3.43 |
| 5.4 | 0.001 | 0.047 | 0.000 | 0.000 | 0.000 | 0.000 | 0.000 | 0.000 | 0.000 | 0.000 | 0.000 | 0.009 | 0.001 | 0.009 | 0.000 | 0.003 | 0.000 | 87.5 | 2.87 |
| 5.6 | 0.002 | 0.028 | 0.000 | 0.000 | 0.000 | 0.000 | 0.000 | 0.000 | 0.000 | 0.000 | 0.000 | 0.010 | 0.001 | 0.011 | 0.000 | 0.000 | 0.000 | 69 | 2.53 |
| 5.8 | 0.002 | 0.029 | 0.000 | 0.000 | 0.000 | 0.000 | 0.000 | 0.000 | 0.000 | 0.000 | 0.000 | 0.012 | 0.001 | 0.011 | 0.000 | 0.000 | 0.000 | 62.1 | 2.39 |
| 6.0 | 0.001 | 0.022 | 0.000 | 0.000 | 0.000 | 0.000 | 0.000 | 0.000 | 0.000 | 0.000 | 0.000 | 0.010 | 0.001 | 0.009 | 0.000 | 0.000 | 0.000 | 68.7 | 2.66 |
| 6.2 | 0.001 | 0.014 | 0.000 | 0.000 | 0.000 | 0.000 | 0.000 | 0.000 | 0.000 | 0.000 | 0.000 | 0.007 | 0.000 | 0.009 | 0.000 | 0.000 | 0.000 | 169 | 6.44 |
| 6.4 | 0.001 | 0.011 | 0.000 | 0.000 | 0.000 | 0.000 | 0.000 | 0.000 | 0.000 | 0.000 | 0.000 | 0.005 | 0.000 | 0.049 | 0.000 | 0.000 | 0.000 | 587 | 22.1 |
| 6.6 | 0.002 | 0.020 | 0.000 | 0.000 | 0.000 | 0.000 | 0.000 | 0.004 | 0.000 | 0.000 | 0.000 | 0.005 | 0.000 | 0.415 | 0.000 | 0.000 | 0.000 | 1400 | 52.5 |
| 6.8 | 0.003 | 0.036 | 0.000 | 0.000 | 0.000 | 0.000 | 0.000 | 0.011 | 0.000 | 0.000 | 0.000 | 0.005 | 0.000 | 0.959 | 0.000 | 0.000 | 0.000 | 1960 | 73.6 |
| 7.0 | 0.002 | 0.029 | 0.000 | 0.000 | 0.000 | 0.000 | 0.000 | 0.007 | 0.000 | 0.000 | 0.000 | 0.004 | 0.000 | 0.537 | 0.000 | 0.000 | 0.000 | 1650 | 61.9 |
| 7.2 | 0.001 | 0.024 | 0.000 | 0.000 | 0.000 | 0.000 | 0.000 | 0.002 | 0.000 | 0.000 | 0.000 | 0.004 | 0.000 | 0.161 | 0.000 | 0.000 | 0.000 | 1000 | 37.5 |
| 7.4 | 0.001 | 0.039 | 0.000 | 0.000 | 0.000 | 0.000 | 0.000 | 0.002 | 0.000 | 0.000 | 0.000 | 0.005 | 0.000 | 0.196 | 0.000 | 0.000 | 0.000 | 680 | 25.4 |
| 7.6 | 0.001 | 0.040 | 0.000 | 0.000 | 0.000 | 0.000 | 0.000 | 0.004 | 0.000 | 0.000 | 0.000 | 0.003 | 0.000 | 0.209 | 0.000 | 0.000 | 0.000 | 568 | 21.7 |
| 7.8 | 0.001 | 0.014 | 0.000 | 0.000 | 0.000 | 0.000 | 0.000 | 0.041 | 0.000 | 0.000 | 0.000 | 0.001 | 0.000 | 0.073 | 0.001 | 0.000 | 0.000 | 515 | 21.5 |
| 8.0 | 0.001 | 0.005 | 0.000 | 0.000 | 0.000 | 0.000 | 0.000 | 0.345 | 0.000 | 0.000 | 0.000 | 0.000 | 0.000 | 0.009 | 0.006 | 0.000 | 0.000 | 664 | 31 |
| 8.2 | 0.004 | 0.010 | 0.000 | 0.000 | 0.000 | 0.000 | 0.000 | 0.833 | 0.000 | 0.000 | 0.000 | 0.000 | 0.000 | 0.006 | 0.014 | 0.000 | 0.000 | 964 | 46.7 |
| 8.4 | 0.004 | 0.012 | 0.000 | 0.000 | 0.000 | 0.000 | 0.000 | 0.874 | 0.000 | 0.000 | 0.000 | 0.000 | 0.000 | 0.005 | 0.018 | 0.000 | 0.000 | 1180 | 57.6 |
| 8.6 | 0.005 | 0.014 | 0.000 | 0.000 | 0.000 | 0.000 | 0.000 | 0.945 | 0.000 | 0.000 | 0.000 | 0.000 | 0.000 | 0.002 | 0.030 | 0.000 | 0.000 | 1250 | 61.3 |
| 8.8 | 0.005 | 0.016 | 0.000 | 0.000 | 0.000 | 0.000 | 0.000 | 1.081 | 0.000 | 0.000 | 0.000 | 0.000 | 0.000 | 0.000 | 0.033 | 0.000 | 0.000 | 1080 | 53 |
| 9.0 | 0.003 | 0.010 | 0.000 | 0.000 | 0.000 | 0.000 | 0.000 | 0.312 | 0.000 | 0.000 | 0.000 | 0.000 | 0.000 | 0.000 | 0.032 | 0.000 | 0.000 | 631 | 31.2 |
| 9.2 | 0.001 | 0.006 | 0.000 | 0.000 | 0.000 | 0.000 | 0.000 | 0.019 | 0.000 | 0.000 | 0.000 | 0.000 | 0.000 | 0.000 | 0.024 | 0.000 | 0.000 | 228 | 11.5 |
| 9.4 | 0.000 | 0.003 | 0.000 | 0.000 | 0.000 | 0.000 | 0.000 | 0.000 | 0.000 | 0.000 | 0.000 | 0.000 | 0.000 | 0.000 | 0.014 | 0.000 | 0.000 | 53.9 | 2.9 |
| 9.6 | 0.000 | 0.001 | 0.000 | 0.000 | 0.000 | 0.000 | 0.000 | 0.000 | 0.000 | 0.000 | 0.000 | 0.000 | 0.000 | 0.000 | 0.003 | 0.000 | 0.000 | 10.6 | 0.641 |
| 15.0 | 0.001 | 0.000 | 0.000 | 0.000 | 0.000 | 0.000 | 0.000 | 0.000 | 0.000 | 0.000 | 0.000 | 0.000 | 0.000 | 0.000 | 0.000 | 0.000 | 0.000 | 59.9 | 2.19 |
| 15.2 | 0.039 | 0.000 | 0.000 | 0.000 | 0.004 | 0.000 | 0.000 | 0.000 | 0.002 | 0.000 | 0.000 | 0.000 | 0.000 | 0.000 | 0.000 | 0.000 | 0.000 | 271 | 9.88 |
| 15.4 | 0.342 | 0.000 | 0.000 | 0.000 | 0.019 | 0.000 | 0.000 | 0.000 | 0.011 | 0.000 | 0.000 | 0.000 | 0.001 | 0.002 | 0.000 | 0.000 | 0.002 | 758 | 27.6 |
| 15.6 | 1.030 | 0.000 | 0.002 | 0.000 | 0.034 | 0.000 | 0.000 | 0.000 | 0.021 | 0.000 | 0.000 | 0.001 | 0.002 | 0.005 | 0.000 | 0.000 | 0.010 | 1350 | 49.3 |
| 15.8 | 1.269 | 0.000 | 0.003 | 0.001 | 0.035 | 0.000 | 0.000 | 0.001 | 0.015 | 0.001 | 0.000 | 0.002 | 0.001 | 0.004 | 0.000 | 0.001 | 0.015 | 1610 | 58.7 |
| 16.0 | 0.976 | 0.000 | 0.003 | 0.001 | 0.014 | 0.000 | 0.000 | 0.001 | 0.005 | 0.001 | 0.000 | 0.002 | 0.000 | 0.001 | 0.001 | 0.001 | 0.009 | 1350 | 49.2 |
| 16.2 | 0.494 | 0.000 | 0.001 | 0.000 | 0.003 | 0.000 | 0.000 | 0.000 | 0.002 | 0.000 | 0.000 | 0.001 | 0.000 | 0.000 | 0.002 | 0.001 | 0.003 | 823 | 29.9 |
| 16.4 | 0.126 | 0.000 | 0.000 | 0.000 | 0.001 | 0.000 | 0.000 | 0.000 | 0.000 | 0.000 | 0.000 | 0.000 | 0.000 | 0.000 | 0.002 | 0.000 | 0.001 | 357 | 13 |
| 16.6 | 0.013 | 0.000 | 0.000 | 0.000 | 0.000 | 0.000 | 0.000 | 0.000 | 0.000 | 0.000 | 0.000 | 0.000 | 0.000 | 0.000 | 0.000 | 0.000 | 0.000 | 106 | 3.85 |
| 17.2 | 0.000 | 0.000 | 0.000 | 0.000 | 0.001 | 0.000 | 0.000 | 0.000 | 0.000 | 0.000 | 0.000 | 0.000 | 0.000 | 0.000 | 0.000 | 0.000 | 0.000 | 91.4 | 3.29 |
| 17.4 | 0.002 | 0.000 | 0.000 | 0.000 | 0.030 | 0.000 | 0.000 | 0.000 | 0.000 | 0.000 | 0.000 | 0.000 | 0.000 | 0.000 | 0.000 | 0.000 | 0.006 | 447 | 16.5 |
| 17.6 | 0.015 | 0.001 | 0.000 | 0.000 | 0.196 | 0.000 | 0.000 | 0.000 | 0.002 | 0.000 | 0.000 | 0.000 | 0.000 | 0.000 | 0.000 | 0.000 | 0.140 | 1280 | 48 |
| 17.8 | 0.034 | 0.001 | 0.000 | 0.000 | 0.326 | 0.000 | 0.000 | 0.000 | 0.002 | 0.000 | 0.000 | 0.000 | 0.000 | 0.000 | 0.000 | 0.000 | 0.624 | 2130 | 81.2 |
| 18.0 | 0.035 | 0.001 | 0.000 | 0.000 | 0.209 | 0.000 | 0.000 | 0.000 | 0.001 | 0.000 | 0.000 | 0.000 | 0.000 | 0.000 | 0.000 | 0.000 | 0.624 | 2090 | 80.5 |
| 18.2 | 0.012 | 0.000 | 0.000 | 0.000 | 0.038 | 0.000 | 0.000 | 0.000 | 0.015 | 0.000 | 0.000 | 0.000 | 0.000 | 0.000 | 0.000 | 0.000 | 0.169 | 1260 | 49.9 |
| 18.4 | 0.011 | 0.001 | 0.000 | 0.000 | 0.002 | 0.000 | 0.000 | 0.000 | 0.121 | 0.000 | 0.000 | 0.000 | 0.000 | 0.000 | 0.000 | 0.000 | 0.012 | 574 | 25.3 |
| 18.6 | 0.014 | 0.001 | 0.000 | 0.000 | 0.001 | 0.000 | 0.000 | 0.000 | 0.180 | 0.000 | 0.000 | 0.000 | 0.000 | 0.000 | 0.000 | 0.000 | 0.000 | 302 | 15.4 |
| 18.8 | 0.006 | 0.000 | 0.000 | 0.000 | 0.000 | 0.000 | 0.000 | 0.000 | 0.072 | 0.000 | 0.000 | 0.000 | 0.000 | 0.000 | 0.000 | 0.000 | 0.000 | 166 | 9.01 |
| 19.0 | 0.001 | 0.000 | 0.000 | 0.000 | 0.000 | 0.000 | 0.000 | 0.000 | 0.012 | 0.000 | 0.000 | 0.000 | 0.000 | 0.000 | 0.000 | 0.000 | 0.000 | 65.3 | 3.58 |
| 19.2 | 0.000 | 0.000 | 0.000 | 0.000 | 0.000 | 0.000 | 0.000 | 0.000 | 0.001 | 0.000 | 0.000 | 0.000 | 0.000 | 0.000 | 0.000 | 0.000 | 0.000 | 16.1 | 0.887 |
| 20.4 | 0.000 | 0.000 | 0.000 | 0.000 | 0.000 | 0.000 | 0.000 | 0.000 | 0.001 | 0.000 | 0.000 | 0.000 | 0.000 | 0.000 | 0.000 | 0.000 | 0.000 | 33.5 | 1.88 |
| 20.6 | 0.000 | 0.000 | 0.000 | 0.000 | 0.000 | 0.000 | 0.000 | 0.000 | 0.028 | 0.000 | 0.000 | 0.000 | 0.000 | 0.000 | 0.000 | 0.000 | 0.000 | 118 | 6.58 |
| 20.8 | 0.003 | 0.000 | 0.000 | 0.000 | 0.000 | 0.000 | 0.000 | 0.000 | 0.169 | 0.000 | 0.000 | 0.000 | 0.000 | 0.000 | 0.000 | 0.000 | 0.000 | 227 | 12.7 |
| 21.0 | 0.003 | 0.001 | 0.000 | 0.000 | 0.000 | 0.000 | 0.000 | 0.000 | 0.194 | 0.000 | 0.000 | 0.000 | 0.000 | 0.000 | 0.000 | 0.000 | 0.000 | 247 | 13.9 |
| 21.2 | 0.001 | 0.000 | 0.000 | 0.000 | 0.000 | 0.000 | 0.002 | 0.000 | 0.049 | 0.000 | 0.000 | 0.000 | 0.000 | 0.000 | 0.000 | 0.000 | 0.000 | 182 | 10.8 |
| 21.4 | 0.000 | 0.000 | 0.000 | 0.000 | 0.000 | 0.000 | 0.050 | 0.000 | 0.003 | 0.000 | 0.000 | 0.000 | 0.000 | 0.000 | 0.000 | 0.000 | 0.000 | 190 | 12.6 |
| 21.6 | 0.000 | 0.000 | 0.000 | 0.000 | 0.000 | 0.000 | 0.247 | 0.000 | 0.000 | 0.000 | 0.000 | 0.000 | 0.000 | 0.000 | 0.000 | 0.000 | 0.000 | 314 | 21.7 |
| 21.8 | 0.000 | 0.000 | 0.000 | 0.000 | 0.000 | 0.000 | 0.385 | 0.000 | 0.000 | 0.000 | 0.000 | 0.000 | 0.000 | 0.000 | 0.000 | 0.000 | 0.000 | 439 | 30.3 |
| 22.0 | 0.000 | 0.000 | 0.000 | 0.000 | 0.000 | 0.000 | 0.311 | 0.000 | 0.000 | 0.000 | 0.000 | 0.000 | 0.000 | 0.000 | 0.000 | 0.000 | 0.000 | 512 | 34.4 |
| 22.2 | 0.000 | 0.000 | 0.015 | 0.000 | 0.000 | 0.000 | 0.463 | 0.000 | 0.000 | 0.000 | 0.000 | 0.000 | 0.000 | 0.000 | 0.000 | 0.000 | 0.000 | 573 | 34.4 |
| 22.4 | 0.001 | 0.000 | 0.196 | 0.000 | 0.000 | 0.000 | 0.279 | 0.000 | 0.000 | 0.000 | 0.000 | 0.000 | 0.000 | 0.000 | 0.000 | 0.000 | 0.000 | 581 | 26.7 |
| 22.6 | 0.002 | 0.001 | 0.483 | 0.000 | 0.000 | 0.000 | 0.031 | 0.000 | 0.000 | 0.000 | 0.000 | 0.000 | 0.000 | 0.000 | 0.000 | 0.000 | 0.000 | 482 | 14.6 |
| 22.8 | 0.001 | 0.000 | 0.230 | 0.000 | 0.000 | 0.000 | 0.001 | 0.000 | 0.000 | 0.000 | 0.000 | 0.000 | 0.000 | 0.000 | 0.000 | 0.000 | 0.000 | 291 | 5.76 |
| 23.0 | 0.000 | 0.000 | 0.021 | 0.000 | 0.000 | 0.000 | 0.000 | 0.000 | 0.000 | 0.000 | 0.000 | 0.000 | 0.000 | 0.000 | 0.000 | 0.000 | 0.000 | 111 | 1.69 |

The peaks at 1.5 keV are below. A peak's place in LAK is the energy that has the same share of the electrons above it.

| Phase | Binding energy (eV) | In LAK (eV) | Height (b/eV per atom) | Made of |
| --- | --- | --- | --- | --- |
| F1-441 | 0.3 ± 0.1 | 0.4 | 626 | Eu f 99% |
| F1-441 | 3.3 ± 0.2 | 3.5 | 782 | Cl p 79%, Hg d 14% |
| F1-441 | 6.8 ± 0.2 | 7.0 | 1960 | Hg d 98% |
| F1-441 | 8.6 ± 0.1 | 8.7 | 1250 | Cs p 96% |
| F1-441 | 15.8 ± 0.4 | 16.2 | 1610 | Cl s 92% |
| F1-441 | 17.9 ± 0.3 | 18.2 | 2260 | Pb d 81%, Sr p 17% |
| F1-441 | 20.9 ± <0.1 | 20.9 | 253 | Eu p 98% |
| F1-441 | 22.3 ± 0.1 | 22.4 | 589 | Cs s 72%, Ca p 27% |

### Cs3EuCl6, a competing phase

In r²SCAN, on a 4×2×2 mesh, the highest filled level is at 0.0365 eV. The settings and the last cycles are below, and then, as a sample of VASP's projections, those of the highest filled band of spin up at the first k-point. The atoms are 24 Cl, 12 Cs, 4 Eu, in that order.

```
ENCUT = 500
ISMEAR = 0
SIGMA = 0.03
ISPIN = 2
METAGGA = R2SCAN
LORBIT = 1
RWIGS = 1.1 1.45 1.45

       N       E                     dE             d eps       ncg     rms          rms(c)
DAV:   4    -0.717042444586E+03    0.72493E-06   -0.10245E-05  6760   0.302E-02    0.538E-02
DAV:   5    -0.717042419838E+03    0.24748E-04   -0.84096E-06  6480   0.212E-02
   1 F= -.71704242E+03 E0= -.71704242E+03  d E =-.311345E-18  mag=    24.0000

band   184 # energy    0.03645042 # occ.  1.00000000
ion      s     py     pz     px    dxy    dyz    dz2    dxz  x2-y2  fy3x2   fxyz   fyz2    fz3   fxz2   fzx2    fx3    tot
    1  0.000  0.000  0.002  0.006  0.000  0.000  0.000  0.000  0.000  0.000  0.000  0.000  0.000  0.000  0.000  0.000  0.008
    2  0.000  0.000  0.002  0.006  0.000  0.000  0.000  0.000  0.000  0.000  0.000  0.000  0.000  0.000  0.000  0.000  0.008
    3  0.000  0.000  0.002  0.006  0.000  0.000  0.000  0.000  0.000  0.000  0.000  0.000  0.000  0.000  0.000  0.000  0.008
    4  0.000  0.000  0.002  0.006  0.000  0.000  0.000  0.000  0.000  0.000  0.000  0.000  0.000  0.000  0.000  0.000  0.008
    5  0.000  0.000  0.002  0.016  0.000  0.000  0.000  0.000  0.000  0.000  0.000  0.000  0.000  0.000  0.000  0.000  0.018
    6  0.000  0.000  0.002  0.016  0.000  0.000  0.000  0.000  0.000  0.000  0.000  0.000  0.000  0.000  0.000  0.000  0.018
    7  0.000  0.000  0.002  0.016  0.000  0.000  0.000  0.000  0.000  0.000  0.000  0.000  0.000  0.000  0.000  0.000  0.018
    8  0.000  0.000  0.002  0.016  0.000  0.000  0.000  0.000  0.000  0.000  0.000  0.000  0.000  0.000  0.000  0.000  0.018
    9  0.000  0.002  0.000  0.011  0.000  0.000  0.000  0.000  0.000  0.000  0.000  0.000  0.000  0.000  0.000  0.000  0.013
   10  0.000  0.002  0.000  0.011  0.000  0.000  0.000  0.000  0.000  0.000  0.000  0.000  0.000  0.000  0.000  0.000  0.013
   11  0.000  0.002  0.000  0.011  0.000  0.000  0.000  0.000  0.000  0.000  0.000  0.000  0.000  0.000  0.000  0.000  0.014
   12  0.000  0.002  0.000  0.011  0.000  0.000  0.000  0.000  0.000  0.000  0.000  0.000  0.000  0.000  0.000  0.000  0.014
   13  0.000  0.000  0.000  0.015  0.000  0.000  0.000  0.000  0.000  0.000  0.000  0.000  0.000  0.000  0.000  0.000  0.016
   14  0.000  0.000  0.000  0.015  0.000  0.000  0.000  0.000  0.000  0.000  0.000  0.000  0.000  0.000  0.000  0.000  0.016
   15  0.000  0.000  0.000  0.015  0.000  0.000  0.000  0.000  0.000  0.000  0.000  0.000  0.000  0.000  0.000  0.000  0.016
   16  0.000  0.000  0.000  0.015  0.000  0.000  0.000  0.000  0.000  0.000  0.000  0.000  0.000  0.000  0.000  0.000  0.016
   17  0.000  0.001  0.012  0.013  0.000  0.000  0.000  0.000  0.000  0.000  0.000  0.000  0.000  0.000  0.000  0.000  0.026
   18  0.000  0.001  0.012  0.013  0.000  0.000  0.000  0.000  0.000  0.000  0.000  0.000  0.000  0.000  0.000  0.000  0.026
   19  0.000  0.001  0.012  0.013  0.000  0.000  0.000  0.000  0.000  0.000  0.000  0.000  0.000  0.000  0.000  0.000  0.025
   20  0.000  0.001  0.012  0.013  0.000  0.000  0.000  0.000  0.000  0.000  0.000  0.000  0.000  0.000  0.000  0.000  0.025
   21  0.000  0.000  0.002  0.006  0.000  0.000  0.000  0.000  0.000  0.000  0.000  0.000  0.000  0.000  0.000  0.000  0.008
   22  0.000  0.000  0.002  0.006  0.000  0.000  0.000  0.000  0.000  0.000  0.000  0.000  0.000  0.000  0.000  0.000  0.008
   23  0.000  0.000  0.002  0.006  0.000  0.000  0.000  0.000  0.000  0.000  0.000  0.000  0.000  0.000  0.000  0.000  0.008
   24  0.000  0.000  0.002  0.006  0.000  0.000  0.000  0.000  0.000  0.000  0.000  0.000  0.000  0.000  0.000  0.000  0.008
   25  0.000  0.000  0.000  0.000  0.000  0.000  0.000  0.000  0.000  0.000  0.000  0.000  0.000  0.000  0.000  0.000  0.000
   26  0.000  0.000  0.000  0.000  0.000  0.000  0.000  0.000  0.000  0.000  0.000  0.000  0.000  0.000  0.000  0.000  0.000
   27  0.000  0.000  0.000  0.000  0.000  0.000  0.000  0.000  0.000  0.000  0.000  0.000  0.000  0.000  0.000  0.000  0.000
   28  0.000  0.000  0.000  0.000  0.000  0.000  0.000  0.000  0.000  0.000  0.000  0.000  0.000  0.000  0.000  0.000  0.000
   29  0.000  0.000  0.000  0.001  0.000  0.000  0.000  0.000  0.000  0.000  0.000  0.000  0.000  0.000  0.000  0.000  0.002
   30  0.000  0.000  0.000  0.001  0.000  0.000  0.000  0.000  0.000  0.000  0.000  0.000  0.000  0.000  0.000  0.000  0.002
   31  0.000  0.000  0.000  0.001  0.000  0.000  0.000  0.000  0.000  0.000  0.000  0.000  0.000  0.000  0.000  0.000  0.002
   32  0.000  0.000  0.000  0.001  0.000  0.000  0.000  0.000  0.000  0.000  0.000  0.000  0.000  0.000  0.000  0.000  0.002
   33  0.000  0.000  0.000  0.001  0.000  0.000  0.000  0.000  0.000  0.000  0.000  0.000  0.000  0.000  0.000  0.000  0.001
   34  0.000  0.000  0.000  0.001  0.000  0.000  0.000  0.000  0.000  0.000  0.000  0.000  0.000  0.000  0.000  0.000  0.001
   35  0.000  0.000  0.000  0.001  0.000  0.000  0.000  0.000  0.000  0.000  0.000  0.000  0.000  0.000  0.000  0.000  0.001
   36  0.000  0.000  0.000  0.001  0.000  0.000  0.000  0.000  0.000  0.000  0.000  0.000  0.000  0.000  0.000  0.000  0.001
   37  0.000  0.000  0.001  0.001  0.000  0.000  0.000  0.000  0.000  0.000  0.000  0.000  0.023  0.013  0.054  0.074  0.166
   38  0.000  0.000  0.001  0.001  0.000  0.000  0.000  0.000  0.000  0.000  0.000  0.000  0.023  0.013  0.054  0.074  0.166
   39 -0.000  0.000  0.000  0.001  0.000  0.000  0.000  0.000  0.000  0.001  0.014  0.000  0.002  0.031  0.000  0.007  0.058
   40 -0.000  0.000  0.000  0.001  0.000  0.000  0.000  0.000  0.000  0.001  0.015  0.000  0.002  0.031  0.000  0.007  0.058
tot    0.000  0.012  0.075  0.284  0.000  0.000  0.000  0.000  0.000  0.003  0.029  0.000  0.052  0.088  0.107  0.163  0.814
```

In LAK, on a 4×2×2 mesh, the highest filled level is at -0.0787 eV. The settings and the last cycles are below, and then, as a sample of VASP's projections, those of the highest filled band of spin up at the first k-point. The atoms are 24 Cl, 12 Cs, 4 Eu, in that order.

```
ENCUT = 500
ISMEAR = 0
SIGMA = 0.03
ISPIN = 2
METAGGA = LAK
LORBIT = 1
RWIGS = 1.1 1.45 1.45

       N       E                     dE             d eps       ncg     rms          rms(c)
DAV:   4     0.487793318289E+03    0.12315E-05   -0.74243E-06  6120   0.117E-02    0.640E-02
DAV:   5     0.487793323813E+03    0.55234E-05   -0.36009E-06  5535   0.939E-03
   1 F= 0.48779332E+03 E0= 0.48779332E+03  d E =-.258378E-12  mag=    24.0000

band   184 # energy   -0.07869620 # occ.  1.00000000
ion      s     py     pz     px    dxy    dyz    dz2    dxz  x2-y2  fy3x2   fxyz   fyz2    fz3   fxz2   fzx2    fx3    tot
    1  0.000  0.000  0.003  0.007  0.000  0.000  0.000  0.000  0.000  0.000  0.000  0.000  0.000  0.000  0.000  0.000  0.010
    2  0.000  0.000  0.003  0.007  0.000  0.000  0.000  0.000  0.000  0.000  0.000  0.000  0.000  0.000  0.000  0.000  0.010
    3  0.000  0.000  0.003  0.007  0.000  0.000  0.000  0.000  0.000  0.000  0.000  0.000  0.000  0.000  0.000  0.000  0.010
    4  0.000  0.000  0.003  0.007  0.000  0.000  0.000  0.000  0.000  0.000  0.000  0.000  0.000  0.000  0.000  0.000  0.010
    5  0.000  0.000  0.001  0.018  0.000  0.000  0.000  0.000  0.000  0.000  0.000  0.000  0.000  0.000  0.000  0.000  0.020
    6  0.000  0.000  0.001  0.018  0.000  0.000  0.000  0.000  0.000  0.000  0.000  0.000  0.000  0.000  0.000  0.000  0.020
    7  0.000  0.000  0.001  0.018  0.000  0.000  0.000  0.000  0.000  0.000  0.000  0.000  0.000  0.000  0.000  0.000  0.020
    8  0.000  0.000  0.001  0.018  0.000  0.000  0.000  0.000  0.000  0.000  0.000  0.000  0.000  0.000  0.000  0.000  0.020
    9  0.000  0.002  0.000  0.013  0.000  0.000  0.000  0.000  0.000  0.000  0.000  0.000  0.000  0.000  0.000  0.000  0.015
   10  0.000  0.002  0.000  0.013  0.000  0.000  0.000  0.000  0.000  0.000  0.000  0.000  0.000  0.000  0.000  0.000  0.015
   11  0.000  0.002  0.000  0.013  0.000  0.000  0.000  0.000  0.000  0.000  0.000  0.000  0.000  0.000  0.000  0.000  0.015
   12  0.000  0.002  0.000  0.013  0.000  0.000  0.000  0.000  0.000  0.000  0.000  0.000  0.000  0.000  0.000  0.000  0.015
   13  0.000  0.000  0.000  0.019  0.000  0.000  0.000  0.000  0.000  0.000  0.000  0.000  0.000  0.000  0.000  0.000  0.019
   14  0.000  0.000  0.000  0.019  0.000  0.000  0.000  0.000  0.000  0.000  0.000  0.000  0.000  0.000  0.000  0.000  0.019
   15  0.000  0.000  0.000  0.019  0.000  0.000  0.000  0.000  0.000  0.000  0.000  0.000  0.000  0.000  0.000  0.000  0.019
   16  0.000  0.000  0.000  0.019  0.000  0.000  0.000  0.000  0.000  0.000  0.000  0.000  0.000  0.000  0.000  0.000  0.019
   17  0.000  0.001  0.008  0.016  0.000  0.000  0.000  0.000  0.000  0.000  0.000  0.000  0.000  0.000  0.000  0.000  0.024
   18  0.000  0.001  0.008  0.016  0.000  0.000  0.000  0.000  0.000  0.000  0.000  0.000  0.000  0.000  0.000  0.000  0.024
   19  0.000  0.001  0.008  0.016  0.000  0.000  0.000  0.000  0.000  0.000  0.000  0.000  0.000  0.000  0.000  0.000  0.024
   20  0.000  0.001  0.008  0.016  0.000  0.000  0.000  0.000  0.000  0.000  0.000  0.000  0.000  0.000  0.000  0.000  0.024
   21  0.000  0.000  0.002  0.007  0.000  0.000  0.000  0.000  0.000  0.000  0.000  0.000  0.000  0.000  0.000  0.000  0.009
   22  0.000  0.000  0.002  0.007  0.000  0.000  0.000  0.000  0.000  0.000  0.000  0.000  0.000  0.000  0.000  0.000  0.009
   23  0.000  0.000  0.002  0.007  0.000  0.000  0.000  0.000  0.000  0.000  0.000  0.000  0.000  0.000  0.000  0.000  0.009
   24  0.000  0.000  0.002  0.007  0.000  0.000  0.000  0.000  0.000  0.000  0.000  0.000  0.000  0.000  0.000  0.000  0.009
   25  0.000  0.000  0.000  0.000  0.000  0.000  0.000  0.000  0.000  0.000  0.000  0.000  0.000  0.000  0.000  0.000  0.000
   26  0.000  0.000  0.000  0.000  0.000  0.000  0.000  0.000  0.000  0.000  0.000  0.000  0.000  0.000  0.000  0.000  0.000
   27  0.000  0.000  0.000  0.000  0.000  0.000  0.000  0.000  0.000  0.000  0.000  0.000  0.000  0.000  0.000  0.000  0.000
   28  0.000  0.000  0.000  0.000  0.000  0.000  0.000  0.000  0.000  0.000  0.000  0.000  0.000  0.000  0.000  0.000  0.000
   29  0.000  0.000  0.000  0.002  0.000  0.000  0.000  0.000  0.000  0.000  0.000  0.000  0.000  0.000  0.000  0.000  0.002
   30  0.000  0.000  0.000  0.002  0.000  0.000  0.000  0.000  0.000  0.000  0.000  0.000  0.000  0.000  0.000  0.000  0.002
   31  0.000  0.000  0.000  0.002  0.000  0.000  0.000  0.000  0.000  0.000  0.000  0.000  0.000  0.000  0.000  0.000  0.002
   32  0.000  0.000  0.000  0.002  0.000  0.000  0.000  0.000  0.000  0.000  0.000  0.000  0.000  0.000  0.000  0.000  0.002
   33  0.000  0.000  0.000  0.001  0.000  0.000  0.000  0.000  0.000  0.000  0.000  0.000  0.000  0.000  0.000  0.000  0.001
   34  0.000  0.000  0.000  0.001  0.000  0.000  0.000  0.000  0.000  0.000  0.000  0.000  0.000  0.000  0.000  0.000  0.001
   35  0.000  0.000  0.000  0.001  0.000  0.000  0.000  0.000  0.000  0.000  0.000  0.000  0.000  0.000  0.000  0.000  0.001
   36  0.000  0.000  0.000  0.001  0.000  0.000  0.000  0.000  0.000  0.000  0.000  0.000  0.000  0.000  0.000  0.000  0.001
   37  0.000  0.000  0.000  0.001  0.000  0.000  0.000  0.000  0.000  0.000  0.000  0.000  0.019  0.008  0.045  0.069  0.142
   38  0.000  0.000  0.000  0.001  0.000  0.000  0.000  0.000  0.000  0.000  0.000  0.000  0.019  0.008  0.045  0.069  0.142
   39 -0.000  0.000  0.000  0.001  0.000  0.000  0.000  0.000  0.000  0.001  0.015  0.000  0.003  0.028  0.000  0.006  0.054
   40 -0.000  0.000  0.000  0.001  0.000  0.000  0.000  0.000  0.000  0.001  0.015  0.000  0.003  0.028  0.000  0.006  0.054
tot    0.000  0.013  0.059  0.335  0.000  0.000  0.000  0.000  0.000  0.001  0.029  0.000  0.044  0.073  0.089  0.150  0.795
```

The filled states of r²SCAN, per eV and atom, summed from VASP's projections with a Gaussian of standard deviation 0.15 eV, and the two spectra in barns per eV and atom, are below. Rows with next to no filled states are left out.

| Binding energy (eV) | Cl s | Cl p | Cs s | Cs p | Eu s | Eu p | Eu d | Eu f | At 1.5 keV | At 6 keV |
| --- | --- | --- | --- | --- | --- | --- | --- | --- | --- | --- |
| -0.4 | 0.000 | 0.001 | 0.000 | 0.000 | 0.000 | 0.000 | 0.000 | 0.002 | 62.4 | 0.38 |
| -0.2 | 0.000 | 0.026 | 0.000 | 0.000 | 0.000 | 0.000 | 0.000 | 0.035 | 229 | 1.43 |
| 0.0 | 0.000 | 0.155 | 0.000 | 0.002 | 0.000 | 0.002 | 0.000 | 0.181 | 542 | 3.55 |
| 0.2 | 0.000 | 0.445 | 0.000 | 0.007 | 0.000 | 0.002 | 0.001 | 0.268 | 946 | 6.65 |
| 0.4 | 0.000 | 0.969 | 0.000 | 0.018 | 0.000 | 0.003 | 0.001 | 0.355 | 1370 | 10.3 |
| 0.6 | 0.000 | 1.362 | 0.000 | 0.029 | 0.000 | 0.005 | 0.002 | 0.493 | 1620 | 13 |
| 0.8 | 0.000 | 1.281 | 0.001 | 0.034 | 0.000 | 0.007 | 0.003 | 0.344 | 1570 | 13.8 |
| 1.0 | 0.001 | 1.091 | 0.001 | 0.036 | 0.000 | 0.012 | 0.006 | 0.245 | 1450 | 14.2 |
| 1.2 | 0.001 | 1.165 | 0.001 | 0.046 | 0.001 | 0.019 | 0.019 | 0.274 | 1500 | 15.3 |
| 1.4 | 0.002 | 1.221 | 0.002 | 0.048 | 0.001 | 0.016 | 0.040 | 0.436 | 1570 | 15.7 |
| 1.6 | 0.002 | 1.042 | 0.003 | 0.033 | 0.002 | 0.008 | 0.063 | 0.357 | 1340 | 13.6 |
| 1.8 | 0.002 | 0.701 | 0.002 | 0.018 | 0.005 | 0.003 | 0.057 | 0.102 | 855 | 9.59 |
| 2.0 | 0.003 | 0.395 | 0.001 | 0.009 | 0.014 | 0.001 | 0.020 | 0.009 | 425 | 5.81 |
| 2.2 | 0.002 | 0.190 | 0.001 | 0.004 | 0.011 | 0.000 | 0.003 | 0.001 | 179 | 3.02 |
| 2.4 | 0.000 | 0.031 | 0.000 | 0.001 | 0.002 | 0.000 | 0.000 | 0.000 | 61.7 | 1.2 |
| 2.6 | 0.000 | 0.001 | 0.000 | 0.000 | 0.000 | 0.000 | 0.000 | 0.000 | 15 | 0.308 |
| 5.4 | 0.000 | 0.000 | 0.000 | 0.002 | 0.000 | 0.000 | 0.000 | 0.000 | 119 | 5.76 |
| 5.6 | 0.000 | 0.001 | 0.000 | 0.084 | 0.000 | 0.000 | 0.000 | 0.000 | 556 | 27 |
| 5.8 | 0.003 | 0.008 | 0.000 | 0.894 | 0.000 | 0.000 | 0.000 | 0.000 | 1520 | 73.9 |
| 6.0 | 0.010 | 0.028 | 0.000 | 2.585 | 0.000 | 0.000 | 0.000 | 0.000 | 2460 | 120 |
| 6.2 | 0.010 | 0.032 | 0.000 | 2.371 | 0.000 | 0.000 | 0.000 | 0.000 | 2370 | 115 |
| 6.4 | 0.003 | 0.011 | 0.000 | 0.667 | 0.000 | 0.000 | 0.000 | 0.000 | 1350 | 65.2 |
| 6.6 | 0.000 | 0.001 | 0.000 | 0.050 | 0.000 | 0.000 | 0.000 | 0.000 | 451 | 21.8 |
| 6.8 | 0.000 | 0.000 | 0.000 | 0.001 | 0.000 | 0.000 | 0.000 | 0.000 | 88 | 4.26 |
| 12.6 | 0.017 | 0.000 | 0.000 | 0.000 | 0.000 | 0.001 | 0.000 | 0.000 | 202 | 7.59 |
| 12.8 | 0.234 | 0.000 | 0.000 | 0.000 | 0.000 | 0.013 | 0.000 | 0.000 | 659 | 24.7 |
| 13.0 | 0.962 | 0.000 | 0.001 | 0.001 | 0.000 | 0.045 | 0.001 | 0.001 | 1330 | 49.6 |
| 13.2 | 1.495 | 0.000 | 0.001 | 0.002 | 0.001 | 0.043 | 0.005 | 0.001 | 1730 | 63.8 |
| 13.4 | 1.162 | 0.000 | 0.001 | 0.002 | 0.002 | 0.011 | 0.005 | 0.000 | 1480 | 54.2 |
| 13.6 | 0.457 | 0.000 | 0.001 | 0.001 | 0.002 | 0.001 | 0.001 | 0.000 | 842 | 30.7 |
| 13.8 | 0.062 | 0.000 | 0.000 | 0.000 | 0.000 | 0.000 | 0.000 | 0.000 | 313 | 11.4 |
| 14.0 | 0.002 | 0.000 | 0.000 | 0.000 | 0.000 | 0.000 | 0.000 | 0.000 | 72.7 | 2.64 |
| 17.0 | 0.000 | 0.000 | 0.000 | 0.000 | 0.000 | 0.004 | 0.000 | 0.000 | 94.6 | 5.26 |
| 17.2 | 0.003 | 0.000 | 0.000 | 0.000 | 0.000 | 0.087 | 0.000 | 0.000 | 317 | 17.6 |
| 17.4 | 0.016 | 0.002 | 0.000 | 0.000 | 0.000 | 0.419 | 0.000 | 0.000 | 613 | 34.1 |
| 17.6 | 0.021 | 0.003 | 0.000 | 0.000 | 0.000 | 0.536 | 0.000 | 0.000 | 689 | 38.3 |
| 17.8 | 0.008 | 0.001 | 0.000 | 0.000 | 0.000 | 0.210 | 0.000 | 0.000 | 454 | 25.2 |
| 18.0 | 0.001 | 0.000 | 0.000 | 0.000 | 0.000 | 0.021 | 0.000 | 0.000 | 175 | 9.72 |
| 19.0 | 0.000 | 0.000 | 0.003 | 0.000 | 0.000 | 0.000 | 0.000 | 0.000 | 126 | 8.59 |
| 19.2 | 0.000 | 0.000 | 0.110 | 0.000 | 0.000 | 0.002 | 0.000 | 0.000 | 518 | 34.8 |
| 19.4 | 0.001 | 0.000 | 0.808 | 0.000 | 0.000 | 0.064 | 0.000 | 0.000 | 1240 | 81.6 |
| 19.6 | 0.006 | 0.001 | 1.256 | 0.000 | 0.000 | 0.438 | 0.000 | 0.000 | 1740 | 112 |
| 19.8 | 0.009 | 0.002 | 0.439 | 0.000 | 0.000 | 0.636 | 0.000 | 0.000 | 1470 | 92.3 |
| 20.0 | 0.003 | 0.001 | 0.034 | 0.000 | 0.000 | 0.191 | 0.000 | 0.000 | 746 | 45.4 |
| 20.2 | 0.000 | 0.000 | 0.001 | 0.000 | 0.000 | 0.011 | 0.000 | 0.000 | 224 | 13.3 |

The peaks at 1.5 keV are below. A peak's place in LAK is the energy that has the same share of the electrons above it.

| Phase | Binding energy (eV) | In LAK (eV) | Height (b/eV per atom) | Made of |
| --- | --- | --- | --- | --- |
| Cs3EuCl6 | 0.7 ± <0.1 | 0.7 | 1630 | Eu f 57%, Cl p 39% |
| Cs3EuCl6 | 6.1 ± 0.2 | 5.9 | 2580 | Cs p 99% |
| Cs3EuCl6 | 13.2 ± 0.1 | 13.3 | 1730 | Cl s 95% |
| Cs3EuCl6 | 17.5 ± 0.3 | 17.2 | 695 | Eu p 97% |
| Cs3EuCl6 | 19.6 ± 0.2 | 19.4 | 1740 | Cs s 63%, Eu p 37% |

### CsCaCl3, a competing phase

In r²SCAN, on a 5×5×5 mesh, the highest filled level is at 0.2129 eV. The settings and the last cycles are below, and then, as a sample of VASP's projections, those of the highest filled band at the first k-point. The atoms are 6 Cl, 2 Ca, 2 Cs, in that order.

```
ENCUT = 500
ISMEAR = 0
SIGMA = 0.03
METAGGA = R2SCAN
LORBIT = 1
RWIGS = 1.1 1.45 1.45

       N       E                     dE             d eps       ncg     rms          rms(c)
DAV:   6    -0.139703602169E+03   -0.15878E-04   -0.22606E-05  1648   0.499E-02    0.219E-02
DAV:   7    -0.139703605309E+03   -0.31404E-05   -0.65843E-06  1334   0.277E-02
   1 F= -.13970361E+03 E0= -.13970361E+03  d E =-.123777E-12

band    40 # energy    0.21293755 # occ.  2.00000000
ion      s     py     pz     px    dxy    dyz    dz2    dxz  x2-y2  fy3x2   fxyz   fyz2    fz3   fxz2   fzx2    fx3    tot
    1  0.000  0.000  0.000  0.000  0.000  0.000  0.000  0.000  0.000  0.000  0.000  0.000  0.000  0.000  0.000  0.000  0.000
    2  0.000  0.000  0.000  0.000  0.000  0.000  0.000  0.000  0.000  0.000  0.000  0.000  0.000  0.000  0.000  0.000  0.000
    3  0.000  0.000  0.162  0.000  0.000  0.000  0.000  0.000  0.000  0.000  0.000  0.000  0.000  0.000  0.000  0.000  0.162
    4  0.000  0.000  0.162  0.000  0.000  0.000  0.000  0.000  0.000  0.000  0.000  0.000  0.000  0.000  0.000  0.000  0.162
    5  0.000  0.081  0.000  0.082  0.000  0.000  0.000  0.000  0.000  0.000  0.000  0.000  0.000  0.000  0.000  0.000  0.163
    6  0.000  0.081  0.000  0.082  0.000  0.000  0.000  0.000  0.000  0.000  0.000  0.000  0.000  0.000  0.000  0.000  0.163
    7  0.000  0.000  0.000  0.000  0.000  0.000  0.000  0.000  0.000  0.000  0.000  0.000  0.000  0.000  0.000  0.000  0.000
    8  0.000  0.000  0.000  0.000  0.000  0.000  0.000  0.000  0.000  0.000  0.000  0.000  0.000  0.000  0.000  0.000  0.000
    9  0.000  0.000  0.000  0.000  0.000  0.000  0.000  0.000  0.000  0.000  0.000  0.000  0.000  0.000  0.000  0.000  0.000
   10  0.000  0.000  0.000  0.000  0.000  0.000  0.000  0.000  0.000  0.000  0.000  0.000  0.000  0.000  0.000  0.000  0.000
tot    0.000  0.163  0.325  0.163  0.000  0.000  0.000  0.000  0.000  0.000  0.000  0.000  0.000  0.000  0.000  0.000  0.651
```

In LAK, on a 5×5×5 mesh, the highest filled level is at 0.1669 eV. The settings and the last cycles are below, and then, as a sample of VASP's projections, those of the highest filled band at the first k-point. The atoms are 6 Cl, 2 Ca, 2 Cs, in that order.

```
ENCUT = 500
ISMEAR = 0
SIGMA = 0.03
METAGGA = LAK
LORBIT = 1
RWIGS = 1.1 1.45 1.45

       N       E                     dE             d eps       ncg     rms          rms(c)
DAV:   5     0.416541070029E+02    0.11597E-03   -0.56818E-04  2526   0.141E-01    0.109E-01
DAV:   6     0.416541143630E+02    0.73601E-05   -0.61467E-05  2296   0.540E-02
   1 F= 0.41654114E+02 E0= 0.41654114E+02  d E =-.152027E-13

band    40 # energy    0.16687713 # occ.  2.00000000
ion      s     py     pz     px    dxy    dyz    dz2    dxz  x2-y2  fy3x2   fxyz   fyz2    fz3   fxz2   fzx2    fx3    tot
    1  0.000  0.000  0.000  0.000  0.000  0.000  0.000  0.000  0.000  0.000  0.000  0.000  0.000  0.000  0.000  0.000  0.000
    2  0.000  0.000  0.000  0.000  0.000  0.000  0.000  0.000  0.000  0.000  0.000  0.000  0.000  0.000  0.000  0.000  0.000
    3  0.000  0.000  0.162  0.000  0.000  0.000  0.000  0.000  0.000  0.000  0.000  0.000  0.000  0.000  0.000  0.000  0.162
    4  0.000  0.000  0.162  0.000  0.000  0.000  0.000  0.000  0.000  0.000  0.000  0.000  0.000  0.000  0.000  0.000  0.162
    5  0.000  0.081  0.000  0.081  0.000  0.000  0.000  0.000  0.000  0.000  0.000  0.000  0.000  0.000  0.000  0.000  0.163
    6  0.000  0.081  0.000  0.081  0.000  0.000  0.000  0.000  0.000  0.000  0.000  0.000  0.000  0.000  0.000  0.000  0.163
    7  0.000  0.000  0.000  0.000  0.000  0.000  0.000  0.000  0.000  0.000  0.000  0.000  0.000  0.000  0.000  0.000  0.000
    8  0.000  0.000  0.000  0.000  0.000  0.000  0.000  0.000  0.000  0.000  0.000  0.000  0.000  0.000  0.000  0.000  0.000
    9  0.000  0.000  0.000  0.000  0.000  0.000  0.000  0.000  0.000  0.000  0.000  0.000  0.000  0.000  0.000  0.000  0.000
   10  0.000  0.000  0.000  0.000  0.000  0.000  0.000  0.000  0.000  0.000  0.000  0.000  0.000  0.000  0.000  0.000  0.000
tot    0.000  0.163  0.324  0.163  0.000  0.000  0.000  0.000  0.000  0.000  0.000  0.000  0.000  0.000  0.000  0.000  0.651
```

The filled states of r²SCAN, per eV and atom, summed from VASP's projections with a Gaussian of standard deviation 0.15 eV, and the two spectra in barns per eV and atom, are below. Rows with next to no filled states are left out.

| Binding energy (eV) | Cl s | Cl p | Ca s | Ca p | Ca d | Ca f | Cs s | Cs p | At 1.5 keV | At 6 keV |
| --- | --- | --- | --- | --- | --- | --- | --- | --- | --- | --- |
| -0.4 | 0.000 | 0.002 | 0.000 | 0.000 | 0.000 | 0.000 | 0.000 | 0.000 | 25.1 | 0.271 |
| -0.2 | 0.000 | 0.062 | 0.000 | 0.000 | 0.000 | 0.000 | 0.000 | 0.000 | 106 | 1.16 |
| 0.0 | 0.000 | 0.419 | 0.000 | 0.000 | 0.001 | 0.001 | 0.000 | 0.002 | 286 | 3.16 |
| 0.2 | 0.001 | 1.085 | 0.000 | 0.003 | 0.005 | 0.004 | 0.000 | 0.008 | 514 | 5.75 |
| 0.4 | 0.001 | 1.446 | 0.000 | 0.005 | 0.009 | 0.006 | 0.000 | 0.014 | 646 | 7.36 |
| 0.6 | 0.001 | 1.158 | 0.001 | 0.004 | 0.010 | 0.005 | 0.000 | 0.014 | 628 | 7.36 |
| 0.8 | 0.001 | 0.924 | 0.001 | 0.003 | 0.014 | 0.003 | 0.001 | 0.017 | 557 | 6.84 |
| 1.0 | 0.001 | 0.798 | 0.001 | 0.005 | 0.021 | 0.002 | 0.001 | 0.023 | 553 | 7.05 |
| 1.2 | 0.001 | 1.107 | 0.001 | 0.023 | 0.055 | 0.003 | 0.002 | 0.028 | 627 | 7.99 |
| 1.4 | 0.001 | 1.490 | 0.001 | 0.046 | 0.084 | 0.003 | 0.002 | 0.026 | 629 | 7.89 |
| 1.6 | 0.000 | 0.713 | 0.003 | 0.024 | 0.033 | 0.001 | 0.001 | 0.012 | 463 | 5.8 |
| 1.8 | 0.001 | 0.293 | 0.010 | 0.009 | 0.011 | 0.000 | 0.000 | 0.003 | 276 | 3.55 |
| 2.0 | 0.001 | 0.301 | 0.019 | 0.007 | 0.010 | 0.000 | 0.000 | 0.001 | 184 | 2.49 |
| 2.2 | 0.001 | 0.245 | 0.021 | 0.004 | 0.007 | 0.000 | 0.000 | 0.000 | 136 | 1.92 |
| 2.4 | 0.001 | 0.123 | 0.013 | 0.002 | 0.002 | 0.000 | 0.000 | 0.000 | 84.5 | 1.23 |
| 2.6 | 0.000 | 0.036 | 0.004 | 0.000 | 0.000 | 0.000 | 0.000 | 0.000 | 38.5 | 0.574 |
| 2.8 | 0.000 | 0.005 | 0.001 | 0.000 | 0.000 | 0.000 | 0.000 | 0.000 | 12.2 | 0.186 |
| 5.2 | 0.000 | 0.000 | 0.000 | 0.000 | 0.000 | 0.000 | 0.000 | 0.001 | 98.2 | 4.77 |
| 5.4 | 0.000 | 0.000 | 0.000 | 0.000 | 0.000 | 0.000 | 0.000 | 0.053 | 478 | 23.2 |
| 5.6 | 0.002 | 0.005 | 0.000 | 0.000 | 0.000 | 0.000 | 0.000 | 0.809 | 1270 | 61.8 |
| 5.8 | 0.006 | 0.018 | 0.000 | 0.000 | 0.000 | 0.000 | 0.000 | 2.285 | 1850 | 89.9 |
| 6.0 | 0.003 | 0.011 | 0.000 | 0.000 | 0.000 | 0.000 | 0.000 | 1.210 | 1470 | 71.5 |
| 6.2 | 0.000 | 0.001 | 0.000 | 0.000 | 0.000 | 0.000 | 0.000 | 0.122 | 642 | 31.2 |
| 6.4 | 0.000 | 0.000 | 0.000 | 0.000 | 0.000 | 0.000 | 0.000 | 0.002 | 153 | 7.45 |
| 12.6 | 0.030 | 0.000 | 0.000 | 0.001 | 0.000 | 0.000 | 0.000 | 0.000 | 378 | 13.6 |
| 12.8 | 0.545 | 0.000 | 0.000 | 0.011 | 0.002 | 0.001 | 0.000 | 0.000 | 1090 | 39.2 |
| 13.0 | 1.824 | 0.000 | 0.001 | 0.032 | 0.007 | 0.002 | 0.000 | 0.001 | 1790 | 64.1 |
| 13.2 | 1.469 | 0.000 | 0.004 | 0.020 | 0.005 | 0.001 | 0.001 | 0.001 | 1700 | 61.2 |
| 13.4 | 0.498 | 0.000 | 0.003 | 0.004 | 0.001 | 0.000 | 0.000 | 0.000 | 985 | 35.4 |
| 13.6 | 0.067 | 0.000 | 0.001 | 0.000 | 0.000 | 0.000 | 0.000 | 0.000 | 355 | 12.8 |
| 13.8 | 0.002 | 0.000 | 0.000 | 0.000 | 0.000 | 0.000 | 0.000 | 0.000 | 80.2 | 2.89 |
| 18.8 | 0.000 | 0.000 | 0.000 | 0.000 | 0.000 | 0.000 | 0.002 | 0.000 | 92.1 | 6.06 |
| 19.0 | 0.000 | 0.000 | 0.000 | 0.000 | 0.000 | 0.000 | 0.081 | 0.000 | 389 | 23.4 |
| 19.2 | 0.000 | 0.000 | 0.000 | 0.023 | 0.000 | 0.000 | 0.638 | 0.000 | 1030 | 50.8 |
| 19.4 | 0.003 | 0.001 | 0.000 | 0.582 | 0.000 | 0.000 | 0.848 | 0.000 | 1870 | 65.4 |
| 19.6 | 0.013 | 0.004 | 0.000 | 2.662 | 0.000 | 0.000 | 0.192 | 0.000 | 2380 | 54.9 |
| 19.8 | 0.012 | 0.003 | 0.000 | 2.104 | 0.000 | 0.000 | 0.009 | 0.000 | 1930 | 32.3 |
| 20.0 | 0.002 | 0.000 | 0.000 | 0.287 | 0.000 | 0.000 | 0.000 | 0.000 | 914 | 13 |
| 20.2 | 0.000 | 0.000 | 0.000 | 0.007 | 0.000 | 0.000 | 0.000 | 0.000 | 243 | 3.2 |

The peaks at 1.5 keV are below. A peak's place in LAK is the energy that has the same share of the electrons above it.

| Phase | Binding energy (eV) | In LAK (eV) | Height (b/eV per atom) | Made of |
| --- | --- | --- | --- | --- |
| CsCaCl3 | 0.5 ± <0.1 | 0.5 | 652 | Cl p 96% |
| CsCaCl3 | 5.8 ± 0.1 | 5.7 | 1850 | Cs p 99% |
| CsCaCl3 | 13.1 ± 0.2 | 13.3 | 1860 | Cl s 99% |
| CsCaCl3 | 19.6 ± 0.2 | 19.8 | 2380 | Ca p 81%, Cs s 19% |

### CsHgCl3, a competing phase

In r²SCAN, on a 3×3×3 mesh, the highest filled level is at 0.8351 eV. The settings and the last cycles are below, and then, as a sample of VASP's projections, those of the highest filled band at the first k-point. The atoms are 27 Cl, 9 Cs, 9 Hg, in that order.

```
ENCUT = 500
ISMEAR = 0
SIGMA = 0.03
METAGGA = R2SCAN
LORBIT = 1
RWIGS = 1.1 1.45 1.32

       N       E                     dE             d eps       ncg     rms          rms(c)
DAV:   5    -0.911158493249E+03   -0.49456E-03   -0.18124E-03  5504   0.110E-01    0.128E-01
DAV:   6    -0.911158483133E+03    0.10116E-04   -0.23934E-04  4352   0.112E-01
   1 F= -.91115848E+03 E0= -.91115848E+03  d E =-.387906E-59

band   225 # energy    0.60044844 # occ.  2.00000000
ion      s     py     pz     px    dxy    dyz    dz2    dxz  x2-y2  fy3x2   fxyz   fyz2    fz3   fxz2   fzx2    fx3    tot
    1  0.000  0.010  0.006  0.004  0.000  0.000  0.000  0.000  0.000  0.000  0.000  0.000  0.000  0.000  0.000  0.000  0.020
    2  0.000  0.011  0.006  0.003  0.000  0.000  0.000  0.000  0.000  0.000  0.000  0.000  0.000  0.000  0.000  0.000  0.020
    3  0.000  0.000  0.006  0.014  0.000  0.000  0.000  0.000  0.000  0.000  0.000  0.000  0.000  0.000  0.000  0.000  0.020
    4  0.000  0.000  0.003  0.001  0.000  0.000  0.000  0.000  0.000  0.000  0.000  0.000  0.000  0.000  0.000  0.000  0.005
    5  0.000  0.001  0.003  0.000  0.000  0.000  0.000  0.000  0.000  0.000  0.000  0.000  0.000  0.000  0.000  0.000  0.005
    6  0.000  0.001  0.003  0.000  0.000  0.000  0.000  0.000  0.000  0.000  0.000  0.000  0.000  0.000  0.000  0.000  0.005
    7  0.000  0.000  0.010  0.029  0.000  0.000  0.000  0.000  0.000  0.000  0.000  0.000  0.000  0.000  0.000  0.000  0.039
    8  0.000  0.021  0.010  0.007  0.000  0.000  0.000  0.000  0.000  0.000  0.000  0.000  0.000  0.000  0.000  0.000  0.039
    9  0.000  0.021  0.010  0.007  0.000  0.000  0.000  0.000  0.000  0.000  0.000  0.000  0.000  0.000  0.000  0.000  0.039
   10  0.000  0.015  0.026  0.008  0.000  0.000  0.000  0.000  0.000  0.000  0.000  0.000  0.000  0.000  0.000  0.000  0.048
   11  0.000  0.000  0.026  0.022  0.000  0.000  0.000  0.000  0.000  0.000  0.000  0.000  0.000  0.000  0.000  0.000  0.048
   12  0.000  0.018  0.026  0.004  0.000  0.000  0.000  0.000  0.000  0.000  0.000  0.000  0.000  0.000  0.000  0.000  0.048
   13  0.000  0.012  0.002  0.003  0.000  0.000  0.000  0.000  0.000  0.000  0.000  0.000  0.000  0.000  0.000  0.000  0.018
   14  0.000  0.010  0.002  0.005  0.000  0.000  0.000  0.000  0.000  0.000  0.000  0.000  0.000  0.000  0.000  0.000  0.018
   15  0.000  0.000  0.002  0.015  0.000  0.000  0.000  0.000  0.000  0.000  0.000  0.000  0.000  0.000  0.000  0.000  0.018
   16  0.000  0.004  0.005  0.003  0.000  0.000  0.000  0.000  0.000  0.000  0.000  0.000  0.000  0.000  0.000  0.000  0.013
   17  0.000  0.007  0.005  0.001  0.000  0.000  0.000  0.000  0.000  0.000  0.000  0.000  0.000  0.000  0.000  0.000  0.013
   18  0.000  0.000  0.005  0.007  0.000  0.000  0.000  0.000  0.000  0.000  0.000  0.000  0.000  0.000  0.000  0.000  0.013
   19  0.000  0.002  0.012  0.004  0.000  0.000  0.000  0.000  0.000  0.000  0.000  0.000  0.000  0.000  0.000  0.000  0.019
   20  0.000  0.007  0.012  0.000  0.000  0.000  0.000  0.000  0.000  0.000  0.000  0.000  0.000  0.000  0.000  0.000  0.019
   21  0.000  0.001  0.012  0.006  0.000  0.000  0.000  0.000  0.000  0.000  0.000  0.000  0.000  0.000  0.000  0.000  0.019
   22  0.000  0.000  0.003  0.001  0.000  0.000  0.000  0.000  0.000  0.000  0.000  0.000  0.000  0.000  0.000  0.000  0.004
   23  0.000  0.000  0.003  0.000  0.000  0.000  0.000  0.000  0.000  0.000  0.000  0.000  0.000  0.000  0.000  0.000  0.004
   24  0.000  0.000  0.003  0.000  0.000  0.000  0.000  0.000  0.000  0.000  0.000  0.000  0.000  0.000  0.000  0.000  0.004
   25  0.000  0.010  0.000  0.001  0.000  0.000  0.000  0.000  0.000  0.000  0.000  0.000  0.000  0.000  0.000  0.000  0.012
   26  0.000  0.001  0.000  0.011  0.000  0.000  0.000  0.000  0.000  0.000  0.000  0.000  0.000  0.000  0.000  0.000  0.012
   27  0.000  0.006  0.000  0.005  0.000  0.000  0.000  0.000  0.000  0.000  0.000  0.000  0.000  0.000  0.000  0.000  0.012
   28  0.000  0.000  0.000  0.000  0.000  0.000  0.000  0.000  0.000  0.000  0.000  0.000  0.000  0.000  0.000  0.000  0.000
   29  0.000  0.000  0.000  0.000  0.000  0.000  0.000  0.000  0.000  0.000  0.000  0.000  0.000  0.000  0.000  0.000  0.000
   30  0.000  0.000  0.000  0.000  0.000  0.000  0.000  0.000  0.000  0.000  0.000  0.000  0.000  0.000  0.000  0.000  0.000
   31  0.000  0.000  0.000  0.000  0.000  0.000  0.000  0.000  0.000  0.000  0.000  0.000  0.000  0.000  0.000  0.000  0.000
   32  0.000  0.000  0.000  0.000  0.000  0.000  0.000  0.000  0.000  0.000  0.000  0.000  0.000  0.000  0.000  0.000  0.000
   33  0.000  0.000  0.000  0.000  0.000  0.000  0.000  0.000  0.000  0.000  0.000  0.000  0.000  0.000  0.000  0.000  0.000
   34  0.000  0.000  0.000  0.000  0.000  0.000  0.000  0.000  0.000  0.000  0.000  0.000  0.000  0.000  0.000  0.000  0.000
   35  0.000  0.000  0.000  0.000  0.000  0.000  0.000  0.000  0.000  0.000  0.000  0.000  0.000  0.000  0.000  0.000  0.000
   36  0.000  0.000  0.000  0.000  0.000  0.000  0.000  0.000  0.000  0.000  0.000  0.000  0.000  0.000  0.000  0.000  0.000
   37  0.003  0.000  0.000  0.001  0.006  0.015  0.000  0.015  0.004  0.000  0.000  0.000  0.000  0.000  0.000  0.000  0.044
   38  0.003  0.001  0.000  0.000  0.000  0.002  0.000  0.028  0.009  0.000  0.000  0.000  0.000  0.000  0.000  0.000  0.044
   39  0.003  0.001  0.000  0.000  0.008  0.028  0.000  0.002  0.001  0.000  0.000  0.000  0.000  0.000  0.000  0.000  0.044
   40  0.001  0.000  0.000  0.001  0.003  0.004  0.000  0.003  0.001  0.000  0.000  0.000  0.000  0.000  0.000  0.000  0.014
   41  0.001  0.001  0.000  0.000  0.000  0.000  0.000  0.007  0.005  0.000  0.000  0.000  0.000  0.000  0.000  0.000  0.014
   42  0.001  0.001  0.000  0.000  0.004  0.006  0.000  0.001  0.001  0.000  0.000  0.000  0.000  0.000  0.000  0.000  0.014
   43  0.000  0.000  0.000  0.000  0.001  0.002  0.001  0.005  0.003  0.000  0.000  0.000  0.000  0.000  0.000  0.000  0.013
   44  0.000  0.001  0.000  0.000  0.004  0.007  0.001  0.000  0.000  0.000  0.000  0.000  0.000  0.000  0.000  0.000  0.013
   45  0.000  0.000  0.000  0.001  0.001  0.001  0.001  0.006  0.002  0.000  0.000  0.000  0.000  0.000  0.000  0.000  0.013
tot    0.014  0.167  0.206  0.167  0.027  0.067  0.002  0.067  0.027  0.000  0.000  0.000  0.000  0.000  0.000  0.000  0.744
```

In LAK, on a 3×3×3 mesh, the highest filled level is at 0.8245 eV. The settings and the last cycles are below, and then, as a sample of VASP's projections, those of the highest filled band at the first k-point. The atoms are 27 Cl, 9 Cs, 9 Hg, in that order.

```
ENCUT = 500
ISMEAR = 0
SIGMA = 0.03
METAGGA = LAK
LORBIT = 1
RWIGS = 1.1 1.45 1.32

       N       E                     dE             d eps       ncg     rms          rms(c)
DAV:   7     0.790828747192E+03   -0.52685E-04   -0.53591E-04  5326   0.714E-02    0.950E-02
DAV:   8     0.790828751861E+03    0.46686E-05   -0.28580E-05  2936   0.393E-02
   1 F= 0.79082875E+03 E0= 0.79082875E+03  d E =-.147302E-63

band   225 # energy    0.59220195 # occ.  2.00000000
ion      s     py     pz     px    dxy    dyz    dz2    dxz  x2-y2  fy3x2   fxyz   fyz2    fz3   fxz2   fzx2    fx3    tot
    1  0.000  0.010  0.006  0.004  0.000  0.000  0.000  0.000  0.000  0.000  0.000  0.000  0.000  0.000  0.000  0.000  0.021
    2  0.000  0.011  0.006  0.003  0.000  0.000  0.000  0.000  0.000  0.000  0.000  0.000  0.000  0.000  0.000  0.000  0.021
    3  0.000  0.000  0.006  0.014  0.000  0.000  0.000  0.000  0.000  0.000  0.000  0.000  0.000  0.000  0.000  0.000  0.021
    4  0.000  0.000  0.003  0.001  0.000  0.000  0.000  0.000  0.000  0.000  0.000  0.000  0.000  0.000  0.000  0.000  0.005
    5  0.000  0.001  0.003  0.000  0.000  0.000  0.000  0.000  0.000  0.000  0.000  0.000  0.000  0.000  0.000  0.000  0.005
    6  0.000  0.001  0.003  0.000  0.000  0.000  0.000  0.000  0.000  0.000  0.000  0.000  0.000  0.000  0.000  0.000  0.005
    7  0.000  0.000  0.010  0.028  0.000  0.000  0.000  0.000  0.000  0.000  0.000  0.000  0.000  0.000  0.000  0.000  0.039
    8  0.000  0.021  0.010  0.007  0.000  0.000  0.000  0.000  0.000  0.000  0.000  0.000  0.000  0.000  0.000  0.000  0.039
    9  0.000  0.021  0.010  0.007  0.000  0.000  0.000  0.000  0.000  0.000  0.000  0.000  0.000  0.000  0.000  0.000  0.039
   10  0.000  0.015  0.026  0.008  0.000  0.000  0.000  0.000  0.000  0.000  0.000  0.000  0.000  0.000  0.000  0.000  0.049
   11  0.000  0.000  0.026  0.022  0.000  0.000  0.000  0.000  0.000  0.000  0.000  0.000  0.000  0.000  0.000  0.000  0.049
   12  0.000  0.019  0.026  0.004  0.000  0.000  0.000  0.000  0.000  0.000  0.000  0.000  0.000  0.000  0.000  0.000  0.049
   13  0.000  0.012  0.002  0.002  0.000  0.000  0.000  0.000  0.000  0.000  0.000  0.000  0.000  0.000  0.000  0.000  0.017
   14  0.000  0.010  0.002  0.005  0.000  0.000  0.000  0.000  0.000  0.000  0.000  0.000  0.000  0.000  0.000  0.000  0.017
   15  0.000  0.000  0.002  0.015  0.000  0.000  0.000  0.000  0.000  0.000  0.000  0.000  0.000  0.000  0.000  0.000  0.017
   16  0.000  0.004  0.005  0.003  0.000  0.000  0.000  0.000  0.000  0.000  0.000  0.000  0.000  0.000  0.000  0.000  0.013
   17  0.000  0.007  0.005  0.001  0.000  0.000  0.000  0.000  0.000  0.000  0.000  0.000  0.000  0.000  0.000  0.000  0.013
   18  0.000  0.000  0.005  0.007  0.000  0.000  0.000  0.000  0.000  0.000  0.000  0.000  0.000  0.000  0.000  0.000  0.013
   19  0.000  0.002  0.012  0.004  0.000  0.000  0.000  0.000  0.000  0.000  0.000  0.000  0.000  0.000  0.000  0.000  0.019
   20  0.000  0.007  0.012  0.000  0.000  0.000  0.000  0.000  0.000  0.000  0.000  0.000  0.000  0.000  0.000  0.000  0.019
   21  0.000  0.001  0.012  0.006  0.000  0.000  0.000  0.000  0.000  0.000  0.000  0.000  0.000  0.000  0.000  0.000  0.019
   22  0.000  0.000  0.003  0.001  0.000  0.000  0.000  0.000  0.000  0.000  0.000  0.000  0.000  0.000  0.000  0.000  0.003
   23  0.000  0.000  0.003  0.000  0.000  0.000  0.000  0.000  0.000  0.000  0.000  0.000  0.000  0.000  0.000  0.000  0.003
   24  0.000  0.000  0.003  0.000  0.000  0.000  0.000  0.000  0.000  0.000  0.000  0.000  0.000  0.000  0.000  0.000  0.003
   25  0.000  0.010  0.000  0.001  0.000  0.000  0.000  0.000  0.000  0.000  0.000  0.000  0.000  0.000  0.000  0.000  0.012
   26  0.000  0.000  0.000  0.011  0.000  0.000  0.000  0.000  0.000  0.000  0.000  0.000  0.000  0.000  0.000  0.000  0.012
   27  0.000  0.006  0.000  0.005  0.000  0.000  0.000  0.000  0.000  0.000  0.000  0.000  0.000  0.000  0.000  0.000  0.012
   28  0.000  0.000  0.000  0.000  0.000  0.000  0.000  0.000  0.000  0.000  0.000  0.000  0.000  0.000  0.000  0.000  0.000
   29  0.000  0.000  0.000  0.000  0.000  0.000  0.000  0.000  0.000  0.000  0.000  0.000  0.000  0.000  0.000  0.000  0.000
   30  0.000  0.000  0.000  0.000  0.000  0.000  0.000  0.000  0.000  0.000  0.000  0.000  0.000  0.000  0.000  0.000  0.000
   31  0.000  0.000  0.000  0.000  0.000  0.000  0.000  0.000  0.000  0.000  0.000  0.000  0.000  0.000  0.000  0.000  0.000
   32  0.000  0.000  0.000  0.000  0.000  0.000  0.000  0.000  0.000  0.000  0.000  0.000  0.000  0.000  0.000  0.000  0.000
   33  0.000  0.000  0.000  0.000  0.000  0.000  0.000  0.000  0.000  0.000  0.000  0.000  0.000  0.000  0.000  0.000  0.000
   34  0.000  0.000  0.000  0.000  0.000  0.000  0.000  0.000  0.000  0.000  0.000  0.000  0.000  0.000  0.000  0.000  0.000
   35  0.000  0.000  0.000  0.000  0.000  0.000  0.000  0.000  0.000  0.000  0.000  0.000  0.000  0.000  0.000  0.000  0.000
   36  0.000  0.000  0.000  0.000  0.000  0.000  0.000  0.000  0.000  0.000  0.000  0.000  0.000  0.000  0.000  0.000  0.000
   37  0.003  0.000  0.000  0.001  0.006  0.016  0.000  0.015  0.004  0.000  0.000  0.000  0.000  0.000  0.000  0.000  0.045
   38  0.003  0.001  0.000  0.000  0.000  0.002  0.000  0.029  0.009  0.000  0.000  0.000  0.000  0.000  0.000  0.000  0.045
   39  0.003  0.001  0.000  0.000  0.008  0.028  0.000  0.002  0.001  0.000  0.000  0.000  0.000  0.000  0.000  0.000  0.045
   40  0.001  0.000  0.000  0.001  0.003  0.004  0.000  0.003  0.001  0.000  0.000  0.000  0.000  0.000  0.000  0.000  0.014
   41  0.001  0.001  0.000  0.000  0.000  0.000  0.000  0.007  0.005  0.000  0.000  0.000  0.000  0.000  0.000  0.000  0.014
   42  0.001  0.001  0.000  0.000  0.004  0.006  0.000  0.001  0.001  0.000  0.000  0.000  0.000  0.000  0.000  0.000  0.014
   43  0.000  0.000  0.000  0.000  0.001  0.002  0.001  0.005  0.003  0.000  0.000  0.000  0.000  0.000  0.000  0.000  0.013
   44  0.000  0.001  0.000  0.000  0.004  0.007  0.001  0.000  0.000  0.000  0.000  0.000  0.000  0.000  0.000  0.000  0.013
   45  0.000  0.000  0.000  0.001  0.001  0.001  0.001  0.006  0.002  0.000  0.000  0.000  0.000  0.000  0.000  0.000  0.013
tot    0.014  0.165  0.205  0.165  0.028  0.068  0.002  0.068  0.028  0.000  0.000  0.000  0.000  0.000  0.000  0.000  0.745
```

The filled states of r²SCAN, per eV and atom, summed from VASP's projections with a Gaussian of standard deviation 0.15 eV, and the two spectra in barns per eV and atom, are below. Rows with next to no filled states are left out.

| Binding energy (eV) | Cl s | Cl p | Cs s | Cs p | Hg s | Hg p | Hg d | At 1.5 keV | At 6 keV |
| --- | --- | --- | --- | --- | --- | --- | --- | --- | --- |
| -0.4 | 0.000 | 0.001 | 0.000 | 0.000 | 0.000 | 0.000 | 0.000 | 23.3 | 0.73 |
| -0.2 | 0.000 | 0.021 | 0.000 | 0.000 | 0.001 | 0.000 | 0.008 | 82.4 | 2.58 |
| 0.0 | 0.001 | 0.105 | 0.000 | 0.000 | 0.005 | 0.002 | 0.042 | 180 | 5.59 |
| 0.2 | 0.001 | 0.172 | 0.000 | 0.000 | 0.007 | 0.004 | 0.065 | 273 | 8.25 |
| 0.4 | 0.001 | 0.202 | 0.000 | 0.000 | 0.005 | 0.005 | 0.063 | 346 | 9.82 |
| 0.6 | 0.001 | 0.346 | 0.000 | 0.001 | 0.004 | 0.006 | 0.073 | 437 | 10.9 |
| 0.8 | 0.001 | 0.608 | 0.000 | 0.004 | 0.003 | 0.005 | 0.058 | 577 | 12.1 |
| 1.0 | 0.001 | 1.122 | 0.000 | 0.011 | 0.003 | 0.003 | 0.052 | 761 | 14.4 |
| 1.2 | 0.001 | 1.435 | 0.000 | 0.018 | 0.003 | 0.004 | 0.080 | 890 | 16.8 |
| 1.4 | 0.001 | 1.132 | 0.000 | 0.020 | 0.003 | 0.004 | 0.085 | 881 | 17.7 |
| 1.6 | 0.004 | 0.878 | 0.001 | 0.022 | 0.008 | 0.006 | 0.074 | 810 | 17.5 |
| 1.8 | 0.007 | 0.926 | 0.002 | 0.022 | 0.014 | 0.011 | 0.085 | 727 | 16.7 |
| 2.0 | 0.007 | 0.675 | 0.002 | 0.013 | 0.012 | 0.011 | 0.067 | 572 | 13.8 |
| 2.2 | 0.004 | 0.267 | 0.001 | 0.005 | 0.008 | 0.008 | 0.034 | 386 | 10 |
| 2.4 | 0.004 | 0.181 | 0.000 | 0.003 | 0.011 | 0.012 | 0.034 | 280 | 7.97 |
| 2.6 | 0.004 | 0.218 | 0.000 | 0.003 | 0.009 | 0.017 | 0.037 | 249 | 7.31 |
| 2.8 | 0.003 | 0.224 | 0.000 | 0.003 | 0.006 | 0.019 | 0.026 | 223 | 6.39 |
| 3.0 | 0.001 | 0.211 | 0.000 | 0.003 | 0.005 | 0.019 | 0.013 | 180 | 5.11 |
| 3.2 | 0.001 | 0.109 | 0.000 | 0.002 | 0.007 | 0.009 | 0.010 | 145 | 4.47 |
| 3.4 | 0.003 | 0.066 | 0.000 | 0.001 | 0.016 | 0.005 | 0.020 | 149 | 5.31 |
| 3.6 | 0.005 | 0.074 | 0.000 | 0.001 | 0.028 | 0.004 | 0.036 | 189 | 7.23 |
| 3.8 | 0.006 | 0.082 | 0.000 | 0.000 | 0.037 | 0.004 | 0.051 | 225 | 8.83 |
| 4.0 | 0.005 | 0.079 | 0.000 | 0.000 | 0.037 | 0.004 | 0.050 | 230 | 9.1 |
| 4.2 | 0.004 | 0.066 | 0.000 | 0.000 | 0.034 | 0.003 | 0.045 | 202 | 8.04 |
| 4.4 | 0.003 | 0.045 | 0.000 | 0.000 | 0.023 | 0.002 | 0.026 | 169 | 6.77 |
| 4.6 | 0.002 | 0.044 | 0.000 | 0.000 | 0.025 | 0.001 | 0.029 | 197 | 7.78 |
| 4.8 | 0.002 | 0.041 | 0.000 | 0.000 | 0.024 | 0.001 | 0.042 | 454 | 17.4 |
| 5.0 | 0.002 | 0.025 | 0.000 | 0.001 | 0.014 | 0.000 | 0.176 | 1330 | 50.2 |
| 5.2 | 0.005 | 0.031 | 0.000 | 0.007 | 0.010 | 0.000 | 0.902 | 2990 | 113 |
| 5.4 | 0.005 | 0.059 | 0.000 | 0.020 | 0.007 | 0.000 | 1.701 | 4730 | 178 |
| 5.6 | 0.005 | 0.112 | 0.000 | 0.038 | 0.007 | 0.001 | 2.162 | 5190 | 195 |
| 5.8 | 0.003 | 0.089 | 0.000 | 0.022 | 0.005 | 0.001 | 1.281 | 3910 | 147 |
| 6.0 | 0.003 | 0.034 | 0.000 | 0.015 | 0.003 | 0.000 | 0.281 | 2330 | 89 |
| 6.2 | 0.015 | 0.087 | 0.000 | 0.195 | 0.011 | 0.000 | 0.326 | 2060 | 84 |
| 6.4 | 0.023 | 0.142 | 0.000 | 1.182 | 0.014 | 0.000 | 0.520 | 2690 | 116 |
| 6.6 | 0.011 | 0.090 | 0.000 | 2.084 | 0.006 | 0.000 | 0.293 | 2710 | 120 |
| 6.8 | 0.003 | 0.034 | 0.000 | 0.854 | 0.002 | 0.000 | 0.102 | 1720 | 77.8 |
| 7.0 | 0.000 | 0.004 | 0.000 | 0.076 | 0.000 | 0.000 | 0.011 | 651 | 29.7 |
| 7.2 | 0.000 | 0.000 | 0.000 | 0.001 | 0.000 | 0.000 | 0.000 | 143 | 6.53 |
| 13.4 | 0.006 | 0.000 | 0.000 | 0.000 | 0.000 | 0.000 | 0.000 | 121 | 4.38 |
| 13.6 | 0.149 | 0.000 | 0.000 | 0.000 | 0.000 | 0.000 | 0.002 | 391 | 14.1 |
| 13.8 | 0.669 | 0.000 | 0.000 | 0.000 | 0.001 | 0.002 | 0.008 | 742 | 26.9 |
| 14.0 | 0.645 | 0.000 | 0.000 | 0.000 | 0.001 | 0.002 | 0.007 | 979 | 35.5 |
| 14.2 | 0.715 | 0.001 | 0.000 | 0.000 | 0.001 | 0.006 | 0.006 | 1150 | 41.7 |
| 14.4 | 1.022 | 0.002 | 0.000 | 0.000 | 0.006 | 0.007 | 0.014 | 1230 | 44.9 |
| 14.6 | 0.772 | 0.002 | 0.000 | 0.000 | 0.011 | 0.002 | 0.017 | 1030 | 37.7 |
| 14.8 | 0.347 | 0.001 | 0.000 | 0.000 | 0.007 | 0.000 | 0.008 | 609 | 22.3 |
| 15.0 | 0.048 | 0.000 | 0.000 | 0.000 | 0.001 | 0.000 | 0.001 | 237 | 8.69 |
| 15.2 | 0.001 | 0.000 | 0.000 | 0.000 | 0.000 | 0.000 | 0.000 | 57.2 | 2.1 |
| 19.6 | 0.000 | 0.000 | 0.007 | 0.000 | 0.000 | 0.000 | 0.000 | 136 | 9.42 |
| 19.8 | 0.000 | 0.000 | 0.179 | 0.000 | 0.000 | 0.000 | 0.000 | 428 | 29.7 |
| 20.0 | 0.000 | 0.000 | 0.830 | 0.000 | 0.000 | 0.000 | 0.000 | 731 | 50.7 |
| 20.2 | 0.000 | 0.000 | 0.661 | 0.000 | 0.000 | 0.000 | 0.000 | 675 | 46.8 |
| 20.4 | 0.000 | 0.000 | 0.091 | 0.000 | 0.000 | 0.000 | 0.000 | 337 | 23.4 |
| 20.6 | 0.000 | 0.000 | 0.002 | 0.000 | 0.000 | 0.000 | 0.000 | 91.2 | 6.33 |

The peaks at 1.5 keV are below. A peak's place in LAK is the energy that has the same share of the electrons above it.

| Phase | Binding energy (eV) | In LAK (eV) | Height (b/eV per atom) | Made of |
| --- | --- | --- | --- | --- |
| CsHgCl3 | 1.3 ± <0.1 | 1.3 | 901 | Cl p 69%, Hg d 27% |
| CsHgCl3 | 5.6 ± 0.1 | 5.5 | 5190 | Hg d 98% |
| CsHgCl3 | 6.5 ± 0.1 | 6.4 | 2840 | Cs p 59%, Hg d 38% |
| CsHgCl3 | 14.4 ± 0.2 | 14.6 | 1230 | Cl s 96% |
| CsHgCl3 | 20.1 ± 0.1 | 20.0 | 758 | Cs s 100% |

### CsPb2Cl5, a competing phase

In r²SCAN, on a 4×4×4 mesh, the highest filled level is at 0.5568 eV. The settings and the last cycles are below, and then, as a sample of VASP's projections, those of the highest filled band at the first k-point. The atoms are 10 Cl, 2 Cs, 4 Pb, in that order.

```
ENCUT = 500
ISMEAR = 0
SIGMA = 0.03
METAGGA = R2SCAN
LORBIT = 1
RWIGS = 1.1 1.45 1.45

       N       E                     dE             d eps       ncg     rms          rms(c)
DAV:   7    -0.364164683926E+03   -0.18130E-04   -0.25851E-05  1836   0.261E-02    0.104E-02
DAV:   8    -0.364164684841E+03   -0.91457E-06   -0.50131E-06  1540   0.313E-02
   1 F= -.36416468E+03 E0= -.36416468E+03  d E =-.122337E-20

band    76 # energy    0.28820080 # occ.  2.00000000
ion      s     py     pz     px    dxy    dyz    dz2    dxz  x2-y2  fy3x2   fxyz   fyz2    fz3   fxz2   fzx2    fx3    tot
    1  0.000  0.003  0.000  0.006  0.000  0.000  0.000  0.000  0.000  0.000  0.000  0.000  0.000  0.000  0.000  0.000  0.009
    2  0.000  0.006  0.000  0.003  0.000  0.000  0.000  0.000  0.000  0.000  0.000  0.000  0.000  0.000  0.000  0.000  0.009
    3  0.000  0.026  0.000  0.026  0.000  0.000  0.000  0.000  0.000  0.000  0.000  0.000  0.000  0.000  0.000  0.000  0.051
    4  0.000  0.029  0.012  0.029  0.000  0.000  0.000  0.000  0.000  0.000  0.000  0.000  0.000  0.000  0.000  0.000  0.071
    5  0.000  0.029  0.012  0.029  0.000  0.000  0.000  0.000  0.000  0.000  0.000  0.000  0.000  0.000  0.000  0.000  0.071
    6  0.000  0.026  0.000  0.026  0.000  0.000  0.000  0.000  0.000  0.000  0.000  0.000  0.000  0.000  0.000  0.000  0.051
    7  0.000  0.026  0.000  0.026  0.000  0.000  0.000  0.000  0.000  0.000  0.000  0.000  0.000  0.000  0.000  0.000  0.051
    8  0.000  0.029  0.012  0.029  0.000  0.000  0.000  0.000  0.000  0.000  0.000  0.000  0.000  0.000  0.000  0.000  0.071
    9  0.000  0.029  0.012  0.029  0.000  0.000  0.000  0.000  0.000  0.000  0.000  0.000  0.000  0.000  0.000  0.000  0.071
   10  0.000  0.026  0.000  0.026  0.000  0.000  0.000  0.000  0.000  0.000  0.000  0.000  0.000  0.000  0.000  0.000  0.051
   11  0.000  0.004  0.000  0.004  0.000  0.000  0.000  0.000  0.000  0.000  0.000  0.000  0.000  0.000  0.000  0.000  0.008
   12  0.000  0.004  0.000  0.004  0.000  0.000  0.000  0.000  0.000  0.000  0.000  0.000  0.000  0.000  0.000  0.000  0.008
   13  0.075  0.004  0.000  0.004  0.000  0.000  0.000  0.000  0.000  0.000  0.000  0.000  0.000  0.000  0.000  0.000  0.084
   14  0.000  0.000  0.000  0.000  0.000  0.000  0.000  0.000  0.000  0.000  0.000  0.000  0.000  0.000  0.000  0.000  0.001
   15  0.000  0.000  0.000  0.000  0.000  0.000  0.000  0.000  0.000  0.000  0.000  0.000  0.000  0.000  0.000  0.000  0.001
   16  0.075  0.004  0.000  0.004  0.000  0.000  0.000  0.000  0.000  0.000  0.000  0.000  0.000  0.000  0.000  0.000  0.084
tot    0.151  0.245  0.048  0.245  0.000  0.001  0.000  0.001  0.000  0.000  0.000  0.000  0.000  0.000  0.000  0.000  0.692
```

In LAK, on a 4×4×4 mesh, the highest filled level is at 0.5571 eV. The settings and the last cycles are below, and then, as a sample of VASP's projections, those of the highest filled band at the first k-point. The atoms are 10 Cl, 2 Cs, 4 Pb, in that order.

```
ENCUT = 500
ISMEAR = 0
SIGMA = 0.03
METAGGA = LAK
LORBIT = 1
RWIGS = 1.1 1.45 1.45

       N       E                     dE             d eps       ncg     rms          rms(c)
DAV:   6     0.266076984599E+03    0.24780E-03   -0.98479E-04  3396   0.176E-01    0.771E-02
DAV:   7     0.266076990484E+03    0.58854E-05   -0.13036E-04  2644   0.602E-02
   1 F= 0.26607699E+03 E0= 0.26607699E+03  d E =-.870375E-34

band    76 # energy    0.29380288 # occ.  2.00000000
ion      s     py     pz     px    dxy    dyz    dz2    dxz  x2-y2  fy3x2   fxyz   fyz2    fz3   fxz2   fzx2    fx3    tot
    1  0.000  0.003  0.000  0.006  0.000  0.000  0.000  0.000  0.000  0.000  0.000  0.000  0.000  0.000  0.000  0.000  0.009
    2  0.000  0.006  0.000  0.003  0.000  0.000  0.000  0.000  0.000  0.000  0.000  0.000  0.000  0.000  0.000  0.000  0.009
    3  0.000  0.025  0.000  0.025  0.000  0.000  0.000  0.000  0.000  0.000  0.000  0.000  0.000  0.000  0.000  0.000  0.051
    4  0.000  0.030  0.012  0.030  0.000  0.000  0.000  0.000  0.000  0.000  0.000  0.000  0.000  0.000  0.000  0.000  0.072
    5  0.000  0.030  0.012  0.030  0.000  0.000  0.000  0.000  0.000  0.000  0.000  0.000  0.000  0.000  0.000  0.000  0.072
    6  0.000  0.025  0.000  0.025  0.000  0.000  0.000  0.000  0.000  0.000  0.000  0.000  0.000  0.000  0.000  0.000  0.051
    7  0.000  0.025  0.000  0.025  0.000  0.000  0.000  0.000  0.000  0.000  0.000  0.000  0.000  0.000  0.000  0.000  0.051
    8  0.000  0.030  0.012  0.030  0.000  0.000  0.000  0.000  0.000  0.000  0.000  0.000  0.000  0.000  0.000  0.000  0.072
    9  0.000  0.030  0.012  0.030  0.000  0.000  0.000  0.000  0.000  0.000  0.000  0.000  0.000  0.000  0.000  0.000  0.072
   10  0.000  0.025  0.000  0.025  0.000  0.000  0.000  0.000  0.000  0.000  0.000  0.000  0.000  0.000  0.000  0.000  0.051
   11  0.000  0.004  0.000  0.004  0.000  0.000  0.000  0.000  0.000  0.000  0.000  0.000  0.000  0.000  0.000  0.000  0.008
   12  0.000  0.004  0.000  0.004  0.000  0.000  0.000  0.000  0.000  0.000  0.000  0.000  0.000  0.000  0.000  0.000  0.008
   13  0.075  0.004  0.000  0.004  0.000  0.000  0.000  0.000  0.000  0.000  0.000  0.000  0.000  0.000  0.000  0.000  0.083
   14  0.000  0.000  0.000  0.000  0.000  0.000  0.000  0.000  0.000  0.000  0.000  0.000  0.000  0.000  0.000  0.000  0.001
   15  0.000  0.000  0.000  0.000  0.000  0.000  0.000  0.000  0.000  0.000  0.000  0.000  0.000  0.000  0.000  0.000  0.001
   16  0.075  0.004  0.000  0.004  0.000  0.000  0.000  0.000  0.000  0.000  0.000  0.000  0.000  0.000  0.000  0.000  0.083
tot    0.150  0.244  0.049  0.244  0.000  0.001  0.000  0.001  0.000  0.000  0.000  0.000  0.000  0.000  0.000  0.000  0.692
```

The filled states of r²SCAN, per eV and atom, summed from VASP's projections with a Gaussian of standard deviation 0.15 eV, and the two spectra in barns per eV and atom, are below. Rows with next to no filled states are left out.

| Binding energy (eV) | Cl s | Cl p | Cs s | Cs p | Pb s | Pb p | Pb d | Pb f | At 1.5 keV | At 6 keV |
| --- | --- | --- | --- | --- | --- | --- | --- | --- | --- | --- |
| -0.4 | 0.000 | 0.002 | 0.000 | 0.000 | 0.001 | 0.000 | 0.000 | 0.000 | 24 | 0.753 |
| -0.2 | 0.000 | 0.052 | 0.000 | 0.000 | 0.013 | 0.001 | 0.000 | 0.000 | 84.3 | 2.64 |
| 0.0 | 0.001 | 0.257 | 0.000 | 0.001 | 0.065 | 0.005 | 0.001 | 0.001 | 181 | 5.63 |
| 0.2 | 0.001 | 0.381 | 0.000 | 0.003 | 0.096 | 0.008 | 0.001 | 0.001 | 273 | 8.03 |
| 0.4 | 0.001 | 0.408 | 0.000 | 0.005 | 0.085 | 0.006 | 0.002 | 0.001 | 363 | 9.08 |
| 0.6 | 0.000 | 0.707 | 0.000 | 0.010 | 0.057 | 0.005 | 0.003 | 0.001 | 510 | 9.89 |
| 0.8 | 0.001 | 1.291 | 0.000 | 0.016 | 0.020 | 0.009 | 0.008 | 0.003 | 695 | 11.2 |
| 1.0 | 0.001 | 1.552 | 0.001 | 0.016 | 0.013 | 0.015 | 0.015 | 0.004 | 791 | 12.2 |
| 1.2 | 0.001 | 1.282 | 0.001 | 0.014 | 0.015 | 0.019 | 0.014 | 0.004 | 721 | 11.4 |
| 1.4 | 0.001 | 0.833 | 0.001 | 0.011 | 0.013 | 0.021 | 0.009 | 0.002 | 551 | 9.34 |
| 1.6 | 0.001 | 0.523 | 0.001 | 0.010 | 0.009 | 0.023 | 0.006 | 0.001 | 400 | 7.42 |
| 1.8 | 0.003 | 0.430 | 0.000 | 0.011 | 0.005 | 0.028 | 0.004 | 0.001 | 328 | 6.62 |
| 2.0 | 0.004 | 0.464 | 0.001 | 0.016 | 0.003 | 0.034 | 0.004 | 0.001 | 314 | 6.68 |
| 2.2 | 0.003 | 0.449 | 0.001 | 0.015 | 0.003 | 0.037 | 0.004 | 0.001 | 312 | 6.91 |
| 2.4 | 0.003 | 0.437 | 0.001 | 0.010 | 0.004 | 0.045 | 0.004 | 0.001 | 305 | 7.03 |
| 2.6 | 0.005 | 0.426 | 0.000 | 0.007 | 0.006 | 0.054 | 0.003 | 0.001 | 283 | 6.81 |
| 2.8 | 0.005 | 0.328 | 0.000 | 0.005 | 0.005 | 0.047 | 0.002 | 0.000 | 239 | 5.92 |
| 3.0 | 0.003 | 0.258 | 0.000 | 0.004 | 0.004 | 0.037 | 0.002 | 0.000 | 176 | 4.42 |
| 3.2 | 0.002 | 0.136 | 0.000 | 0.002 | 0.001 | 0.020 | 0.001 | 0.000 | 104 | 2.6 |
| 3.4 | 0.000 | 0.023 | 0.000 | 0.000 | 0.000 | 0.003 | 0.000 | 0.000 | 43.1 | 1.07 |
| 3.6 | 0.000 | 0.001 | 0.000 | 0.000 | 0.000 | 0.000 | 0.000 | 0.000 | 11.2 | 0.277 |
| 5.4 | 0.000 | 0.000 | 0.000 | 0.001 | 0.000 | 0.000 | 0.000 | 0.000 | 86 | 4.22 |
| 5.6 | 0.001 | 0.001 | 0.000 | 0.062 | 0.003 | 0.000 | 0.000 | 0.000 | 372 | 18.3 |
| 5.8 | 0.006 | 0.012 | 0.000 | 0.662 | 0.023 | 0.000 | 0.000 | 0.000 | 895 | 44.2 |
| 6.0 | 0.013 | 0.031 | 0.000 | 1.346 | 0.076 | 0.000 | 0.000 | 0.000 | 1220 | 61.4 |
| 6.2 | 0.021 | 0.040 | 0.000 | 0.572 | 0.207 | 0.001 | 0.000 | 0.000 | 1010 | 52.5 |
| 6.4 | 0.021 | 0.041 | 0.000 | 0.075 | 0.255 | 0.001 | 0.000 | 0.000 | 595 | 33.9 |
| 6.6 | 0.014 | 0.045 | 0.000 | 0.012 | 0.268 | 0.001 | 0.000 | 0.000 | 374 | 23.9 |
| 6.8 | 0.016 | 0.059 | 0.000 | 0.006 | 0.364 | 0.000 | 0.000 | 0.000 | 285 | 19.3 |
| 7.0 | 0.007 | 0.025 | 0.000 | 0.002 | 0.155 | 0.000 | 0.000 | 0.000 | 176 | 12.1 |
| 7.2 | 0.001 | 0.002 | 0.000 | 0.000 | 0.014 | 0.000 | 0.000 | 0.000 | 68.1 | 4.7 |
| 13.0 | 0.012 | 0.000 | 0.000 | 0.000 | 0.000 | 0.000 | 0.001 | 0.000 | 215 | 7.88 |
| 13.2 | 0.228 | 0.000 | 0.000 | 0.000 | 0.000 | 0.000 | 0.017 | 0.000 | 699 | 25.7 |
| 13.4 | 0.982 | 0.000 | 0.000 | 0.000 | 0.002 | 0.002 | 0.066 | 0.000 | 1350 | 49.6 |
| 13.6 | 1.300 | 0.001 | 0.000 | 0.001 | 0.004 | 0.004 | 0.072 | 0.000 | 1630 | 59.7 |
| 13.8 | 0.822 | 0.001 | 0.000 | 0.001 | 0.006 | 0.004 | 0.031 | 0.000 | 1320 | 48.4 |
| 14.0 | 0.383 | 0.000 | 0.000 | 0.000 | 0.005 | 0.002 | 0.010 | 0.000 | 860 | 31.6 |
| 14.2 | 0.388 | 0.000 | 0.000 | 0.000 | 0.009 | 0.002 | 0.008 | 0.000 | 575 | 21.2 |
| 14.4 | 0.269 | 0.000 | 0.000 | 0.000 | 0.008 | 0.001 | 0.005 | 0.000 | 372 | 13.8 |
| 14.6 | 0.056 | 0.000 | 0.000 | 0.000 | 0.002 | 0.000 | 0.001 | 0.000 | 175 | 6.49 |
| 14.8 | 0.003 | 0.000 | 0.000 | 0.000 | 0.000 | 0.000 | 0.000 | 0.000 | 58.7 | 2.2 |
| 15.2 | 0.000 | 0.000 | 0.000 | 0.000 | 0.000 | 0.000 | 0.004 | 0.000 | 974 | 38.7 |
| 15.4 | 0.001 | 0.000 | 0.000 | 0.000 | 0.000 | 0.000 | 0.236 | 0.000 | 4320 | 172 |
| 15.6 | 0.016 | 0.001 | 0.000 | 0.000 | 0.000 | 0.000 | 2.703 | 0.000 | 10500 | 419 |
| 15.8 | 0.064 | 0.003 | 0.000 | 0.000 | 0.000 | 0.000 | 5.988 | 0.000 | 14200 | 564 |
| 16.0 | 0.048 | 0.002 | 0.000 | 0.000 | 0.000 | 0.000 | 2.711 | 0.000 | 10600 | 421 |
| 16.2 | 0.007 | 0.000 | 0.000 | 0.000 | 0.000 | 0.000 | 0.261 | 0.000 | 4380 | 174 |
| 16.4 | 0.000 | 0.000 | 0.000 | 0.000 | 0.000 | 0.000 | 0.005 | 0.000 | 1010 | 39.9 |
| 19.0 | 0.000 | 0.000 | 0.007 | 0.000 | 0.000 | 0.000 | 0.000 | 0.000 | 103 | 7.15 |
| 19.2 | 0.000 | 0.000 | 0.153 | 0.000 | 0.000 | 0.000 | 0.000 | 0.000 | 299 | 20.7 |
| 19.4 | 0.000 | 0.000 | 0.560 | 0.000 | 0.000 | 0.000 | 0.000 | 0.000 | 469 | 32.5 |
| 19.6 | 0.000 | 0.000 | 0.346 | 0.000 | 0.000 | 0.000 | 0.000 | 0.000 | 397 | 27.5 |
| 19.8 | 0.000 | 0.000 | 0.036 | 0.000 | 0.000 | 0.000 | 0.000 | 0.000 | 181 | 12.6 |
| 20.0 | 0.000 | 0.000 | 0.001 | 0.000 | 0.000 | 0.000 | 0.000 | 0.000 | 44.8 | 3.11 |

The peaks at 1.5 keV are below. A peak's place in LAK is the energy that has the same share of the electrons above it.

| Phase | Binding energy (eV) | In LAK (eV) | Height (b/eV per atom) | Made of |
| --- | --- | --- | --- | --- |
| CsPb2Cl5 | 1.0 ± <0.1 | 1.0 | 791 | Cl p 88% |
| CsPb2Cl5 | 6.0 ± 0.1 | 5.9 | 1220 | Cs p 90% |
| CsPb2Cl5 | 13.6 ± 0.2 | 13.8 | 1630 | Cl s 87%, Pb d 13% |
| CsPb2Cl5 | 15.8 ± 0.1 | 15.9 | 14200 | Pb d 100% |
| CsPb2Cl5 | 19.4 ± 0.1 | 19.3 | 469 | Cs s 100% |

### CsSr2Cl5, a competing phase

In r²SCAN, on a 4×3×2 mesh, the highest filled level is at 0.7642 eV. The settings and the last cycles are below, and then, as a sample of VASP's projections, those of the highest filled band at the first k-point. The atoms are 20 Cl, 8 Sr, 4 Cs, in that order.

```
ENCUT = 500
ISMEAR = 0
SIGMA = 0.03
METAGGA = R2SCAN
LORBIT = 1
RWIGS = 1.1 1.45 1.45

       N       E                     dE             d eps       ncg     rms          rms(c)
DAV:   5    -0.473030644653E+03   -0.46439E-04   -0.68367E-04  5384   0.761E-02    0.119E-01
DAV:   6    -0.473030664617E+03   -0.19964E-04   -0.78744E-05  3416   0.289E-02
   1 F= -.47303066E+03 E0= -.47303066E+03  d E =-.100091E-29

band   128 # energy    0.76420024 # occ.  2.00000000
ion      s     py     pz     px    dxy    dyz    dz2    dxz  x2-y2  fy3x2   fxyz   fyz2    fz3   fxz2   fzx2    fx3    tot
    1  0.000  0.085  0.034  0.009  0.000  0.000  0.000  0.000  0.000  0.000  0.000  0.000  0.000  0.000  0.000  0.000  0.129
    2  0.000  0.085  0.034  0.009  0.000  0.000  0.000  0.000  0.000  0.000  0.000  0.000  0.000  0.000  0.000  0.000  0.129
    3  0.000  0.085  0.034  0.009  0.000  0.000  0.000  0.000  0.000  0.000  0.000  0.000  0.000  0.000  0.000  0.000  0.129
    4  0.000  0.085  0.034  0.009  0.000  0.000  0.000  0.000  0.000  0.000  0.000  0.000  0.000  0.000  0.000  0.000  0.129
    5  0.000  0.000  0.002  0.000  0.000  0.000  0.000  0.000  0.000  0.000  0.000  0.000  0.000  0.000  0.000  0.000  0.002
    6  0.000  0.000  0.002  0.000  0.000  0.000  0.000  0.000  0.000  0.000  0.000  0.000  0.000  0.000  0.000  0.000  0.002
    7  0.000  0.000  0.002  0.000  0.000  0.000  0.000  0.000  0.000  0.000  0.000  0.000  0.000  0.000  0.000  0.000  0.002
    8  0.000  0.000  0.002  0.000  0.000  0.000  0.000  0.000  0.000  0.000  0.000  0.000  0.000  0.000  0.000  0.000  0.002
    9  0.000  0.000  0.001  0.001  0.000  0.000  0.000  0.000  0.000  0.000  0.000  0.000  0.000  0.000  0.000  0.000  0.002
   10  0.000  0.000  0.001  0.001  0.000  0.000  0.000  0.000  0.000  0.000  0.000  0.000  0.000  0.000  0.000  0.000  0.002
   11  0.000  0.000  0.001  0.001  0.000  0.000  0.000  0.000  0.000  0.000  0.000  0.000  0.000  0.000  0.000  0.000  0.002
   12  0.000  0.000  0.001  0.001  0.000  0.000  0.000  0.000  0.000  0.000  0.000  0.000  0.000  0.000  0.000  0.000  0.002
   13  0.000  0.012  0.000  0.003  0.000  0.000  0.000  0.000  0.000  0.000  0.000  0.000  0.000  0.000  0.000  0.000  0.014
   14  0.000  0.012  0.000  0.003  0.000  0.000  0.000  0.000  0.000  0.000  0.000  0.000  0.000  0.000  0.000  0.000  0.014
   15  0.000  0.012  0.000  0.003  0.000  0.000  0.000  0.000  0.000  0.000  0.000  0.000  0.000  0.000  0.000  0.000  0.014
   16  0.000  0.012  0.000  0.003  0.000  0.000  0.000  0.000  0.000  0.000  0.000  0.000  0.000  0.000  0.000  0.000  0.014
   17  0.000  0.006  0.000  0.003  0.000  0.000  0.000  0.000  0.000  0.000  0.000  0.000  0.000  0.000  0.000  0.000  0.009
   18  0.000  0.006  0.000  0.003  0.000  0.000  0.000  0.000  0.000  0.000  0.000  0.000  0.000  0.000  0.000  0.000  0.009
   19  0.000  0.006  0.000  0.003  0.000  0.000  0.000  0.000  0.000  0.000  0.000  0.000  0.000  0.000  0.000  0.000  0.009
   20  0.000  0.006  0.000  0.003  0.000  0.000  0.000  0.000  0.000  0.000  0.000  0.000  0.000  0.000  0.000  0.000  0.009
   21  0.000  0.000  0.000  0.000  0.000  0.000  0.000  0.000  0.000  0.000  0.000  0.000  0.000  0.000  0.000  0.000  0.000
   22  0.000  0.000  0.000  0.000  0.000  0.000  0.000  0.000  0.000  0.000  0.000  0.000  0.000  0.000  0.000  0.000  0.000
   23  0.000  0.000  0.000  0.000  0.000  0.000  0.000  0.000  0.000  0.000  0.000  0.000  0.000  0.000  0.000  0.000  0.000
   24  0.000  0.000  0.000  0.000  0.000  0.000  0.000  0.000  0.000  0.000  0.000  0.000  0.000  0.000  0.000  0.000  0.000
   25  0.000  0.000  0.000  0.000  0.000  0.000  0.000  0.000  0.000  0.000  0.000  0.000  0.000  0.000  0.000  0.000  0.002
   26  0.000  0.000  0.000  0.000  0.000  0.000  0.000  0.000  0.000  0.000  0.000  0.000  0.000  0.000  0.000  0.000  0.002
   27  0.000  0.000  0.000  0.000  0.000  0.000  0.000  0.000  0.000  0.000  0.000  0.000  0.000  0.000  0.000  0.000  0.002
   28  0.000  0.000  0.000  0.000  0.000  0.000  0.000  0.000  0.000  0.000  0.000  0.000  0.000  0.000  0.000  0.000  0.002
   29  0.000  0.004  0.001  0.000  0.000  0.000  0.000  0.000  0.000  0.000  0.000  0.000  0.000  0.000  0.000  0.000  0.005
   30  0.000  0.004  0.001  0.000  0.000  0.000  0.000  0.000  0.000  0.000  0.000  0.000  0.000  0.000  0.000  0.000  0.005
   31  0.000  0.004  0.001  0.000  0.000  0.000  0.000  0.000  0.000  0.000  0.000  0.000  0.000  0.000  0.000  0.000  0.005
   32  0.000  0.004  0.001  0.000  0.000  0.000  0.000  0.000  0.000  0.000  0.000  0.000  0.000  0.000  0.000  0.000  0.005
tot    0.000  0.430  0.153  0.064  0.002  0.001  0.001  0.001  0.002  0.000  0.000  0.000  0.000  0.000  0.000  0.000  0.657
```

In LAK, on a 4×3×2 mesh, the highest filled level is at 0.7386 eV. The settings and the last cycles are below, and then, as a sample of VASP's projections, those of the highest filled band at the first k-point. The atoms are 20 Cl, 8 Sr, 4 Cs, in that order.

```
ENCUT = 500
ISMEAR = 0
SIGMA = 0.03
METAGGA = LAK
LORBIT = 1
RWIGS = 1.1 1.45 1.45

       N       E                     dE             d eps       ncg     rms          rms(c)
DAV:   6     0.185334004092E+03    0.48745E-03   -0.29057E-03  4528   0.282E-01    0.376E-01
DAV:   7     0.185334007665E+03    0.35729E-05   -0.22873E-04  4352   0.681E-02
   1 F= 0.18533401E+03 E0= 0.18533401E+03  d E =-.665828E-12

band   128 # energy    0.73857843 # occ.  2.00000000
ion      s     py     pz     px    dxy    dyz    dz2    dxz  x2-y2  fy3x2   fxyz   fyz2    fz3   fxz2   fzx2    fx3    tot
    1  0.000  0.086  0.034  0.009  0.000  0.000  0.000  0.000  0.000  0.000  0.000  0.000  0.000  0.000  0.000  0.000  0.129
    2  0.000  0.086  0.034  0.009  0.000  0.000  0.000  0.000  0.000  0.000  0.000  0.000  0.000  0.000  0.000  0.000  0.129
    3  0.000  0.086  0.034  0.009  0.000  0.000  0.000  0.000  0.000  0.000  0.000  0.000  0.000  0.000  0.000  0.000  0.129
    4  0.000  0.086  0.034  0.009  0.000  0.000  0.000  0.000  0.000  0.000  0.000  0.000  0.000  0.000  0.000  0.000  0.129
    5  0.000  0.000  0.002  0.000  0.000  0.000  0.000  0.000  0.000  0.000  0.000  0.000  0.000  0.000  0.000  0.000  0.002
    6  0.000  0.000  0.002  0.000  0.000  0.000  0.000  0.000  0.000  0.000  0.000  0.000  0.000  0.000  0.000  0.000  0.002
    7  0.000  0.000  0.002  0.000  0.000  0.000  0.000  0.000  0.000  0.000  0.000  0.000  0.000  0.000  0.000  0.000  0.002
    8  0.000  0.000  0.002  0.000  0.000  0.000  0.000  0.000  0.000  0.000  0.000  0.000  0.000  0.000  0.000  0.000  0.002
    9  0.000  0.000  0.001  0.001  0.000  0.000  0.000  0.000  0.000  0.000  0.000  0.000  0.000  0.000  0.000  0.000  0.002
   10  0.000  0.000  0.001  0.001  0.000  0.000  0.000  0.000  0.000  0.000  0.000  0.000  0.000  0.000  0.000  0.000  0.002
   11  0.000  0.000  0.001  0.001  0.000  0.000  0.000  0.000  0.000  0.000  0.000  0.000  0.000  0.000  0.000  0.000  0.002
   12  0.000  0.000  0.001  0.001  0.000  0.000  0.000  0.000  0.000  0.000  0.000  0.000  0.000  0.000  0.000  0.000  0.002
   13  0.000  0.012  0.000  0.003  0.000  0.000  0.000  0.000  0.000  0.000  0.000  0.000  0.000  0.000  0.000  0.000  0.014
   14  0.000  0.012  0.000  0.003  0.000  0.000  0.000  0.000  0.000  0.000  0.000  0.000  0.000  0.000  0.000  0.000  0.014
   15  0.000  0.012  0.000  0.003  0.000  0.000  0.000  0.000  0.000  0.000  0.000  0.000  0.000  0.000  0.000  0.000  0.014
   16  0.000  0.012  0.000  0.003  0.000  0.000  0.000  0.000  0.000  0.000  0.000  0.000  0.000  0.000  0.000  0.000  0.014
   17  0.000  0.006  0.000  0.003  0.000  0.000  0.000  0.000  0.000  0.000  0.000  0.000  0.000  0.000  0.000  0.000  0.009
   18  0.000  0.006  0.000  0.003  0.000  0.000  0.000  0.000  0.000  0.000  0.000  0.000  0.000  0.000  0.000  0.000  0.009
   19  0.000  0.006  0.000  0.003  0.000  0.000  0.000  0.000  0.000  0.000  0.000  0.000  0.000  0.000  0.000  0.000  0.009
   20  0.000  0.006  0.000  0.003  0.000  0.000  0.000  0.000  0.000  0.000  0.000  0.000  0.000  0.000  0.000  0.000  0.009
   21  0.000  0.000  0.000  0.000  0.000  0.000  0.000  0.000  0.000  0.000  0.000  0.000  0.000  0.000  0.000  0.000  0.000
   22  0.000  0.000  0.000  0.000  0.000  0.000  0.000  0.000  0.000  0.000  0.000  0.000  0.000  0.000  0.000  0.000  0.000
   23  0.000  0.000  0.000  0.000  0.000  0.000  0.000  0.000  0.000  0.000  0.000  0.000  0.000  0.000  0.000  0.000  0.000
   24  0.000  0.000  0.000  0.000  0.000  0.000  0.000  0.000  0.000  0.000  0.000  0.000  0.000  0.000  0.000  0.000  0.000
   25  0.000  0.000  0.000  0.000  0.000  0.000  0.000  0.000  0.000  0.000  0.000  0.000  0.000  0.000  0.000  0.000  0.002
   26  0.000  0.000  0.000  0.000  0.000  0.000  0.000  0.000  0.000  0.000  0.000  0.000  0.000  0.000  0.000  0.000  0.002
   27  0.000  0.000  0.000  0.000  0.000  0.000  0.000  0.000  0.000  0.000  0.000  0.000  0.000  0.000  0.000  0.000  0.002
   28  0.000  0.000  0.000  0.000  0.000  0.000  0.000  0.000  0.000  0.000  0.000  0.000  0.000  0.000  0.000  0.000  0.002
   29  0.000  0.004  0.001  0.000  0.000  0.000  0.000  0.000  0.000  0.000  0.000  0.000  0.000  0.000  0.000  0.000  0.005
   30  0.000  0.004  0.001  0.000  0.000  0.000  0.000  0.000  0.000  0.000  0.000  0.000  0.000  0.000  0.000  0.000  0.005
   31  0.000  0.004  0.001  0.000  0.000  0.000  0.000  0.000  0.000  0.000  0.000  0.000  0.000  0.000  0.000  0.000  0.005
   32  0.000  0.004  0.001  0.000  0.000  0.000  0.000  0.000  0.000  0.000  0.000  0.000  0.000  0.000  0.000  0.000  0.005
tot    0.000  0.431  0.152  0.064  0.002  0.001  0.001  0.001  0.002  0.000  0.000  0.000  0.000  0.000  0.000  0.000  0.656
```

The filled states of r²SCAN, per eV and atom, summed from VASP's projections with a Gaussian of standard deviation 0.15 eV, and the two spectra in barns per eV and atom, are below. Rows with next to no filled states are left out.

| Binding energy (eV) | Cl s | Cl p | Sr s | Sr p | Sr d | Cs s | Cs p | At 1.5 keV | At 6 keV |
| --- | --- | --- | --- | --- | --- | --- | --- | --- | --- |
| -0.4 | 0.000 | 0.003 | 0.000 | 0.000 | 0.000 | 0.000 | 0.000 | 25.2 | 0.329 |
| -0.2 | 0.000 | 0.070 | 0.000 | 0.000 | 0.001 | 0.000 | 0.001 | 94.7 | 1.19 |
| 0.0 | 0.000 | 0.357 | 0.000 | 0.002 | 0.003 | 0.000 | 0.006 | 235 | 2.86 |
| 0.2 | 0.000 | 0.773 | 0.000 | 0.005 | 0.008 | 0.000 | 0.010 | 419 | 5.03 |
| 0.4 | 0.000 | 1.125 | 0.000 | 0.008 | 0.014 | 0.000 | 0.012 | 583 | 6.97 |
| 0.6 | 0.001 | 1.289 | 0.001 | 0.010 | 0.020 | 0.000 | 0.013 | 675 | 8.16 |
| 0.8 | 0.001 | 1.212 | 0.001 | 0.011 | 0.022 | 0.000 | 0.016 | 695 | 8.68 |
| 1.0 | 0.002 | 1.180 | 0.002 | 0.013 | 0.024 | 0.001 | 0.022 | 676 | 8.81 |
| 1.2 | 0.003 | 1.095 | 0.004 | 0.014 | 0.023 | 0.001 | 0.024 | 619 | 8.4 |
| 1.4 | 0.003 | 0.834 | 0.004 | 0.013 | 0.017 | 0.001 | 0.019 | 529 | 7.4 |
| 1.6 | 0.003 | 0.680 | 0.003 | 0.014 | 0.014 | 0.001 | 0.013 | 449 | 6.37 |
| 1.8 | 0.002 | 0.641 | 0.004 | 0.014 | 0.015 | 0.001 | 0.009 | 399 | 5.69 |
| 2.0 | 0.003 | 0.616 | 0.007 | 0.012 | 0.014 | 0.001 | 0.007 | 349 | 5.03 |
| 2.2 | 0.002 | 0.477 | 0.011 | 0.006 | 0.009 | 0.001 | 0.005 | 263 | 3.87 |
| 2.4 | 0.001 | 0.212 | 0.006 | 0.002 | 0.004 | 0.000 | 0.002 | 150 | 2.25 |
| 2.6 | 0.000 | 0.030 | 0.001 | 0.000 | 0.001 | 0.000 | 0.000 | 58 | 0.883 |
| 2.8 | 0.000 | 0.001 | 0.000 | 0.000 | 0.000 | 0.000 | 0.000 | 14 | 0.215 |
| 5.2 | 0.000 | 0.000 | 0.000 | 0.000 | 0.000 | 0.000 | 0.001 | 53.7 | 2.6 |
| 5.4 | 0.000 | 0.001 | 0.000 | 0.000 | 0.000 | 0.000 | 0.045 | 237 | 11.5 |
| 5.6 | 0.001 | 0.005 | 0.000 | 0.000 | 0.000 | 0.000 | 0.390 | 623 | 30.2 |
| 5.8 | 0.005 | 0.017 | 0.000 | 0.000 | 0.000 | 0.000 | 1.006 | 990 | 47.9 |
| 6.0 | 0.006 | 0.019 | 0.000 | 0.000 | 0.000 | 0.000 | 0.948 | 959 | 46.4 |
| 6.2 | 0.002 | 0.007 | 0.000 | 0.000 | 0.000 | 0.000 | 0.313 | 565 | 27.3 |
| 6.4 | 0.000 | 0.001 | 0.000 | 0.000 | 0.000 | 0.000 | 0.028 | 200 | 9.67 |
| 6.6 | 0.000 | 0.000 | 0.000 | 0.000 | 0.000 | 0.000 | 0.001 | 41.8 | 2.02 |
| 12.4 | 0.012 | 0.000 | 0.000 | 0.001 | 0.000 | 0.000 | 0.000 | 164 | 5.79 |
| 12.6 | 0.184 | 0.000 | 0.000 | 0.022 | 0.000 | 0.000 | 0.000 | 547 | 19.4 |
| 12.8 | 0.712 | 0.000 | 0.000 | 0.087 | 0.001 | 0.000 | 0.001 | 1170 | 41.5 |
| 13.0 | 1.289 | 0.000 | 0.001 | 0.150 | 0.002 | 0.001 | 0.001 | 1680 | 59.4 |
| 13.2 | 1.226 | 0.000 | 0.001 | 0.128 | 0.002 | 0.001 | 0.001 | 1640 | 58 |
| 13.4 | 0.641 | 0.000 | 0.001 | 0.063 | 0.001 | 0.000 | 0.001 | 1110 | 39.4 |
| 13.6 | 0.225 | 0.000 | 0.001 | 0.021 | 0.000 | 0.000 | 0.000 | 538 | 19.1 |
| 13.8 | 0.040 | 0.000 | 0.000 | 0.003 | 0.000 | 0.000 | 0.000 | 186 | 6.62 |
| 14.0 | 0.002 | 0.000 | 0.000 | 0.000 | 0.000 | 0.000 | 0.000 | 44.5 | 1.58 |
| 14.6 | 0.000 | 0.000 | 0.000 | 0.013 | 0.000 | 0.000 | 0.000 | 348 | 10.7 |
| 14.8 | 0.005 | 0.001 | 0.000 | 0.314 | 0.000 | 0.000 | 0.000 | 1230 | 37.8 |
| 15.0 | 0.039 | 0.003 | 0.000 | 1.688 | 0.000 | 0.000 | 0.000 | 2550 | 78.5 |
| 15.2 | 0.105 | 0.004 | 0.000 | 2.431 | 0.000 | 0.000 | 0.000 | 3210 | 98.9 |
| 15.4 | 0.120 | 0.002 | 0.000 | 1.492 | 0.000 | 0.000 | 0.000 | 2530 | 78.1 |
| 15.6 | 0.042 | 0.001 | 0.000 | 0.403 | 0.000 | 0.000 | 0.000 | 1270 | 39.2 |
| 15.8 | 0.003 | 0.000 | 0.000 | 0.029 | 0.000 | 0.000 | 0.000 | 398 | 12.3 |
| 18.8 | 0.000 | 0.000 | 0.000 | 0.000 | 0.000 | 0.002 | 0.000 | 61.3 | 4.25 |
| 19.0 | 0.000 | 0.000 | 0.000 | 0.000 | 0.000 | 0.065 | 0.000 | 220 | 15.3 |
| 19.2 | 0.000 | 0.000 | 0.000 | 0.000 | 0.000 | 0.432 | 0.000 | 428 | 29.7 |
| 19.4 | 0.000 | 0.000 | 0.000 | 0.000 | 0.000 | 0.501 | 0.000 | 450 | 31.2 |
| 19.6 | 0.000 | 0.000 | 0.000 | 0.000 | 0.000 | 0.100 | 0.000 | 257 | 17.8 |
| 19.8 | 0.000 | 0.000 | 0.000 | 0.000 | 0.000 | 0.003 | 0.000 | 79.3 | 5.5 |
| 33.2 | 0.000 | 0.000 | 0.015 | 0.000 | 0.000 | 0.000 | 0.000 | 259 | 16.2 |
| 33.4 | 0.000 | 0.000 | 0.260 | 0.000 | 0.000 | 0.000 | 0.000 | 776 | 48.7 |
| 33.6 | 0.000 | 0.000 | 0.956 | 0.000 | 0.000 | 0.000 | 0.000 | 1330 | 83.4 |
| 33.8 | 0.000 | 0.000 | 0.896 | 0.000 | 0.000 | 0.000 | 0.000 | 1360 | 85.5 |
| 34.0 | 0.000 | 0.000 | 0.211 | 0.000 | 0.000 | 0.000 | 0.000 | 1100 | 68.9 |

The peaks at 1.5 keV are below. A peak's place in LAK is the energy that has the same share of the electrons above it.

| Phase | Binding energy (eV) | In LAK (eV) | Height (b/eV per atom) | Made of |
| --- | --- | --- | --- | --- |
| CsSr2Cl5 | 0.8 ± <0.1 | 0.8 | 695 | Cl p 91% |
| CsSr2Cl5 | 5.9 ± 0.1 | 5.8 | 1040 | Cs p 99% |
| CsSr2Cl5 | 13.1 ± 0.2 | 13.3 | 1740 | Cl s 88%, Sr p 12% |
| CsSr2Cl5 | 15.2 ± <0.1 | 15.2 | 3210 | Sr p 96% |
| CsSr2Cl5 | 19.3 ± 0.3 | 19.0 | 474 | Cs s 100% |
| CsSr2Cl5 | 33.7 ± 0.1 | 33.8 | 1420 | Sr s 100% |

### HgCl, a competing phase

In r²SCAN, on a 7×7×5 mesh, the highest filled level is at 1.6522 eV. The settings and the last cycles are below, and then, as a sample of VASP's projections, those of the highest filled band at the first k-point. The atoms are 2 Cl, 2 Hg, in that order.

```
ENCUT = 500
ISMEAR = 0
SIGMA = 0.03
METAGGA = R2SCAN
LORBIT = 1
RWIGS = 1.1 1.32

       N       E                     dE             d eps       ncg     rms          rms(c)
DAV:   5    -0.113418432683E+03   -0.28870E-05   -0.25480E-04  6992   0.189E-01    0.388E-02
DAV:   6    -0.113418434192E+03   -0.15087E-05   -0.11733E-05  4976   0.461E-02
   1 F= -.11341843E+03 E0= -.11341843E+03  d E =-.761171E-11

band    27 # energy    0.10966407 # occ.  2.00000000
ion      s     py     pz     px    dxy    dyz    dz2    dxz  x2-y2  fy3x2   fxyz   fyz2    fz3   fxz2   fzx2    fx3    tot
    1  0.000  0.154  0.000  0.154  0.000  0.000  0.000  0.000  0.000  0.000  0.000  0.000  0.000  0.000  0.000  0.000  0.309
    2  0.000  0.154  0.000  0.154  0.000  0.000  0.000  0.000  0.000  0.000  0.000  0.000  0.000  0.000  0.000  0.000  0.309
    3  0.000  0.001  0.000  0.001  0.000  0.003  0.000  0.003  0.000  0.000  0.000  0.000  0.000  0.000  0.000  0.000  0.009
    4  0.000  0.001  0.000  0.001  0.000  0.003  0.000  0.003  0.000  0.000  0.000  0.000  0.000  0.000  0.000  0.000  0.009
tot    0.000  0.310  0.000  0.310  0.000  0.006  0.000  0.006  0.000  0.001  0.000  0.001  0.000  0.001  0.000  0.001  0.636
```

In LAK, on a 7×7×5 mesh, the highest filled level is at 1.7418 eV. The settings and the last cycles are below, and then, as a sample of VASP's projections, those of the highest filled band at the first k-point. The atoms are 2 Cl, 2 Hg, in that order.

```
ENCUT = 500
ISMEAR = 0
SIGMA = 0.03
METAGGA = LAK
LORBIT = 1
RWIGS = 1.1 1.32

       N       E                     dE             d eps       ncg     rms          rms(c)
DAV:   6     0.114670594435E+03   -0.41519E-05   -0.42573E-05  7420   0.110E-01    0.286E-02
DAV:   7     0.114670597847E+03    0.34128E-05   -0.90856E-06  4490   0.300E-02
   1 F= 0.11467060E+03 E0= 0.11467060E+03  d E =-.949589E-20

band    27 # energy    0.14892861 # occ.  2.00000000
ion      s     py     pz     px    dxy    dyz    dz2    dxz  x2-y2  fy3x2   fxyz   fyz2    fz3   fxz2   fzx2    fx3    tot
    1  0.000  0.155  0.000  0.155  0.000  0.000  0.000  0.000  0.000  0.000  0.000  0.000  0.000  0.000  0.000  0.000  0.309
    2  0.000  0.155  0.000  0.155  0.000  0.000  0.000  0.000  0.000  0.000  0.000  0.000  0.000  0.000  0.000  0.000  0.309
    3  0.000  0.001  0.000  0.001  0.000  0.003  0.000  0.003  0.000  0.000  0.000  0.000  0.000  0.000  0.000  0.000  0.009
    4  0.000  0.001  0.000  0.001  0.000  0.003  0.000  0.003  0.000  0.000  0.000  0.000  0.000  0.000  0.000  0.000  0.009
tot    0.000  0.311  0.000  0.311  0.000  0.006  0.000  0.006  0.000  0.000  0.000  0.001  0.000  0.001  0.000  0.000  0.637
```

The filled states of r²SCAN, per eV and atom, summed from VASP's projections with a Gaussian of standard deviation 0.15 eV, and the two spectra in barns per eV and atom, are below. Rows with next to no filled states are left out.

| Binding energy (eV) | Cl s | Cl p | Cl d | Hg s | Hg p | Hg d | At 1.5 keV | At 6 keV |
| --- | --- | --- | --- | --- | --- | --- | --- | --- |
| -0.2 | 0.000 | 0.014 | 0.000 | 0.007 | 0.001 | 0.002 | 59.8 | 2.66 |
| 0.0 | 0.000 | 0.076 | 0.000 | 0.042 | 0.007 | 0.011 | 152 | 6.75 |
| 0.2 | 0.001 | 0.192 | 0.001 | 0.103 | 0.020 | 0.026 | 256 | 11.4 |
| 0.4 | 0.002 | 0.227 | 0.001 | 0.117 | 0.024 | 0.027 | 316 | 13.7 |
| 0.6 | 0.002 | 0.191 | 0.001 | 0.088 | 0.020 | 0.024 | 352 | 14.1 |
| 0.8 | 0.001 | 0.279 | 0.000 | 0.063 | 0.016 | 0.054 | 442 | 15.3 |
| 1.0 | 0.001 | 0.455 | 0.000 | 0.045 | 0.015 | 0.095 | 590 | 17.8 |
| 1.2 | 0.001 | 0.647 | 0.000 | 0.024 | 0.014 | 0.116 | 747 | 20.4 |
| 1.4 | 0.001 | 0.965 | 0.001 | 0.016 | 0.023 | 0.130 | 847 | 21.8 |
| 1.6 | 0.001 | 0.908 | 0.001 | 0.013 | 0.030 | 0.115 | 823 | 21 |
| 1.8 | 0.001 | 0.621 | 0.001 | 0.010 | 0.026 | 0.098 | 709 | 18.8 |
| 2.0 | 0.001 | 0.455 | 0.000 | 0.009 | 0.022 | 0.093 | 601 | 16.8 |
| 2.2 | 0.002 | 0.408 | 0.000 | 0.012 | 0.024 | 0.091 | 523 | 15.3 |
| 2.4 | 0.002 | 0.329 | 0.000 | 0.014 | 0.021 | 0.075 | 446 | 13.6 |
| 2.6 | 0.003 | 0.225 | 0.000 | 0.021 | 0.015 | 0.057 | 378 | 12.3 |
| 2.8 | 0.005 | 0.168 | 0.000 | 0.033 | 0.009 | 0.055 | 371 | 13.1 |
| 3.0 | 0.007 | 0.178 | 0.000 | 0.060 | 0.007 | 0.074 | 457 | 17.3 |
| 3.2 | 0.009 | 0.249 | 0.001 | 0.104 | 0.009 | 0.121 | 598 | 23.3 |
| 3.4 | 0.008 | 0.261 | 0.001 | 0.126 | 0.008 | 0.150 | 711 | 28.4 |
| 3.6 | 0.007 | 0.216 | 0.001 | 0.137 | 0.005 | 0.168 | 750 | 30.5 |
| 3.8 | 0.005 | 0.158 | 0.001 | 0.130 | 0.002 | 0.174 | 702 | 28.9 |
| 4.0 | 0.003 | 0.110 | 0.000 | 0.098 | 0.001 | 0.145 | 584 | 24 |
| 4.2 | 0.001 | 0.046 | 0.000 | 0.040 | 0.000 | 0.063 | 670 | 26.4 |
| 4.4 | 0.000 | 0.009 | 0.000 | 0.006 | 0.000 | 0.139 | 1740 | 65.7 |
| 4.6 | 0.004 | 0.030 | 0.001 | 0.002 | 0.003 | 1.140 | 4430 | 167 |
| 4.8 | 0.012 | 0.101 | 0.003 | 0.006 | 0.008 | 2.823 | 7940 | 298 |
| 5.0 | 0.012 | 0.170 | 0.004 | 0.009 | 0.011 | 3.687 | 10300 | 388 |
| 5.2 | 0.007 | 0.216 | 0.004 | 0.012 | 0.013 | 3.938 | 10100 | 377 |
| 5.4 | 0.003 | 0.131 | 0.002 | 0.008 | 0.007 | 2.269 | 7210 | 270 |
| 5.6 | 0.000 | 0.028 | 0.001 | 0.002 | 0.001 | 0.562 | 4450 | 167 |
| 5.8 | 0.000 | 0.023 | 0.001 | 0.001 | 0.001 | 1.109 | 3970 | 149 |
| 6.0 | 0.000 | 0.047 | 0.002 | 0.002 | 0.002 | 2.022 | 4100 | 154 |
| 6.2 | 0.000 | 0.023 | 0.001 | 0.001 | 0.001 | 0.837 | 2840 | 107 |
| 6.4 | 0.000 | 0.002 | 0.000 | 0.000 | 0.000 | 0.074 | 1220 | 45.9 |
| 6.6 | 0.001 | 0.002 | 0.000 | 0.002 | 0.000 | 0.023 | 725 | 27.6 |
| 6.8 | 0.008 | 0.028 | 0.001 | 0.023 | 0.003 | 0.331 | 1290 | 49.3 |
| 7.0 | 0.022 | 0.079 | 0.003 | 0.065 | 0.008 | 0.919 | 1810 | 69.2 |
| 7.2 | 0.011 | 0.040 | 0.002 | 0.032 | 0.004 | 0.459 | 1410 | 54.1 |
| 7.4 | 0.001 | 0.004 | 0.000 | 0.003 | 0.000 | 0.041 | 601 | 23 |
| 7.6 | 0.000 | 0.000 | 0.000 | 0.000 | 0.000 | 0.001 | 139 | 5.32 |
| 14.0 | 0.004 | 0.000 | 0.000 | 0.000 | 0.000 | 0.000 | 127 | 4.62 |
| 14.2 | 0.116 | 0.000 | 0.000 | 0.000 | 0.001 | 0.002 | 494 | 18 |
| 14.4 | 0.785 | 0.002 | 0.000 | 0.003 | 0.004 | 0.014 | 1120 | 40.9 |
| 14.6 | 1.461 | 0.003 | 0.000 | 0.009 | 0.007 | 0.024 | 1530 | 55.7 |
| 14.8 | 0.978 | 0.002 | 0.000 | 0.010 | 0.005 | 0.013 | 1270 | 46.4 |
| 15.0 | 0.270 | 0.001 | 0.000 | 0.004 | 0.001 | 0.003 | 658 | 24 |
| 15.2 | 0.025 | 0.000 | 0.000 | 0.000 | 0.000 | 0.000 | 212 | 7.74 |
| 15.4 | 0.001 | 0.000 | 0.000 | 0.000 | 0.000 | 0.000 | 42 | 1.54 |

The peaks at 1.5 keV are below. A peak's place in LAK is the energy that has the same share of the electrons above it.

| Phase | Binding energy (eV) | In LAK (eV) | Height (b/eV per atom) | Made of |
| --- | --- | --- | --- | --- |
| HgCl | 5.1 ± <0.1 | 5.1 | 10600 | Hg d 99% |
| HgCl | 7.0 ± <0.1 | 7.0 | 1810 | Hg d 95% |
| HgCl | 14.6 ± 0.2 | 14.8 | 1530 | Cl s 96% |

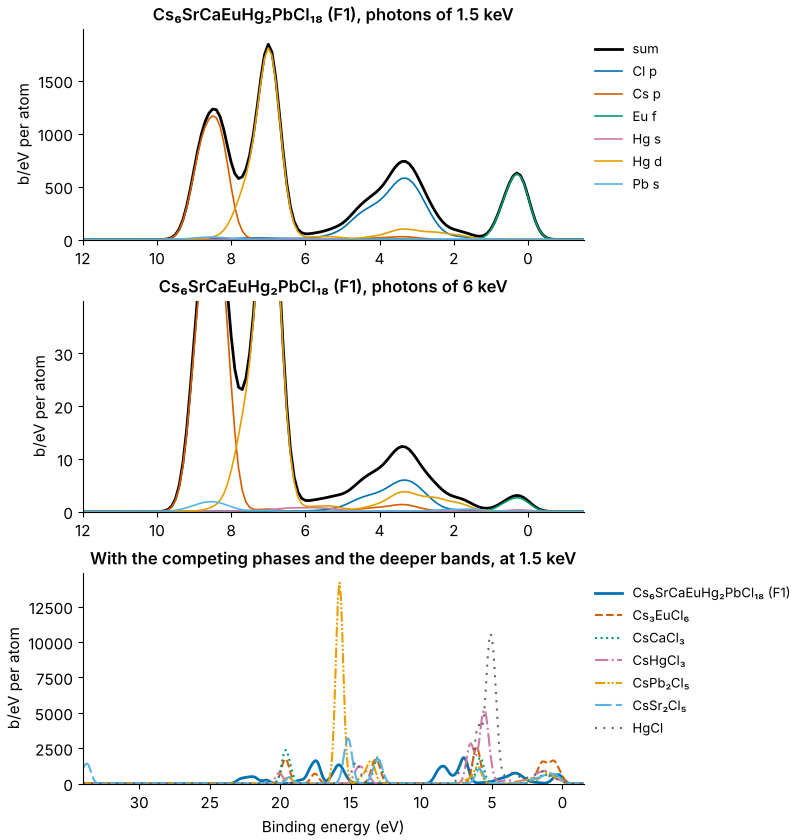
The valence photoemission of Cs6SrCaEuHg2PbCl18 (F1) in r²SCAN without spin–orbit coupling, by orbital at two photon energies, and beside its competing phases. Each crystal's energies are counted from its own valence top, or Fermi level if it has no gap, and lines are drawn 0.6 eV wide. The first two panels are scaled to the upper band, so a deeper peak may run off them.

### Wall times

Each is the whole time from the start to the converged result. Like runs can differ several times over from one machine to another.

```
VASP, r²SCAN, valence states, Cs6SrCaEuHg2PbCl18 (F1-1), 60 atoms, 500 eV, 5×5×1 k-points: 33.6 min on 60 virtual CPU cores (AMD EPYC)
VASP, LAK, valence states, Cs6SrCaEuHg2PbCl18 (F1-1), 60 atoms, 500 eV, 5×5×1 k-points: 32.2 min on 60 virtual CPU cores (AMD EPYC)
VASP, r²SCAN, valence states, Cs6SrCaEuHg2PbCl18 (F1-441), 60 atoms, 500 eV, 5×5×1 k-points: 82.2 min on 60 virtual CPU cores (AMD EPYC)
VASP, LAK, valence states, Cs6SrCaEuHg2PbCl18 (F1-441), 60 atoms, 500 eV, 5×5×1 k-points: 143.0 min on 60 virtual CPU cores (AMD EPYC)
VASP, r²SCAN, valence states, Cs3EuCl6, 40 atoms, 500 eV, 4×2×2 k-points: 392.2 min on 16 virtual CPU cores (AMD EPYC)
VASP, LAK, valence states, Cs3EuCl6, 40 atoms, 500 eV, 4×2×2 k-points: 71.7 min on 60 virtual CPU cores (Intel(R) Xeon(R) Processor)
VASP, r²SCAN, valence states, CsCaCl3, 10 atoms, 500 eV, 5×5×5 k-points: 0.55 min on 16 virtual CPU cores (AMD EPYC)
VASP, LAK, valence states, CsCaCl3, 10 atoms, 500 eV, 5×5×5 k-points: 0.70 min on 16 virtual CPU cores (AMD EPYC)
VASP, r²SCAN, valence states, CsHgCl3, 45 atoms, 500 eV, 3×3×3 k-points: 6.4 min on 16 virtual CPU cores (AMD EPYC)
VASP, LAK, valence states, CsHgCl3, 45 atoms, 500 eV, 3×3×3 k-points: 7.0 min on 16 virtual CPU cores (AMD EPYC)
VASP, r²SCAN, valence states, CsPb2Cl5, 16 atoms, 500 eV, 4×4×4 k-points: 1.2 min on 16 virtual CPU cores (AMD EPYC)
VASP, LAK, valence states, CsPb2Cl5, 16 atoms, 500 eV, 4×4×4 k-points: 2.0 min on 16 virtual CPU cores (Intel(R) Xeon(R) Processor)
VASP, r²SCAN, valence states, CsSr2Cl5, 32 atoms, 500 eV, 4×3×2 k-points: 5.6 min on 16 virtual CPU cores (AMD EPYC)
VASP, LAK, valence states, CsSr2Cl5, 32 atoms, 500 eV, 4×3×2 k-points: 3.6 min on 16 virtual CPU cores (AMD EPYC)
VASP, r²SCAN, valence states, HgCl, 4 atoms, 500 eV, 7×7×5 k-points: 0.32 min on 16 virtual CPU cores (AMD EPYC)
VASP, LAK, valence states, HgCl, 4 atoms, 500 eV, 7×7×5 k-points: 0.58 min on 16 virtual CPU cores (AMD EPYC)
```

## Native point defects in polymorph F1 of Cs₆SrCaEuHg₂PbCl₁₈

### The set-up

The host is state F1-1, which belongs to polymorph F1. Its space group is P4bm, with 60 atoms in its smallest cell. Only one of the polymorph's orderings was used, and it stands for orderings with 63% of the weight at 300 K.

Each defect is put in a supercell of 120 atoms, whose edges are 10.73, 10.73 and 33.21 Å and whose angles are 90.0°, 90.0° and 90.0°. A defect lies 10.73 Å from its nearest image. The supercell's vectors are the rows (−1, −1, 0), (−1, 1, 0) and (0, 0, −1) in the small cell's. The cell is held at the perfect crystal's size and shape, as suits a dilute defect, and all the atoms move, with no symmetry imposed.

The energies are from VASP in r²SCAN+rVV10, with plane waves to 420 eV and lighter PAW datasets than the crystal's own relaxation had, as is usual for supercells. The supercell's k-mesh is 2×2×1, with a Gaussian smearing of 0.1 eV. The atoms are relaxed on it. A mesh with one more point along each axis then gives the energies that are used, and the difference measures their error. VASP's output for the small cell, with these settings, ended as follows.

```
       N       E                     dE             d eps       ncg     rms          rms(c)
...
DAV:  20    -0.105742430547E+04   -0.13048E-02   -0.10089E-02 13800   0.333E-01    0.540E-01
DAV:  21    -0.105742509996E+04   -0.79449E-03   -0.28197E-03 13770   0.225E-01    0.521E-01
DAV:  22    -0.105742517579E+04   -0.75839E-04   -0.70042E-04 13035   0.630E-02    0.465E-01
DAV:  23    -0.105742572028E+04   -0.54448E-03   -0.13789E-04  7695   0.806E-02    0.412E-01
DAV:  24    -0.105742638906E+04   -0.66878E-03   -0.22785E-03 13095   0.351E-01    0.210E-01
DAV:  25    -0.105742649598E+04   -0.10692E-03   -0.84941E-04 13350   0.727E-02    0.194E-01
DAV:  26    -0.105742652826E+04   -0.32280E-04   -0.11172E-04  7605   0.281E-02    0.194E-01
DAV:  27    -0.105742651939E+04    0.88710E-05   -0.67656E-05  7095   0.367E-02
   1 F= -.10574265E+04 E0= -.10574145E+04  d E =-.241101E-01  mag=    -0.0000

  free  energy   TOTEN  =     -1057.42651939 eV
  energy  without entropy=    -1057.40240924  energy(sigma->0) =    -1057.41446431
```

The perfect supercell's last run took 233 min of wall time on 60 CPU cores. VASP's last iterations for it, and its energy in eV, were these.

```
       N       E                     dE             d eps       ncg     rms          rms(c)
...
DAV:  31    -0.211490379233E+04    0.26505E-02   -0.26800E-03 12540   0.161E-01    0.134E+00
DAV:  32    -0.211490038936E+04    0.34030E-02   -0.10722E-02 16470   0.421E-01    0.938E-01
DAV:  33    -0.211490050444E+04   -0.11508E-03   -0.42202E-03 12060   0.205E-01    0.810E-01
DAV:  34    -0.211490115867E+04   -0.65423E-03   -0.16913E-03  9315   0.165E-01    0.702E-01
DAV:  35    -0.211490146303E+04   -0.30435E-03   -0.92520E-04  8445   0.141E-01    0.684E-01
DAV:  36    -0.211490158350E+04   -0.12048E-03   -0.30439E-04  6660   0.115E-01
   1 F= -.21149016E+04 E0= -.21148757E+04  d E =-.517416E-01  mag=     0.0029

  free  energy   TOTEN  =     -2114.90158350 eV
  energy  without entropy=    -2114.84984188  energy(sigma->0) =    -2114.87571269
```

With the second sampling of k, which measures the error of the first, it gave this.

```
   1 F= -.21148951E+04 E0= -.21148779E+04  d E =-.343367E-01  mag=     0.0079
```

With these settings the largest force in the small cell was 0.421 eV/Å, so its atoms were relaxed again, which left 0.041 eV/Å on a 5×5×1 mesh. All the work on the small cell took 98 min of wall time on 60 CPU cores. The perfect supercell's energy is −2114.8757 eV, or −17.6240 eV per atom, against −1057.4145/60 = −17.6236 from the small cell on that mesh. On the denser mesh the supercell's is −2114.8779 eV, which is the one that the defects are compared with. The ions' moments start with 1 Eu up and 1 Eu down in the cell of 60 atoms, an order taken from the study of its magnetism. A Hubbard term is added, with U − J = 5.7 eV on the f shell of Eu (fitted to give HSE06's gap), in the crystal and in every phase that holds that element.

A defect's formation energy is

E_f = E_defect − E_perfect − Σ n_i μ_i,

where n_i atoms of element i are added from a reservoir at the chemical potential μ_i. With no gap to speak of in these runs, the electrons screen any charge, so only neutral cells are needed.

### The chemical potentials

The potentials must add up to the crystal's energy, and mustn't be so high that another phase would grow instead. From the competing phases that the structure search had relaxed in its learned potential, those that bound this region were picked, with the pure elements, and calculated with the supercells' settings. Each takes the form that that potential puts lowest at 0 K, or a nearly equal one, so molecular elements are solids or lone molecules with no thermal energy. A phase marked as estimated was too large, didn't finish or ended in a false electronic state, and keeps the height that the learned potential gives it against the calculated ones. A U suits ions and not metals, so the pure metals that have one, and their alloys, may be far too high, the more so if they ran without moments. That shifts their Δμ and every value against the pure elements, but cancels under any condition that those phases don't bound. A phase whose cell had already been relaxed in DFT, for the crystal's stability, keeps that cell, and only its atoms move.

VASP's last line for each phase is this, with the cell that it's for.

```
Cl4             1 F= -.23804712E+02 E0= -.23804712E+02  d E =-.734658E-20
Eu4Cl8          1 F= -.23451440E+03 E0= -.23451440E+03  d E =-.556495E-47  mag=    28.0000
Cl20Cs8Eu4      1 F= -.54248936E+03 E0= -.54248936E+03  d E =-.162661E-36  mag=    24.0000
Eu2             1 F= -.77003308E+02 E0= -.76997661E+02  d E =-.112940E-01  mag=    16.6417
Hg3             1 F= -.14717352E+03 E0= -.14717214E+03  d E =-.275045E-02
Cs1Cl1          1 F= -.34955245E+02 E0= -.34955245E+02  d E =-.994491E-22
Cl2Hg2          1 F= -.11246399E+03 E0= -.11246399E+03  d E =-.280108E-14
Pb4Cl8          1 F= -.28699195E+03 E0= -.28699195E+03  d E =-.465023E-25
Sr1Cl2          1 F= -.35032781E+02 E0= -.35032781E+02  d E =-.103990E-16
Cl27Cs9Hg9      1 F= -.88418305E+03 E0= -.88418305E+03  d E =-.857772E-12
Cs1Hg5Cl11      1 F= -.35033388E+03 E0= -.35033388E+03  d E =-.298930E-11
Cs8Pb2Cl12      1 F= -.42342607E+03 E0= -.42342607E+03  d E =-.220740E-24
Cl10Cs2Pb4      1 F= -.35734785E+03 E0= -.35734785E+03  d E =-.113692E-34
Cs12Hg4Cl20     1 F= -.67247485E+03 E0= -.67247485E+03  d E =-.335430E-15
Pb1             1 F= -.55903210E+02 E0= -.55900029E+02  d E =-.636284E-02
Cs1             1 F= -.24568717E+02 E0= -.24563795E+02  d E =-.984409E-02
Sr1             1 F= -.14837438E+02 E0= -.14833116E+02  d E =-.864406E-02
Cs8Ca2Cl12      1 F= -.33334717E+03 E0= -.33334717E+03  d E =-.569021E-23
Cl6Ca2Cs2       1 F= -.12380962E+03 E0= -.12380962E+03  d E =-.921151E-29
Cs3Ca2Cl7       1 F= -.15874539E+03 E0= -.15874539E+03  d E =-.106394E-33
Cl20Sr8Cs4      1 F= -.42098411E+03 E0= -.42098411E+03  d E =-.489540E-13
Ca1             1 F= -.67510948E+01 E0= -.67486531E+01  d E =-.488345E-02
Cs2Hg4Cl10      1 F= -.32253527E+03 E0= -.32253527E+03  d E =-.127967E-17
```

A phase's energy is its E0 over its atoms, and its formation energy is that less the pure elements' in the same proportions. For the crystal that is −17.6236 − (0.2000 × (−24.5638) + 0.0333 × (−14.8331) + 0.0333 × (−6.7487) + 0.0333 × (−38.4988) + 0.0667 × (−49.0574) + 0.0333 × (−55.9000) + 0.6000 × (−5.9512)) = −2.004 eV per atom.

| Phase | Space group | Energy (eV/atom) | Formation energy (eV/atom) | In the learned potential | Source |
|---|---|---|---|---|---|
| Cl | Cmce | −5.9512 | 0.000 | 0.000 | DFT |
| EuCl₂ | Pnma | −19.5429 | −2.742 | −2.755 | DFT |
| CsEu₂Cl₇ | Pnma | −16.6250 | −2.303 | −2.327 | estimated |
| Cs₃EuCl₆ | C2/c | −17.0724 | −2.283 | −2.316 | estimated |
| Cs₂EuCl₅ | Pnma | −16.9528 | −2.280 | −2.325 | DFT |
| Eu | P6_3/mmc | −38.4988 | 0.000 | 0.000 | DFT |
| Hg | P-1 | −49.0574 | 0.000 | 0.000 | DFT |
| CsCl | Pm-3m | −17.4776 | −2.220 | −2.205 | DFT |
| HgCl | I4/mmm | −28.1160 | −0.612 | −0.605 | DFT |
| PbCl₂ | Pnma | −23.9160 | −1.315 | −1.141 | DFT |
| SrCl₂ | Fm-3m | −11.6776 | −2.766 | −2.795 | DFT |
| CsHgCl₃ | P3_2 | −19.6485 | −1.354 | −1.346 | DFT |
| CsHg₅Cl₁₁ | C2/m | −20.6079 | −0.884 | −0.890 | DFT |
| Cs₄PbCl₆ | R-3c | −19.2466 | −1.986 | −1.936 | DFT |
| CsPb₂Cl₅ | I4/mcm | −22.3342 | −1.569 | −1.435 | DFT |
| Cs₃HgCl₅ | Pnma | −18.6799 | −1.735 | −1.738 | DFT |
| Pb | Fm-3m | −55.9000 | 0.000 | 0.000 | DFT |
| Cs | Im-3m | −24.5638 | 0.000 | 0.000 | DFT |
| Sr | Fm-3m | −14.8331 | 0.000 | 0.000 | DFT |
| Cs₄CaCl₆ | R-3c | −15.1521 | −2.360 | −2.367 | DFT |
| CsCaCl₃ | I4/mcm | −12.3810 | −2.548 | −2.556 | DFT |
| Cs₃Ca₂Cl₇ | I4/mmm | −13.2288 | −2.492 | −2.499 | DFT |
| CsSr₂Cl₅ | P2_1/c | −13.1558 | −2.658 | −2.670 | DFT |
| Ca | Fm-3m | −6.7487 | 0.000 | 0.000 | DFT |
| CsHg₂Cl₅ | P2_1/m | −20.1585 | −1.104 | −1.109 | DFT |
| Cs₆SrCaEuHg₂PbCl₁₈ | P4bm | −17.6236 | −2.004 |  | DFT |

With these settings the crystal lies 12 meV per atom above a mixture of Cs₃EuCl₆, HgCl, CsHgCl₃, CsPb₂Cl₅, CsCaCl₃ and CsSr₂Cl₅, so no chemical potentials make it stable. A choice has to be made, and the one made here is to raise every other phase by those 12 meV per atom. The crystal then just touches that mixture, and the potentials can move only as far as the mixture's own can. This describes a metastable crystal that is kept from splitting, and a potential can exceed its pure element's by that much.

Writing Δμ for a potential less the pure element's, the crystal requires 0.2000 Δμ(Cs) + 0.0333 Δμ(Sr) + 0.0333 Δμ(Ca) + 0.0333 Δμ(Eu) + 0.0667 Δμ(Hg) + 0.0333 Δμ(Pb) + 0.6000 Δμ(Cl) = −2.004 eV. The region's corners are these, in eV.

| Δμ(Cs) | Δμ(Sr) | Δμ(Ca) | Δμ(Eu) | Δμ(Hg) | Δμ(Pb) | Δμ(Cl) | Phases that it touches |
|---|---|---|---|---|---|---|---|
| −3.49 | −6.32 | −6.16 | −6.18 | −0.19 | −1.96 | −1.01 | CsEu₂Cl₇, Cs₃EuCl₆, HgCl, CsHgCl₃, CsPb₂Cl₅, CsCaCl₃, CsSr₂Cl₅ |
| −3.34 | −6.20 | −6.09 | −6.18 | −0.12 | −1.85 | −1.08 | Cs₃EuCl₆, HgCl, CsHgCl₃, Cs₄PbCl₆, CsPb₂Cl₅, CsCaCl₃, CsSr₂Cl₅ |

Two conditions are followed in full, each the mean of the corners at one extreme. Cs-rich, where the crystal touches Cs₃EuCl₆, HgCl, CsHgCl₃, Cs₄PbCl₆, CsPb₂Cl₅, CsCaCl₃ and CsSr₂Cl₅, has Δμ = −3.34 eV for Cs, −6.20 eV for Sr, −6.09 eV for Ca, −6.18 eV for Eu, −0.12 eV for Hg, −1.85 eV for Pb and −1.08 eV for Cl. Cs-poor, where the crystal touches CsEu₂Cl₇, Cs₃EuCl₆, HgCl, CsHgCl₃, CsPb₂Cl₅, CsCaCl₃ and CsSr₂Cl₅, has Δμ = −3.49 eV for Cs, −6.32 eV for Sr, −6.16 eV for Ca, −6.18 eV for Eu, −0.19 eV for Hg, −1.96 eV for Pb and −1.01 eV for Cl.

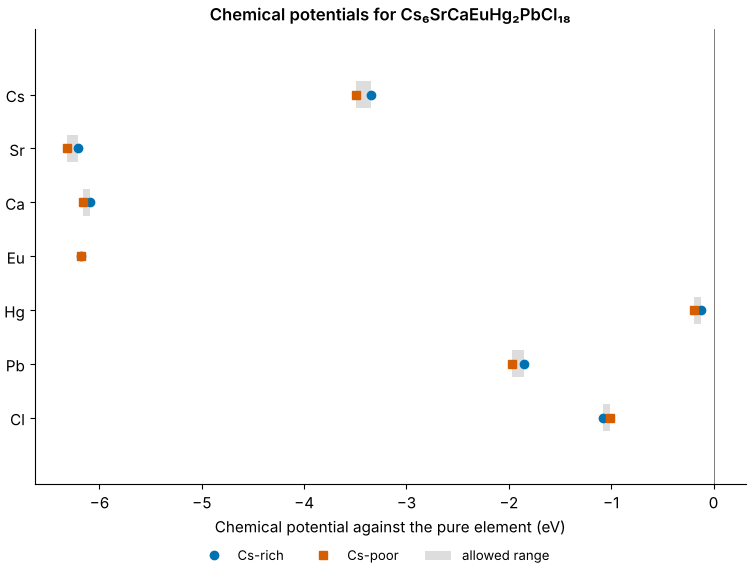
The range over which each element's chemical potential can vary, and its values under the two conditions that are used. The ranges aren't independent, since the potentials must add up to the crystal's own energy.

### Choosing each defect's site

The small cell has 24 distinct sites, and the widest corners of the atoms' Voronoi cells give 8 distinct voids. Its vectors are (−7.590, 0.000, 0.000), (0.000, 7.590, 0.000) and (0.000, 0.000, −33.214) Å.

| Site | Fractional coordinates | In the small cell | Nearest atom (Å) |
|---|---|---|---|
| Cs1 | 0.500 0.000 0.424 | 2 |  |
| Cs2 | 0.000 0.500 0.909 | 2 |  |
| Cs3 | 0.000 0.500 0.754 | 2 |  |
| Cs4 | 0.500 0.000 0.242 | 2 |  |
| Cs5 | 0.500 0.000 0.092 | 2 |  |
| Cs6 | 0.000 0.500 0.573 | 2 |  |
| Sr1 | 0.500 0.500 0.664 | 2 |  |
| Ca1 | 0.500 0.500 0.832 | 2 |  |
| Eu1 | 0.000 0.000 0.000 | 2 |  |
| Hg1 | 0.000 0.000 0.167 | 2 |  |
| Hg2 | 0.500 0.500 0.498 | 2 |  |
| Pb1 | 0.000 0.000 0.333 | 2 |  |
| Cl1 | 0.830 0.670 0.332 | 4 |  |
| Cl2 | 0.178 0.679 0.997 | 4 |  |
| Cl3 | 0.747 0.247 0.834 | 4 |  |
| Cl4 | 0.250 0.250 0.499 | 4 |  |
| Cl5 | 0.000 0.000 0.419 | 2 |  |
| Cl6 | 0.500 0.500 0.915 | 2 |  |
| Cl7 | 0.328 0.172 0.666 | 4 |  |
| Cl8 | 0.250 0.750 0.164 | 4 |  |
| Cl9 | 0.500 0.500 0.752 | 2 |  |
| Cl10 | 0.000 0.000 0.247 | 2 |  |
| Cl11 | 0.000 0.000 0.082 | 2 |  |
| Cl12 | 0.500 0.500 0.579 | 2 |  |
| void 1 | 0.747 0.247 0.589 | 4 | 2.71 |
| void 2 | 0.248 0.748 0.409 | 4 | 2.7 |
| void 3 | 0.249 0.250 0.743 | 4 | 2.7 |
| void 4 | 0.252 0.248 0.256 | 4 | 2.7 |
| void 5 | 0.245 0.255 0.075 | 4 | 2.69 |
| void 6 | 0.248 0.252 0.920 | 4 | 2.69 |
| void 7 | 0.505 0.978 0.831 | 3 | 2.57 |
| void 8 | 0.760 0.581 0.621 | 8 | 2.5 |

Every vacancy, interstitial and antisite was first relaxed, shaken and neutral, in the potential PET-OMat, with the far atoms held, and the lowest site of each kind went on to DFT. Cations and anions were put on one another's sites only where their electronegativities are close. The table gives the energy that it returned for each, in eV, with a star where the relaxation hadn't ended. The perfect supercell's was −438.745.

| Defect | Sites | Chosen |
|---|---|---|
| Cs vacancy | Cs1 −434.072; Cs2 −434.902; Cs3 −434.461; Cs4 −434.303; Cs5 −434.684; Cs6 −434.145 | Cs2 |
| Cs interstitial | void 1 −440.023; void 2 −440.295; void 3 −439.198; void 4 −440.400; void 5 −439.788; void 6 −439.135; void 7 −438.820; void 8 −440.096 | void 4 |
| Cs-on-Sr antisite | Sr1 −433.626 | Sr1 |
| Cs-on-Ca antisite | Ca1 −432.949 | Ca1 |
| Cs-on-Eu antisite | Eu1 −425.790 | Eu1 |
| Cs-on-Hg antisite | Hg1 −441.029; Hg2 −440.680 | Hg1 |
| Cs-on-Pb antisite | Pb1 −435.679 | Pb1 |
| Sr vacancy | Sr1 −429.265 | Sr1 |
| Sr interstitial | void 1 −442.068; void 2 −442.522; void 3 −440.144; void 4 −442.706; void 5 −441.803*; void 6 −440.358; void 7 −438.800; void 8 −442.068* | void 4 |
| Sr-on-Cs antisite | Cs1 −440.886; Cs2 −439.984; Cs3 −440.320*; Cs4 −440.737*; Cs5 −440.560; Cs6 −440.759 | Cs1 |
| Sr-on-Ca antisite | Ca1 −438.222 | Ca1 |
| Sr-on-Eu antisite | Eu1 −430.075 | Eu1 |
| Sr-on-Hg antisite | Hg1 −445.294; Hg2 −445.363 | Hg2 |
| Sr-on-Pb antisite | Pb1 −440.601 | Pb1 |
| Ca vacancy | Ca1 −429.668 | Ca1 |
| Ca interstitial | void 1 −442.083; void 2 −442.723; void 3 −440.428; void 4 −442.919; void 5 −441.790; void 6 −440.582; void 7 −439.317; void 8 −442.258 | void 4 |
| Ca-on-Cs antisite | Cs1 −440.642; Cs2 −439.844*; Cs3 −440.212; Cs4 −440.551*; Cs5 −440.374; Cs6 −440.464 | Cs1 |
| Ca-on-Sr antisite | Sr1 −439.065 | Sr1 |
| Ca-on-Eu antisite | Eu1 −430.355 | Eu1 |
| Ca-on-Hg antisite | Hg1 −445.762; Hg2 −445.862 | Hg2 |
| Ca-on-Pb antisite | Pb1 −440.909 | Pb1 |
| Eu vacancy | Eu1 −422.090 | Eu1 |
| Eu interstitial | void 1 −450.434*; void 2 −450.933; void 3 −448.599; void 4 −451.142; void 5 −449.999; void 6 −448.793; void 7 −447.260; void 8 −450.429 | void 4 |
| Eu-on-Cs antisite | Cs1 −449.262; Cs2 −448.235; Cs3 −448.649; Cs4 −449.112; Cs5 −448.924; Cs6 −449.137 | Cs1 |
| Eu-on-Sr antisite | Sr1 −447.498 | Sr1 |
| Eu-on-Ca antisite | Ca1 −446.875 | Ca1 |
| Eu-on-Hg antisite | Hg1 −454.022; Hg2 −454.158 | Hg2 |
| Eu-on-Pb antisite | Pb1 −449.489 | Pb1 |
| Hg vacancy | Hg1 −438.469; Hg2 −437.682 | Hg1 |
| Hg interstitial | void 1 −437.366; void 2 −437.384; void 3 −437.310; void 4 −437.471; void 5 −437.335; void 6 −437.235; void 7 −436.921; void 8 −437.485* | void 8 |
| Hg-on-Cs antisite | Cs1 −434.037; Cs2 −434.805; Cs3 −434.454; Cs4 −434.259; Cs5 −434.604; Cs6 −434.141 | Cs2 |
| Hg-on-Sr antisite | Sr1 −431.714 | Sr1 |
| Hg-on-Ca antisite | Ca1 −431.331 | Ca1 |
| Hg-on-Eu antisite | Eu1 −422.988 | Eu1 |
| Hg-on-Pb antisite | Pb1 −433.728 | Pb1 |
| Pb vacancy | Pb1 −431.989 | Pb1 |
| Pb interstitial | void 1 −440.428*; void 2 −440.811; void 3 −439.354; void 4 −441.015; void 5 −440.161*; void 6 −439.192; void 7 −438.718; void 8 −440.480* | void 4 |
| Pb-on-Cs antisite | Cs1 −438.930; Cs2 −437.943; Cs3 −438.134; Cs4 −438.890*; Cs5 −438.729; Cs6 −438.723 | Cs1 |
| Pb-on-Sr antisite | Sr1 −436.782 | Sr1 |
| Pb-on-Ca antisite | Ca1 −436.181 | Ca1 |
| Pb-on-Eu antisite | Eu1 −428.122 | Eu1 |
| Pb-on-Hg antisite | Hg1 −443.516; Hg2 −443.536 | Hg2 |
| Cl vacancy | Cl1 −435.248; Cl2 −434.022; Cl3 −433.669; Cl4 −435.294; Cl5 −435.275; Cl6 −433.935; Cl7 −434.457; Cl8 −435.215; Cl9 −434.059; Cl10 −435.853; Cl11 −434.617; Cl12 −434.919 | Cl10 |
| Cl interstitial | void 1 −440.078; void 2 −439.922; void 3 −440.221; void 4 −440.185; void 5 −440.911; void 6 −440.912; void 7 −440.095*; void 8 −440.460* | void 6 |

Together these 140 relaxations took 3 min of wall time on 60 CPU cores.

### The defects, one by one

Each energy's error bar adds these in quadrature, in this order: its change with the second sampling of k, and the energy that the optimiser still expected to gain, or that of the last three steps where a large force was left. The sum goes up to the next 0.01 eV, unless it's within 0.003 eV of the one below, and is never under 0.01 eV. In VASP's lines F is the free energy and E0 the energy without smearing, which is the one used, and the count of steps starts again whenever the program did.

#### The Cs vacancy, on site Cs2

##### Charge 0

VASP printed this energy after each step of the relaxation, in eV, and then these last iterations.

```
   1 F= -.20862696E+04 E0= -.20862190E+04  d E =-.101218E+00  mag=     0.0041
   1 F= -.20863627E+04 E0= -.20863120E+04  d E =-.208636E+04  mag=     0.0106
   2 F= -.20863851E+04 E0= -.20863354E+04  d E =-.208639E+04  mag=     0.0021
   3 F= -.20863815E+04 E0= -.20863316E+04  d E =-.208638E+04  mag=     0.0040
   4 F= -.20863919E+04 E0= -.20863421E+04  d E =-.208639E+04  mag=     0.0042
   5 F= -.20863908E+04 E0= -.20863410E+04  d E =-.208639E+04  mag=     0.0048
   6 F= -.20863955E+04 E0= -.20863459E+04  d E =-.208640E+04  mag=     0.0046
   7 F= -.20863971E+04 E0= -.20863477E+04  d E =-.208640E+04  mag=     0.0025
   8 F= -.20863954E+04 E0= -.20863459E+04  d E =-.208640E+04  mag=     0.0032
   9 F= -.20863893E+04 E0= -.20863398E+04  d E =-.208639E+04  mag=     0.0087
  10 F= -.20863927E+04 E0= -.20863433E+04  d E =-.208639E+04  mag=     0.0074
  11 F= -.20863943E+04 E0= -.20863451E+04  d E =-.208639E+04  mag=     0.0044
  12 F= -.20863973E+04 E0= -.20863479E+04  d E =-.208640E+04  mag=     0.0029
   1 F= -.20863973E+04 E0= -.20863480E+04  d E =-.986151E-01  mag=     0.0155

       N       E                     dE             d eps       ncg     rms          rms(c)
...
DAV:   3    -0.208641284342E+04   -0.73902E-01   -0.12203E-01 12390   0.566E+00    0.675E+00
DAV:   4    -0.208638641038E+04    0.26433E-01   -0.11728E-01 10800   0.594E+00    0.234E+00
DAV:   5    -0.208639460768E+04   -0.81973E-02   -0.26132E-02 13380   0.145E+00    0.125E+00
DAV:   6    -0.208639750428E+04   -0.28966E-02   -0.11975E-02 11490   0.960E-01    0.150E+00
DAV:   7    -0.208639747852E+04    0.25763E-04   -0.32017E-03 11070   0.549E-01    0.125E+00
DAV:   8    -0.208639726061E+04    0.21791E-03   -0.11524E-03  7785   0.469E-01
   1 F= -.20863973E+04 E0= -.20863480E+04  d E =-.986151E-01  mag=     0.0155

  free  energy   TOTEN  =     -2086.39726061 eV
  energy  without entropy=    -2086.29864548  energy(sigma->0) =    -2086.34795304
```

It started from PET-OMat's structure, slightly shaken. In 14 steps F fell by 0.13 eV, E0 ended at −2086.3479 eV, and the largest force ended at 0.071 eV/Å. The cell's moment is −0.01 μB, against 0.00 without the defect. The relaxation took 390 min of wall time on 60 CPU cores.

Its atoms are Cl 1 to 72, Ca 73 to 76, Sr 77 to 80, Cs 81 to 103, Eu 104 to 107, Hg 108 to 115 and Pb 116 to 119. These are the relaxed atoms nearest to the defect, and any others that moved far, with the moments that VASP found in their spheres.

| Atom | From the defect (Å) | Offset x, y, z (Å) | Moved (Å) | Moment (μB) |
|---|---|---|---|---|
| Cl2 | 3.69 | −1.38 1.38 −3.13 | 0.18 | 0.00 |
| Cl56 | 3.71 | 1.39 −1.38 −3.15 | 0.20 | 0.00 |
| Cl64 | 3.77 | 1.95 1.95 2.57 | 0.10 | 0.00 |
| Cl10 | 3.77 | −1.95 −1.95 2.57 | 0.10 | 0.00 |
| Cl21 | 3.80 | −1.98 1.98 2.57 | 0.10 | 0.00 |
| Cl39 | 3.81 | 1.98 −1.99 2.57 | 0.10 | 0.00 |
| Cl60 | 3.97 | 0.00 3.97 −0.20 | 0.18 | −0.01 |
| Cl6 | 3.97 | −3.97 −0.01 −0.20 | 0.18 | 0.01 |
| Cl42 | 3.98 | 3.97 0.00 −0.20 | 0.18 | 0.01 |
| Cl24 | 3.98 | −0.01 −3.97 −0.21 | 0.18 | −0.01 |
| Ca76 | 4.54 | 0.00 3.77 2.53 | 0.04 | 0.00 |
| Ca75 | 4.54 | 3.77 0.00 2.53 | 0.04 | 0.00 |
| Ca74 | 4.55 | 0.00 −3.78 2.53 | 0.04 | 0.00 |
| Ca73 | 4.55 | −3.77 0.00 2.53 | 0.03 | 0.00 |

E_defect − E_perfect = −2086.3479 − (−2114.8757) = 28.528 eV.

The error bar lacks the part for the sampling of k, which wasn't measured. The error bar is √(0.000² + 0.006²), which is rounded to 0.01 eV.

Against the pure elements, E_f = 28.528 + (−24.564) = 3.96 ± 0.01 eV. It becomes 3.96 + (−3.34) = 0.62 eV when Cs-rich and 3.96 + (−3.49) = 0.47 eV when Cs-poor.

#### The Cs interstitial, from void 4

##### Charge 0

VASP printed this energy after each step of the relaxation, in eV, and then these last iterations.

```
   1 F= -.21407775E+04 E0= -.21407517E+04  d E =-.515482E-01  mag=     0.0017
   1 F= -.21409699E+04 E0= -.21409490E+04  d E =-.214097E+04  mag=    -0.0001
   2 F= -.21410228E+04 E0= -.21410046E+04  d E =-.214102E+04  mag=     0.0003
   3 F= -.21410406E+04 E0= -.21410255E+04  d E =-.214104E+04  mag=     0.0004
   4 F= -.21410413E+04 E0= -.21410335E+04  d E =-.214104E+04  mag=     0.0002
   5 F= -.21410675E+04 E0= -.21410593E+04  d E =-.214107E+04  mag=    -0.0002
   6 F= -.21410694E+04 E0= -.21410605E+04  d E =-.214107E+04  mag=    -0.0003
   7 F= -.21410727E+04 E0= -.21410642E+04  d E =-.214107E+04  mag=    -0.0003
   8 F= -.21410753E+04 E0= -.21410680E+04  d E =-.214108E+04  mag=    -0.0001
   9 F= -.21410757E+04 E0= -.21410677E+04  d E =-.214108E+04  mag=    -0.0002
  10 F= -.21410760E+04 E0= -.21410678E+04  d E =-.214108E+04  mag=    -0.0001
  11 F= -.21410774E+04 E0= -.21410695E+04  d E =-.214108E+04  mag=    -0.0002
  12 F= -.21410768E+04 E0= -.21410692E+04  d E =-.214108E+04  mag=    -0.0001
  13 F= -.21410780E+04 E0= -.21410703E+04  d E =-.214108E+04  mag=    -0.0003
  14 F= -.21410786E+04 E0= -.21410711E+04  d E =-.214108E+04  mag=    -0.0002
   1 F= -.21410790E+04 E0= -.21410718E+04  d E =-.145690E-01  mag=    -0.0000

       N       E                     dE             d eps       ncg     rms          rms(c)
...
DAV:  12    -0.214108149799E+04    0.88925E-03   -0.10949E-03  8235   0.122E-01    0.392E-01
DAV:  13    -0.214108067218E+04    0.82580E-03   -0.62133E-04  6645   0.161E-01    0.344E-01
DAV:  14    -0.214107996156E+04    0.71062E-03   -0.88265E-04  7995   0.160E-01    0.302E-01
DAV:  15    -0.214107964425E+04    0.31731E-03   -0.84728E-04  7275   0.154E-01    0.179E-01
DAV:  16    -0.214107925730E+04    0.38695E-03   -0.93953E-04  7770   0.153E-01    0.144E-01
DAV:  17    -0.214107903691E+04    0.22039E-03   -0.10734E-03  7455   0.156E-01
   1 F= -.21410790E+04 E0= -.21410718E+04  d E =-.145690E-01  mag=    -0.0000

  free  energy   TOTEN  =     -2141.07903691 eV
  energy  without entropy=    -2141.06446792  energy(sigma->0) =    -2141.07175242
```

It started from PET-OMat's structure, slightly shaken. In 16 steps F fell by 0.30 eV, E0 ended at −2141.0718 eV, and the largest force ended at 0.027 eV/Å. The cell's moment is 0.00 μB, against 0.00 without the defect. The relaxation and the second sampling of k took 244 min of wall time on 60 CPU cores.

Its atoms are Cl 1 to 72, Ca 73 to 76, Sr 77 to 80, Cs 81 to 105, Eu 106 to 109, Hg 110 to 117 and Pb 118 to 121. These are the relaxed atoms nearest to the defect, and any others that moved far, with the moments that VASP found in their spheres.

| Atom | From the defect (Å) | Offset x, y, z (Å) | Moved (Å) | Moment (μB) |
|---|---|---|---|---|
| Cs105 (the defect's) | 0.00 | 0.00 0.00 0.00 |  | 0.00 |
| Cl66 | 3.24 | −1.16 3.02 0.13 | 0.42 | 0.00 |
| Cl48 | 3.24 | 3.02 −1.16 0.13 | 0.42 | 0.00 |
| Cl70 | 3.26 | 0.87 0.87 3.02 | 0.30 | 0.00 |
| Cl55 | 3.32 | 1.37 1.37 −2.70 | 0.09 | 0.00 |
| Cs84 | 3.34 | −2.36 −2.36 0.00 | 1.68 | 0.00 |
| Cl62 | 3.48 | −2.50 0.13 −2.41 | 0.32 | 0.00 |
| Cl8 | 3.48 | 0.14 −2.50 −2.42 | 0.31 | 0.00 |
| Cs90 | 3.73 | 2.61 2.62 0.49 | 0.19 | 0.00 |
| Cl63 | 3.75 | −2.84 0.48 2.40 | 0.54 | 0.00 |
| Cl9 | 3.76 | 0.48 −2.84 2.41 | 0.54 | 0.00 |
| Hg116 | 4.05 | −1.21 2.62 2.85 | 0.06 | 0.00 |
| Hg114 | 4.05 | 2.62 −1.21 2.85 | 0.06 | 0.00 |
| Pb121 | 4.06 | −1.20 2.69 −2.79 | 0.11 | 0.00 |
| Cl12 | 5.52 | −5.38 −1.22 0.13 | 0.40 | 0.00 |
| Cl30 | 5.52 | −1.20 −5.39 0.13 | 0.40 | 0.00 |

These pairs are much closer than any of their kind in the perfect crystal: Cs–Cs at 3.34 Å, Cs–Cs at 3.73 Å, Cs–Cs at 3.73 Å and Pb–Cs at 4.06 Å.

E_defect − E_perfect = −2141.0718 − (−2114.8757) = −26.196 eV.

With the second sampling of k the same atoms gave this.

```
   1 F= -.21410889E+04 E0= -.21410700E+04  d E =-.377691E-01  mag=    -0.0012
```

There the difference is −2141.0700 − (−2114.8779) = −26.192 eV, which is the one used, as that mesh is denser. The error bar is √(0.004² + 0.006²), which is rounded to 0.01 eV.

Against the pure elements, E_f = −26.192 − (−24.564) = −1.63 ± 0.01 eV. It becomes −1.63 − (−3.34) = 1.72 eV when Cs-rich and −1.63 − (−3.49) = 1.87 eV when Cs-poor.

#### The Cs-on-Sr antisite, on site Sr1

##### Charge 0

VASP printed this energy after each step of the relaxation, in eV, and then these last iterations.

```
   1 F= -.21196522E+04 E0= -.21195962E+04  d E =-.111980E+00  mag=    -0.0629
   1 F= -.21200886E+04 E0= -.21200421E+04  d E =-.212009E+04  mag=    -0.0720
   2 F= -.21202163E+04 E0= -.21201706E+04  d E =-.212022E+04  mag=    -0.0751
   3 F= -.21202973E+04 E0= -.21202525E+04  d E =-.212030E+04  mag=    -0.0711
   4 F= -.21203102E+04 E0= -.21202651E+04  d E =-.212031E+04  mag=    -0.0644
   5 F= -.21203204E+04 E0= -.21202750E+04  d E =-.212032E+04  mag=    -0.0523
   6 F= -.21203354E+04 E0= -.21202898E+04  d E =-.212034E+04  mag=    -0.0423
   7 F= -.21203490E+04 E0= -.21203035E+04  d E =-.212035E+04  mag=    -0.0189
   8 F= -.21203520E+04 E0= -.21203061E+04  d E =-.212035E+04  mag=     0.0458
   9 F= -.21203615E+04 E0= -.21203159E+04  d E =-.212036E+04  mag=     0.0261
  10 F= -.21203554E+04 E0= -.21203097E+04  d E =-.212036E+04  mag=     0.0048
  11 F= -.21203555E+04 E0= -.21203096E+04  d E =-.212036E+04  mag=     0.0118
  12 F= -.21203576E+04 E0= -.21203118E+04  d E =-.212036E+04  mag=     0.0726
  13 F= -.21203624E+04 E0= -.21203166E+04  d E =-.212036E+04  mag=     0.0786
   1 F= -.21203631E+04 E0= -.21203178E+04  d E =-.907097E-01  mag=     0.0686

       N       E                     dE             d eps       ncg     rms          rms(c)
...
DAV:   4    -0.212036010865E+04    0.17091E-01   -0.81981E-02 10830   0.366E+00    0.257E+00
DAV:   5    -0.212036211821E+04   -0.20096E-02   -0.16081E-02 13215   0.108E+00    0.169E+00
DAV:   6    -0.212036313199E+04   -0.10138E-02   -0.12460E-02 10665   0.825E-01    0.149E+00
DAV:   7    -0.212036277330E+04    0.35869E-03   -0.34276E-03 10245   0.446E-01    0.901E-01
DAV:   8    -0.212036313418E+04   -0.36087E-03   -0.95839E-04  8580   0.235E-01    0.699E-01
DAV:   9    -0.212036311274E+04    0.21432E-04   -0.90703E-04  8115   0.285E-01
   1 F= -.21203631E+04 E0= -.21203178E+04  d E =-.907097E-01  mag=     0.0686

  free  energy   TOTEN  =     -2120.36311274 eV
  energy  without entropy=    -2120.27240300  energy(sigma->0) =    -2120.31775787
```

It started from PET-OMat's structure, slightly shaken. In 15 steps F fell by 0.71 eV, E0 ended at −2120.3178 eV, and the largest force ended at 0.091 eV/Å. The cell's moment is 0.10 μB, against 0.00 without the defect. The relaxation took 390 min of wall time on 60 CPU cores.

Its atoms are Cl 1 to 72, Ca 73 to 76, Sr 77 to 79, Cs 80 to 104, Eu 105 to 108, Hg 109 to 116 and Pb 117 to 120. These are the relaxed atoms nearest to the defect, and any others that moved far, with the moments that VASP found in their spheres.

| Atom | From the defect (Å) | Offset x, y, z (Å) | Moved (Å) | Moment (μB) |
|---|---|---|---|---|
| Cs92 (the defect's) | 0.00 | 0.00 0.00 0.00 | 0.16 | 0.00 |
| Cl50 | 3.09 | −2.82 −1.25 −0.17 | 0.33 | 0.00 |
| Cl68 | 3.09 | 2.82 1.25 −0.17 | 0.33 | 0.00 |
| Cl61 | 3.09 | −1.25 2.82 −0.16 | 0.34 | 0.00 |
| Cl43 | 3.09 | 1.25 −2.82 −0.16 | 0.33 | 0.00 |
| Cl54 | 3.20 | 0.00 0.00 3.20 | 0.50 | 0.00 |
| Cl47 | 3.26 | 0.00 0.00 −3.26 | 0.21 | 0.00 |
| Cs85 | 4.80 | 3.85 0.00 2.87 | 0.06 | 0.00 |
| Cs104 | 4.81 | 0.00 3.85 2.87 | 0.06 | 0.00 |
| Cs98 | 4.81 | −3.86 0.00 2.87 | 0.06 | 0.00 |
| Cs91 | 4.81 | −0.01 −3.86 2.87 | 0.06 | 0.00 |
| Cs88 | 4.87 | −0.02 −3.75 −3.11 | 0.06 | 0.00 |
| Cs101 | 4.87 | 0.02 3.74 −3.11 | 0.06 | 0.00 |
| Cs82 | 4.87 | 3.75 −0.02 −3.11 | 0.06 | 0.00 |

E_defect − E_perfect = −2120.3178 − (−2114.8757) = −5.442 eV.

The error bar lacks the part for the sampling of k, which wasn't measured. The error bar is √(0.000² + 0.035²), which is rounded to 0.04 eV.

Against the pure elements, E_f = −5.442 − (−24.564) + (−14.833) = 4.29 ± 0.04 eV. It becomes 4.29 − (−3.34) + (−6.20) = 1.43 eV when Cs-rich and 4.29 − (−3.49) + (−6.32) = 1.46 eV when Cs-poor.

#### The Sr-on-Ca antisite, on site Ca1

##### Charge 0

VASP printed this energy after each step of the relaxation, in eV, and then these last iterations.

```
   1 F= -.21227838E+04 E0= -.21227570E+04  d E =-.536286E-01  mag=     0.0113
   1 F= -.21228257E+04 E0= -.21228002E+04  d E =-.508687E-01  mag=    -0.0056
   1 F= -.21228317E+04 E0= -.21228051E+04  d E =-.532184E-01  mag=    -0.0137
   1 F= -.21227550E+04 E0= -.21227294E+04  d E =-.513534E-01  mag=    -0.0988
   1 F= -.21228338E+04 E0= -.21228076E+04  d E =-.525571E-01  mag=    -0.0186
   1 F= -.21228375E+04 E0= -.21228113E+04  d E =-.524046E-01  mag=    -0.0127

       N       E                     dE             d eps       ncg     rms          rms(c)
...
DAV:  23    -0.212284054242E+04    0.26435E-02   -0.11038E-03  9060   0.177E-01    0.247E-01
DAV:  24    -0.212283896111E+04    0.15813E-02   -0.29857E-03 12090   0.163E-01    0.230E-01
DAV:  25    -0.212283841282E+04    0.54829E-03   -0.24774E-03 11835   0.155E-01    0.112E-01
DAV:  26    -0.212283790290E+04    0.50993E-03   -0.48039E-04  6660   0.146E-01    0.858E-02
DAV:  27    -0.212283752726E+04    0.37564E-03   -0.14384E-03 10050   0.159E-01    0.930E-02
DAV:  28    -0.212283752932E+04   -0.20679E-05   -0.95450E-04  8400   0.150E-01
   1 F= -.21228375E+04 E0= -.21228113E+04  d E =-.524046E-01  mag=    -0.0127

  free  energy   TOTEN  =     -2122.83752932 eV
  energy  without entropy=    -2122.78512470  energy(sigma->0) =    -2122.81132701
```

It started from PET-OMat's structure, slightly shaken. In 6 steps F fell by 0.05 eV, E0 ended at −2122.8113 eV, and the largest force ended at 0.068 eV/Å. The cell's moment is −0.01 μB, against 0.00 without the defect. The relaxation and the second sampling of k took 368 min of wall time on 60 CPU cores.

Its atoms are Cl 1 to 72, Ca 73 to 75, Sr 76 to 80, Cs 81 to 104, Eu 105 to 108, Hg 109 to 116 and Pb 117 to 120. These are the relaxed atoms nearest to the defect, and any others that moved far, with the moments that VASP found in their spheres.

| Atom | From the defect (Å) | Offset x, y, z (Å) | Moved (Å) | Moment (μB) |
|---|---|---|---|---|
| Sr78 (the defect's) | 0.00 | 0.00 0.00 0.00 | 0.01 | 0.00 |
| Cl46 | 2.75 | 1.97 −1.92 −0.04 | 0.08 | 0.00 |
| Cl57 | 2.75 | 1.90 1.99 −0.04 | 0.08 | 0.00 |
| Cl39 | 2.76 | −1.92 −1.98 −0.05 | 0.08 | 0.00 |
| Cl64 | 2.76 | −1.99 1.91 −0.06 | 0.08 | 0.00 |
| Cl47 | 2.79 | −0.02 0.01 2.79 | 0.10 | 0.00 |
| Cl42 | 2.83 | −0.01 0.00 −2.83 | 0.11 | 0.01 |
| Cs82 | 4.61 | 3.81 0.01 −2.60 | 0.05 | 0.00 |
| Cs88 | 4.61 | 0.00 −3.81 −2.60 | 0.04 | 0.00 |
| Cs89 | 4.62 | −0.01 −3.81 2.61 | 0.03 | 0.00 |
| Cs83 | 4.62 | 3.81 0.01 2.61 | 0.03 | 0.00 |
| Cs100 | 4.62 | −0.03 3.82 −2.60 | 0.04 | 0.00 |
| Cs101 | 4.62 | −0.03 3.82 2.61 | 0.03 | 0.00 |
| Cs94 | 4.62 | −3.83 −0.01 −2.59 | 0.04 | 0.00 |

E_defect − E_perfect = −2122.8113 − (−2114.8757) = −7.936 eV.

With the second sampling of k the same atoms gave this.

```
   1 F= -.21228301E+04 E0= -.21228106E+04  d E =-.389828E-01  mag=    -0.0069
```

There the difference is −2122.8106 − (−2114.8779) = −7.933 eV, which is the one used, as that mesh is denser. The error bar is √(0.003² + 0.009²), which is rounded to 0.01 eV.

Against the pure elements, E_f = −7.933 − (−14.833) + (−6.749) = 0.15 ± 0.01 eV. It becomes 0.15 − (−6.20) + (−6.09) = 0.27 eV when Cs-rich and 0.15 − (−6.32) + (−6.16) = 0.31 eV when Cs-poor.

#### The Sr-on-Eu antisite, on site Eu1

##### Charge 0

VASP printed this energy after each step of the relaxation, in eV, and then these last iterations.

```
   1 F= -.20912721E+04 E0= -.20912482E+04  d E =-.477598E-01  mag=    -6.8582
   1 F= -.20913169E+04 E0= -.20912926E+04  d E =-.487529E-01  mag=    -6.8425
   1 F= -.20913255E+04 E0= -.20913015E+04  d E =-.481352E-01  mag=    -6.8183
   1 F= -.20913045E+04 E0= -.20912808E+04  d E =-.473520E-01  mag=    -6.8063
   1 F= -.20913244E+04 E0= -.20913005E+04  d E =-.478566E-01  mag=    -6.8142

       N       E                     dE             d eps       ncg     rms          rms(c)
...
DAV:  21    -0.209132890839E+04    0.26264E-02   -0.10885E-03  9225   0.154E-01    0.356E-01
DAV:  22    -0.209132667877E+04    0.22296E-02   -0.31495E-03 12735   0.193E-01    0.295E-01
DAV:  23    -0.209132557061E+04    0.11082E-02   -0.28133E-03 12930   0.199E-01    0.174E-01
DAV:  24    -0.209132472110E+04    0.84950E-03   -0.11774E-03  9390   0.164E-01    0.117E-01
DAV:  25    -0.209132436471E+04    0.35639E-03   -0.24825E-03 12030   0.145E-01    0.140E-01
DAV:  26    -0.209132443560E+04   -0.70885E-04   -0.14347E-03  9915   0.953E-02
   1 F= -.20913244E+04 E0= -.20913005E+04  d E =-.478566E-01  mag=    -6.8142

  free  energy   TOTEN  =     -2091.32443560 eV
  energy  without entropy=    -2091.27657898  energy(sigma->0) =    -2091.30050729
```

It started from PET-OMat's structure, slightly shaken. In 5 steps F fell by 0.05 eV, E0 ended at −2091.3005 eV, and the largest force ended at 0.068 eV/Å. The cell's moment is −6.81 μB, against 0.00 without the defect. The relaxation took 390 min of wall time on 60 CPU cores.

Its atoms are Cl 1 to 72, Ca 73 to 76, Sr 77 to 81, Cs 82 to 105, Eu 106 to 108, Hg 109 to 116 and Pb 117 to 120. These are the relaxed atoms nearest to the defect, and any others that moved far, with the moments that VASP found in their spheres.

| Atom | From the defect (Å) | Offset x, y, z (Å) | Moved (Å) | Moment (μB) |
|---|---|---|---|---|
| Sr81 (the defect's) | 0.00 | 0.00 0.00 0.00 | 0.01 | 0.00 |
| Cl2 | 2.83 | −1.32 −2.50 0.02 | 0.04 | 0.01 |
| Cl67 | 2.83 | −2.50 1.32 0.01 | 0.04 | 0.01 |
| Cl49 | 2.83 | 2.51 −1.32 0.01 | 0.04 | 0.01 |
| Cl20 | 2.84 | 1.32 2.51 0.01 | 0.04 | 0.01 |
| Cl53 | 2.86 | 0.00 0.00 −2.86 | 0.06 | 0.00 |
| Cl60 | 2.86 | 0.00 0.01 2.86 | 0.01 | 0.00 |
| Cs89 | 4.83 | −3.79 0.01 2.99 | 0.02 | 0.00 |
| Cs83 | 4.83 | 0.00 3.80 2.98 | 0.03 | 0.00 |
| Cs101 | 4.83 | 3.80 0.00 2.99 | 0.02 | 0.00 |
| Cs95 | 4.83 | 0.01 −3.79 2.99 | 0.02 | 0.00 |
| Cs104 | 4.86 | 0.00 −3.78 −3.05 | 0.01 | 0.00 |
| Cs98 | 4.86 | 3.78 0.00 −3.04 | 0.01 | 0.00 |
| Cs92 | 4.86 | 0.00 3.79 −3.04 | 0.01 | 0.00 |

E_defect − E_perfect = −2091.3005 − (−2114.8757) = 23.575 eV.

The error bar lacks the part for the sampling of k, which wasn't measured. The error bar is √(0.000² + 0.005²), which is rounded to 0.01 eV.

Against the pure elements, E_f = 23.575 − (−14.833) + (−38.499) = −0.09 ± 0.01 eV. It becomes −0.09 − (−6.20) + (−6.18) = −0.07 eV when Cs-rich and −0.09 − (−6.32) + (−6.18) = 0.04 eV when Cs-poor.

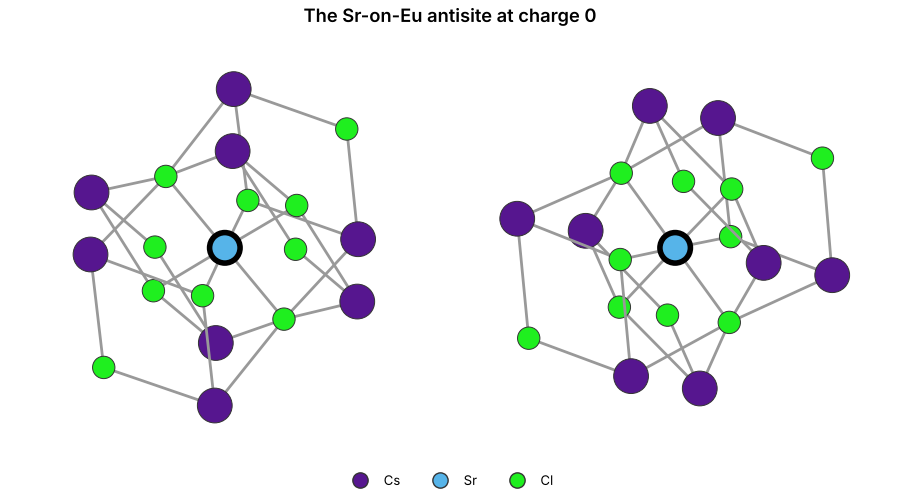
The relaxed atoms within 5.3 Å of the Sr-on-Eu antisite at charge 0, in two views. The defect's own atom has a thick black ring. No atom here has moved over 0.1 Å.

#### The Sr-on-Hg antisite, on site Hg2

##### Charge 0

VASP printed this energy after each step of the relaxation, in eV, and then these last iterations.

```
   1 F= -.20863868E+04 E0= -.20863622E+04  d E =-.491873E-01  mag=    -0.0035
   1 F= -.20864215E+04 E0= -.20863982E+04  d E =-.208642E+04  mag=     0.0061
   2 F= -.20864134E+04 E0= -.20863920E+04  d E =-.208641E+04  mag=     0.0027
   3 F= -.20864337E+04 E0= -.20864124E+04  d E =-.208643E+04  mag=     0.0003
   4 F= -.20864354E+04 E0= -.20864141E+04  d E =-.208644E+04  mag=    -0.0023
   5 F= -.20864371E+04 E0= -.20864160E+04  d E =-.208644E+04  mag=    -0.0048
   6 F= -.20864382E+04 E0= -.20864176E+04  d E =-.208644E+04  mag=    -0.0074
   7 F= -.20864383E+04 E0= -.20864178E+04  d E =-.208644E+04  mag=    -0.0097
   8 F= -.20864381E+04 E0= -.20864174E+04  d E =-.208644E+04  mag=    -0.0103
   9 F= -.20864385E+04 E0= -.20864180E+04  d E =-.208644E+04  mag=    -0.0109
  10 F= -.20864387E+04 E0= -.20864183E+04  d E =-.208644E+04  mag=    -0.0131
  11 F= -.20864387E+04 E0= -.20864183E+04  d E =-.208644E+04  mag=    -0.0131
  12 F= -.20864383E+04 E0= -.20864176E+04  d E =-.208644E+04  mag=    -0.0114
   1 F= -.20864384E+04 E0= -.20864180E+04  d E =-.408160E-01  mag=    -0.0135

       N       E                     dE             d eps       ncg     rms          rms(c)
...
DAV:  11    -0.208644101341E+04    0.31343E-03   -0.30636E-03 13785   0.149E-01    0.236E-01
DAV:  12    -0.208644059838E+04    0.41503E-03   -0.26764E-04  6375   0.907E-02    0.188E-01
DAV:  13    -0.208643957997E+04    0.10184E-02   -0.24293E-04  6330   0.139E-01    0.134E-01
DAV:  14    -0.208643899648E+04    0.58349E-03   -0.50432E-04  7020   0.135E-01    0.110E-01
DAV:  15    -0.208643853063E+04    0.46585E-03   -0.62440E-04  7035   0.161E-01    0.857E-02
DAV:  16    -0.208643837212E+04    0.15851E-03   -0.77250E-04  7500   0.147E-01
   1 F= -.20864384E+04 E0= -.20864180E+04  d E =-.408160E-01  mag=    -0.0135

  free  energy   TOTEN  =     -2086.43837212 eV
  energy  without entropy=    -2086.39755610  energy(sigma->0) =    -2086.41796411
```

It started from PET-OMat's structure, slightly shaken. In 14 steps F fell by 0.05 eV, E0 ended at −2086.4180 eV, and the largest force ended at 0.059 eV/Å. The cell's moment is −0.01 μB, against 0.00 without the defect. The relaxation and the second sampling of k took 242 min of wall time on 60 CPU cores.

Its atoms are Cl 1 to 72, Ca 73 to 76, Sr 77 to 81, Cs 82 to 105, Eu 106 to 109, Hg 110 to 116 and Pb 117 to 120. These are the relaxed atoms nearest to the defect, and any others that moved far, with the moments that VASP found in their spheres.

| Atom | From the defect (Å) | Offset x, y, z (Å) | Moved (Å) | Moment (μB) |
|---|---|---|---|---|
| Sr81 (the defect's) | 0.00 | 0.00 0.00 0.00 | 0.02 | 0.00 |
| Cl40 | 2.78 | 1.96 −1.97 −0.01 | 0.09 | 0.00 |
| Cl51 | 2.78 | −1.97 −1.96 0.00 | 0.10 | 0.00 |
| Cl69 | 2.78 | 1.97 1.96 −0.02 | 0.10 | 0.00 |
| Cl58 | 2.78 | −1.96 1.97 −0.02 | 0.10 | 0.00 |
| Cl59 | 2.79 | 0.00 0.01 2.79 | 0.18 | 0.00 |
| Cl54 | 2.79 | −0.01 −0.01 −2.79 | 0.12 | 0.00 |
| Cs93 | 4.62 | 0.01 −3.86 −2.55 | 0.07 | 0.00 |
| Cs99 | 4.63 | −3.86 −0.02 −2.55 | 0.08 | 0.00 |
| Cs88 | 4.63 | 3.86 −0.01 2.55 | 0.10 | 0.00 |
| Cs105 | 4.63 | −0.01 3.86 −2.56 | 0.08 | 0.00 |
| Cs94 | 4.63 | 0.02 3.86 2.55 | 0.11 | 0.00 |
| Cs87 | 4.63 | 3.86 0.01 −2.55 | 0.07 | 0.00 |
| Cs82 | 4.63 | −0.01 −3.87 2.55 | 0.11 | 0.00 |

E_defect − E_perfect = −2086.4180 − (−2114.8757) = 28.458 eV.

With the second sampling of k the same atoms gave this.

```
   1 F= -.20864430E+04 E0= -.20864280E+04  d E =-.299466E-01  mag=    -0.0073
```

There the difference is −2086.4280 − (−2114.8779) = 28.450 eV, which is the one used, as that mesh is denser. The error bar is √(0.008² + 0.006²), which is rounded to 0.01 eV.

Against the pure elements, E_f = 28.450 − (−14.833) + (−49.057) = −5.77 ± 0.01 eV. It becomes −5.77 − (−6.20) + (−0.12) = 0.31 eV when Cs-rich and −5.77 − (−6.32) + (−0.19) = 0.35 eV when Cs-poor.

#### The Sr-on-Pb antisite, on site Pb1

##### Charge 0

VASP printed this energy after each step of the relaxation, in eV, and then these last iterations.

```
   1 F= -.20780717E+04 E0= -.20780454E+04  d E =-.524941E-01  mag=    -0.0116
   1 F= -.20780886E+04 E0= -.20780634E+04  d E =-.207809E+04  mag=    -0.0065
   2 F= -.20780880E+04 E0= -.20780627E+04  d E =-.207809E+04  mag=    -0.0099
   3 F= -.20780908E+04 E0= -.20780660E+04  d E =-.207809E+04  mag=    -0.0080
   4 F= -.20780905E+04 E0= -.20780657E+04  d E =-.207809E+04  mag=    -0.0085
   5 F= -.20780908E+04 E0= -.20780659E+04  d E =-.207809E+04  mag=    -0.0064
   6 F= -.20780897E+04 E0= -.20780651E+04  d E =-.207809E+04  mag=    -0.0083
   7 F= -.20780918E+04 E0= -.20780671E+04  d E =-.207809E+04  mag=    -0.0070
   8 F= -.20780909E+04 E0= -.20780664E+04  d E =-.207809E+04  mag=    -0.0095
   9 F= -.20780920E+04 E0= -.20780673E+04  d E =-.207809E+04  mag=    -0.0074
  10 F= -.20780916E+04 E0= -.20780669E+04  d E =-.207809E+04  mag=    -0.0075
  11 F= -.20780921E+04 E0= -.20780674E+04  d E =-.207809E+04  mag=    -0.0080
  12 F= -.20780918E+04 E0= -.20780671E+04  d E =-.207809E+04  mag=    -0.0074
   1 F= -.20780925E+04 E0= -.20780678E+04  d E =-.493365E-01  mag=    -0.0070

       N       E                     dE             d eps       ncg     rms          rms(c)
...
DAV:  13    -0.207809418904E+04    0.13511E-02   -0.21035E-03 10665   0.204E-01    0.251E-01
DAV:  14    -0.207809391509E+04    0.27395E-03   -0.22190E-03 11430   0.165E-01    0.210E-01
DAV:  15    -0.207809355037E+04    0.36472E-03   -0.35843E-04  6750   0.121E-01    0.166E-01
DAV:  16    -0.207809294971E+04    0.60066E-03   -0.51900E-04  6945   0.151E-01    0.112E-01
DAV:  17    -0.207809262645E+04    0.32326E-03   -0.58964E-04  7320   0.144E-01    0.137E-01
DAV:  18    -0.207809248341E+04    0.14305E-03   -0.41439E-04  6420   0.167E-01
   1 F= -.20780925E+04 E0= -.20780678E+04  d E =-.493365E-01  mag=    -0.0070

  free  energy   TOTEN  =     -2078.09248341 eV
  energy  without entropy=    -2078.04314687  energy(sigma->0) =    -2078.06781514
```

It started from PET-OMat's structure, slightly shaken. In 14 steps F fell by 0.02 eV, E0 ended at −2078.0678 eV, and the largest force ended at 0.047 eV/Å. The cell's moment is −0.01 μB, against 0.00 without the defect. The relaxation and the second sampling of k took 217 min of wall time on 60 CPU cores.

Its atoms are Cl 1 to 72, Ca 73 to 76, Sr 77 to 81, Cs 82 to 105, Eu 106 to 109, Hg 110 to 117 and Pb 118 to 120. These are the relaxed atoms nearest to the defect, and any others that moved far, with the moments that VASP found in their spheres.

| Atom | From the defect (Å) | Offset x, y, z (Å) | Moved (Å) | Moment (μB) |
|---|---|---|---|---|
| Sr81 (the defect's) | 0.00 | 0.00 0.00 0.00 | 0.01 | 0.00 |
| Cl26 | 2.81 | 2.50 1.29 0.00 | 0.01 | 0.00 |
| Cl37 | 2.82 | 1.28 −2.51 0.00 | 0.01 | 0.00 |
| Cl55 | 2.82 | −1.30 2.50 −0.01 | 0.02 | 0.00 |
| Cl8 | 2.82 | −2.50 −1.29 0.01 | 0.01 | 0.00 |
| Cl48 | 2.87 | −0.01 0.01 2.87 | 0.00 | 0.00 |
| Cl41 | 2.88 | 0.00 0.00 −2.88 | 0.01 | 0.00 |
| Cs94 | 4.86 | 3.80 0.01 −3.03 | 0.01 | 0.00 |
| Cs100 | 4.86 | 0.00 −3.80 −3.03 | 0.01 | 0.00 |
| Cs82 | 4.86 | −3.80 0.00 −3.02 | 0.01 | 0.00 |
| Cs103 | 4.86 | 0.00 −3.80 3.03 | 0.01 | 0.00 |
| Cs97 | 4.86 | 3.80 0.01 3.04 | 0.01 | 0.00 |
| Cs91 | 4.86 | −0.02 3.80 3.03 | 0.01 | 0.00 |
| Cs88 | 4.86 | −0.01 3.81 −3.03 | 0.01 | 0.00 |

E_defect − E_perfect = −2078.0678 − (−2114.8757) = 36.808 eV.

With the second sampling of k the same atoms gave this.

```
   1 F= -.20780821E+04 E0= -.20780642E+04  d E =-.358276E-01  mag=    -0.0015
```

There the difference is −2078.0642 − (−2114.8779) = 36.814 eV, which is the one used, as that mesh is denser. The error bar is √(0.006² + 0.005²), which is rounded to 0.01 eV.

Against the pure elements, E_f = 36.814 − (−14.833) + (−55.900) = −4.25 ± 0.01 eV. It becomes −4.25 − (−6.20) + (−1.85) = 0.10 eV when Cs-rich and −4.25 − (−6.32) + (−1.96) = 0.10 eV when Cs-poor.

#### The Ca vacancy, on site Ca1

##### Charge 0

VASP printed this energy after each step of the relaxation, in eV, and then these last iterations.

```
   1 F= -.20998654E+04 E0= -.20997913E+04  d E =-.148206E+00  mag=     0.0814
   1 F= -.21004878E+04 E0= -.21004279E+04  d E =-.210049E+04  mag=     0.0942
   2 F= -.21005987E+04 E0= -.21005384E+04  d E =-.210060E+04  mag=     0.1079
   3 F= -.21005424E+04 E0= -.21004833E+04  d E =-.210054E+04  mag=     0.0687
   4 F= -.21006167E+04 E0= -.21005577E+04  d E =-.210062E+04  mag=     0.0822
   5 F= -.21005981E+04 E0= -.21005387E+04  d E =-.210060E+04  mag=     0.0782
   6 F= -.21006129E+04 E0= -.21005532E+04  d E =-.210061E+04  mag=     0.0869
   7 F= -.21006299E+04 E0= -.21005712E+04  d E =-.210063E+04  mag=     0.1283
   8 F= -.21006489E+04 E0= -.21005897E+04  d E =-.210065E+04  mag=     0.1330
   9 F= -.21006157E+04 E0= -.21005572E+04  d E =-.210062E+04  mag=     0.1185
  10 F= -.21006575E+04 E0= -.21005995E+04  d E =-.210066E+04  mag=     0.1303
   1 F= -.21006598E+04 E0= -.21005999E+04  d E =-.119664E+00  mag=     0.1053

       N       E                     dE             d eps       ncg     rms          rms(c)
...
DAV:   8    -0.210064710434E+04    0.68188E-02   -0.89071E-03 13260   0.415E-01    0.472E+00
DAV:   9    -0.210064525517E+04    0.18492E-02   -0.64575E-02 10215   0.244E+00    0.210E+00
DAV:  10    -0.210065753507E+04   -0.12280E-01   -0.23940E-02 13605   0.203E+00    0.163E+00
DAV:  11    -0.210065889563E+04   -0.13606E-02   -0.80550E-03 13830   0.109E+00    0.116E+00
DAV:  12    -0.210065992616E+04   -0.10305E-02   -0.36243E-03 10680   0.200E-01    0.135E+00
DAV:  13    -0.210065975130E+04    0.17486E-03   -0.16473E-03  8940   0.753E-01
   1 F= -.21006598E+04 E0= -.21005999E+04  d E =-.119664E+00  mag=     0.1053

  free  energy   TOTEN  =     -2100.65975130 eV
  energy  without entropy=    -2100.54008724  energy(sigma->0) =    -2100.59991927
```

It started from PET-OMat's structure, slightly shaken. In 12 steps F fell by 0.79 eV, E0 ended at −2100.5999 eV, and the largest force ended at 0.273 eV/Å. The cell's moment is 0.09 μB, against 0.00 without the defect. The relaxation took 390 min of wall time on 60 CPU cores.

Its atoms are Cl 1 to 72, Ca 73 to 75, Sr 76 to 79, Cs 80 to 103, Eu 104 to 107, Hg 108 to 115 and Pb 116 to 119. These are the relaxed atoms nearest to the defect, and any others that moved far, with the moments that VASP found in their spheres.

| Atom | From the defect (Å) | Offset x, y, z (Å) | Moved (Å) | Moment (μB) |
|---|---|---|---|---|
| Cl64 | 2.74 | −1.94 1.94 −0.08 | 0.09 | 0.00 |
| Cl57 | 2.74 | 1.94 1.94 −0.07 | 0.08 | 0.00 |
| Cl39 | 2.74 | −1.94 −1.94 −0.07 | 0.09 | 0.00 |
| Cl46 | 2.74 | 1.94 −1.94 −0.07 | 0.08 | 0.00 |
| Cl47 | 2.75 | 0.00 0.00 2.75 | 0.06 | 0.00 |
| Cl42 | 2.87 | 0.00 0.00 −2.87 | 0.16 | 0.03 |
| Cs81 | 4.27 | 3.60 −0.01 −2.29 | 0.33 | 0.00 |
| Cs87 | 4.27 | −0.01 −3.60 −2.29 | 0.33 | 0.00 |
| Cs99 | 4.27 | 0.01 3.60 −2.29 | 0.33 | 0.00 |
| Cs93 | 4.27 | −3.61 0.01 −2.29 | 0.32 | 0.00 |
| Cs100 | 4.32 | 0.02 3.54 2.47 | 0.28 | 0.00 |
| Cs88 | 4.32 | −0.02 −3.54 2.47 | 0.28 | 0.00 |
| Cs94 | 4.32 | −3.54 0.02 2.47 | 0.28 | 0.00 |
| Cs82 | 4.32 | 3.54 −0.02 2.47 | 0.28 | 0.00 |

E_defect − E_perfect = −2100.5999 − (−2114.8757) = 14.276 eV.

The error bar lacks the part for the sampling of k, which wasn't measured. The error bar is √(0.000² + 0.021²), which is rounded to 0.02 eV.

Against the pure elements, E_f = 14.276 + (−6.749) = 7.53 ± 0.02 eV. It becomes 7.53 + (−6.09) = 1.44 eV when Cs-rich and 7.53 + (−6.16) = 1.36 eV when Cs-poor.

#### The Ca interstitial, from void 4

##### Charge 0

VASP printed this energy after each step of the relaxation, in eV, and then these last iterations.

```
   1 F= -.21241110E+04 E0= -.21240862E+04  d E =-.494679E-01  mag=     0.0030
   1 F= -.21245298E+04 E0= -.21245071E+04  d E =-.453889E-01  mag=    -0.0078
   1 F= -.21246622E+04 E0= -.21246468E+04  d E =-.307955E-01  mag=    -0.0133
   1 F= -.21247134E+04 E0= -.21247036E+04  d E =-.194623E-01  mag=    -0.0039

       N       E                     dE             d eps       ncg     rms          rms(c)
...
DAV:  25    -0.212470691372E+04    0.14241E-01   -0.60789E-02 16275   0.643E-01    0.261E+00
DAV:  26    -0.212470951989E+04   -0.26062E-02   -0.14975E-02 14505   0.193E-01    0.273E+00
DAV:  27    -0.212471011510E+04   -0.59521E-03   -0.12966E-03  9585   0.921E-02    0.272E+00
DAV:  28    -0.212471162605E+04   -0.15109E-02   -0.51098E-04  6525   0.148E-01    0.270E+00
DAV:  29    -0.212471316381E+04   -0.15378E-02   -0.92999E-04  7335   0.167E-01    0.283E+00
DAV:  30    -0.212471337870E+04   -0.21490E-03   -0.91329E-04  8250   0.130E-01
   1 F= -.21247134E+04 E0= -.21247036E+04  d E =-.194623E-01  mag=    -0.0039

  free  energy   TOTEN  =     -2124.71337870 eV
  energy  without entropy=    -2124.69391643  energy(sigma->0) =    -2124.70364757
```

It started from PET-OMat's structure, slightly shaken. In 4 steps F fell by 0.60 eV, E0 ended at −2124.7036 eV, and the largest force ended at 0.171 eV/Å. The relaxation hadn't ended, with about 0.05 eV still to gain, so the energy is an upper bound. The cell's moment is 0.01 μB, against 0.00 without the defect. The relaxation took 390 min of wall time on 60 CPU cores.

Its atoms are Cl 1 to 72, Ca 73 to 77, Sr 78 to 81, Cs 82 to 105, Eu 106 to 109, Hg 110 to 117 and Pb 118 to 121. These are the relaxed atoms nearest to the defect, and any others that moved far, with the moments that VASP found in their spheres.

| Atom | From the defect (Å) | Offset x, y, z (Å) | Moved (Å) | Moment (μB) |
|---|---|---|---|---|
| Ca77 (the defect's) | 0.00 | 0.00 0.00 0.00 |  | 0.00 |
| Cl55 | 2.68 | 1.18 1.18 −2.09 | 0.15 | 0.00 |
| Cl66 | 2.78 | −1.00 2.53 0.57 | 0.51 | 0.00 |
| Cl48 | 2.78 | 2.53 −1.01 0.57 | 0.50 | 0.00 |
| Cl70 | 2.79 | 0.17 0.16 2.78 | 0.82 | 0.00 |
| Cl62 | 2.80 | −2.42 0.03 −1.41 | 0.75 | 0.00 |
| Cl8 | 2.81 | 0.02 −2.42 −1.44 | 0.73 | 0.00 |
| Cs85 | 3.40 | −2.23 −2.24 1.23 | 1.17 | 0.00 |
| Pb121 | 3.75 | −1.39 2.65 −2.26 | 0.35 | 0.00 |
| Pb120 | 3.76 | 2.65 −1.39 −2.27 | 0.34 | 0.00 |
| Cs91 | 3.79 | 2.55 2.53 1.20 | 0.36 | 0.00 |
| Hg116 | 4.45 | −1.51 2.30 3.50 | 0.11 | 0.00 |
| Hg114 | 4.45 | 2.31 −1.51 3.50 | 0.11 | 0.00 |
| Cl63 | 4.75 | −3.32 0.45 3.36 | 0.12 | 0.00 |
| Cl44 | 5.55 | −0.01 5.08 −2.25 | 0.30 | 0.00 |
| Cl26 | 5.56 | 5.08 −0.01 −2.25 | 0.30 | 0.00 |
| Cl16 | 6.33 | −3.50 −3.50 3.94 | 0.52 | 0.00 |

These pairs are much closer than any of their kind in the perfect crystal: Cs–Ca at 3.40 Å, Pb–Ca at 3.75 Å, Pb–Ca at 3.76 Å and Cs–Ca at 3.79 Å.

E_defect − E_perfect = −2124.7036 − (−2114.8757) = −9.828 eV.

The error bar lacks the part for the sampling of k, which wasn't measured. The error bar is √(0.000² + 0.602²), which is rounded to 0.60 eV.

Against the pure elements, E_f = −9.828 − (−6.749) = −3.08 ± 0.60 eV. It becomes −3.08 − (−6.09) = 3.01 eV when Cs-rich and −3.08 − (−6.16) = 3.08 eV when Cs-poor.

#### The Ca-on-Sr antisite, on site Sr1

##### Charge 0

VASP printed this energy after each step of the relaxation, in eV, and then these last iterations.

```
   1 F= -.21067395E+04 E0= -.21067122E+04  d E =-.545863E-01  mag=     0.0017
   1 F= -.21072300E+04 E0= -.21072234E+04  d E =-.210723E+04  mag=    -0.2373
   1 F= -.21060115E+04 E0= -.21059862E+04  d E =-.506351E-01  mag=    -0.0863
   1 F= -.21067398E+04 E0= -.21067131E+04  d E =-.533522E-01  mag=    -0.0060
   1 F= -.21067626E+04 E0= -.21067358E+04  d E =-.536436E-01  mag=    -0.0049
   1 F= -.21067612E+04 E0= -.21067341E+04  d E =-.542035E-01  mag=    -0.0025
   1 F= -.21067628E+04 E0= -.21067361E+04  d E =-.533900E-01  mag=    -0.0068

       N       E                     dE             d eps       ncg     rms          rms(c)
...
DAV:  32    -0.210676262703E+04    0.11473E-02   -0.40415E-03 11670   0.301E-01    0.134E+00
DAV:  33    -0.210676072401E+04    0.19030E-02   -0.60261E-03 13965   0.252E-01    0.960E-01
DAV:  34    -0.210676115989E+04   -0.43587E-03   -0.38219E-03 12810   0.156E-01    0.771E-01
DAV:  35    -0.210676225219E+04   -0.10923E-02   -0.21737E-03  9495   0.209E-01    0.589E-01
DAV:  36    -0.210676288340E+04   -0.63121E-03   -0.13297E-03  7680   0.190E-01    0.532E-01
DAV:  37    -0.210676284287E+04    0.40532E-04   -0.45890E-04  6645   0.172E-01
   1 F= -.21067628E+04 E0= -.21067361E+04  d E =-.533900E-01  mag=    -0.0068

  free  energy   TOTEN  =     -2106.76284287 eV
  energy  without entropy=    -2106.70945286  energy(sigma->0) =    -2106.73614786
```

It started from PET-OMat's structure, slightly shaken. In 7 steps F fell by 0.02 eV, E0 ended at −2106.7362 eV, and the largest force ended at 0.039 eV/Å. The cell's moment is −0.04 μB, against 0.00 without the defect. The last 2 of those steps, a run of their own, and the second sampling of k took 228 min of wall time on 60 CPU cores.

Its atoms are Cl 1 to 72, Ca 73 to 77, Sr 78 to 80, Cs 81 to 104, Eu 105 to 108, Hg 109 to 116 and Pb 117 to 120. These are the relaxed atoms nearest to the defect, and any others that moved far, with the moments that VASP found in their spheres.

| Atom | From the defect (Å) | Offset x, y, z (Å) | Moved (Å) | Moment (μB) |
|---|---|---|---|---|
| Ca77 (the defect's) | 0.00 | 0.00 0.00 0.00 | 0.01 | 0.00 |
| Cl61 | 2.70 | −1.34 2.34 −0.01 | 0.16 | 0.00 |
| Cl50 | 2.70 | −2.34 −1.35 −0.02 | 0.17 | 0.00 |
| Cl68 | 2.71 | 2.35 1.34 −0.02 | 0.15 | 0.00 |
| Cl43 | 2.71 | 1.35 −2.35 −0.01 | 0.16 | 0.00 |
| Cl54 | 2.76 | 0.00 0.00 2.76 | 0.12 | 0.00 |
| Cl47 | 2.79 | 0.00 0.00 −2.79 | 0.08 | 0.00 |
| Cs89 | 4.76 | 0.00 −3.76 −2.92 | 0.06 | 0.00 |
| Cs101 | 4.76 | −0.01 3.76 −2.92 | 0.06 | 0.00 |
| Cs95 | 4.77 | −3.76 −0.01 −2.92 | 0.06 | 0.00 |
| Cs83 | 4.77 | 3.76 0.00 −2.92 | 0.05 | 0.00 |
| Cs86 | 4.80 | 3.75 −0.01 3.00 | 0.05 | 0.00 |
| Cs98 | 4.81 | −3.76 −0.01 3.00 | 0.06 | 0.00 |
| Cs104 | 4.81 | 0.00 3.76 3.00 | 0.05 | 0.00 |

E_defect − E_perfect = −2106.7362 − (−2114.8757) = 8.140 eV.

With the second sampling of k the same atoms gave this.

```
   1 F= -.21067540E+04 E0= -.21067355E+04  d E =-.369442E-01  mag=     0.0111
```

There the difference is −2106.7355 − (−2114.8779) = 8.142 eV, which is the one used, as that mesh is denser. The error bar is √(0.003² + 0.002²), which is rounded to 0.01 eV.

Against the pure elements, E_f = 8.142 + (−14.833) − (−6.749) = 0.06 ± 0.01 eV. It becomes 0.06 + (−6.20) − (−6.09) = −0.06 eV when Cs-rich and 0.06 + (−6.32) − (−6.16) = −0.10 eV when Cs-poor.

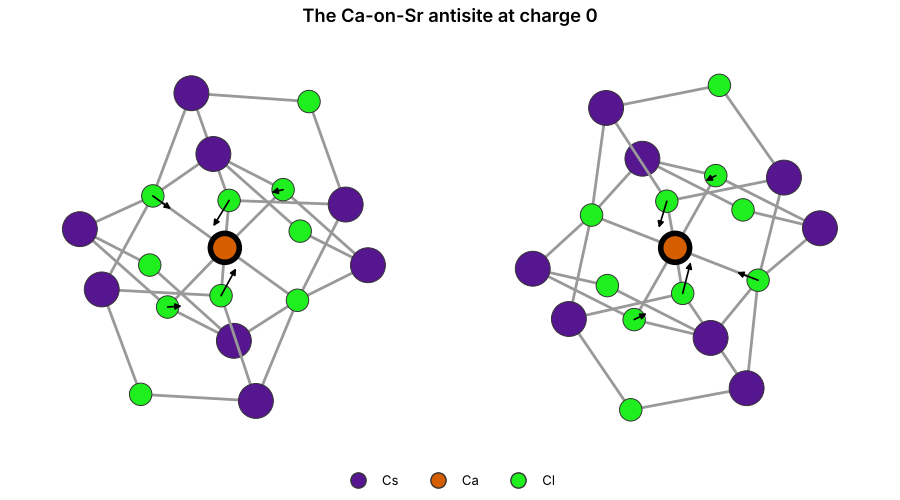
The relaxed atoms within 5.3 Å of the Ca-on-Sr antisite at charge 0, in two views. The defect's own atom has a thick black ring. An arrow starts at an atom's new place and shows the move that brought it there, 6 times enlarged, where that is over 0.1 Å.

#### The Ca-on-Hg antisite, on site Hg2

##### Charge 0

VASP printed this energy after each step of the relaxation, in eV, and then these last iterations.

```
   1 F= -.20784287E+04 E0= -.20784036E+04  d E =-.502188E-01  mag=     0.0046
   1 F= -.20784405E+04 E0= -.20784180E+04  d E =-.451331E-01  mag=    -0.0478
   1 F= -.20784443E+04 E0= -.20784183E+04  d E =-.519387E-01  mag=    -0.0362

       N       E                     dE             d eps       ncg     rms          rms(c)
DAV:   1    -0.207844403548E+04   -0.20784E+04   -0.19192E-02 11085   0.388E-01    0.437E-01
DAV:   2    -0.207844422983E+04   -0.19435E-03   -0.21454E-03  6390   0.326E-01    0.434E-01
DAV:   3    -0.207844428858E+04   -0.58752E-04   -0.72627E-04  6105   0.239E-01
   1 F= -.20784443E+04 E0= -.20784183E+04  d E =-.519387E-01  mag=    -0.0362

  free  energy   TOTEN  =     -2078.44428858 eV
  energy  without entropy=    -2078.39234984  energy(sigma->0) =    -2078.41831921
```

It started from PET-OMat's structure, slightly shaken. In 3 steps F fell by 0.02 eV, E0 ended at −2078.4183 eV, and the largest force ended at 0.071 eV/Å. The cell's moment is −0.03 μB, against 0.00 without the defect. The relaxation took 390 min of wall time on 60 CPU cores.

Its atoms are Cl 1 to 72, Ca 73 to 77, Sr 78 to 81, Cs 82 to 105, Eu 106 to 109, Hg 110 to 116 and Pb 117 to 120. These are the relaxed atoms nearest to the defect, and any others that moved far, with the moments that VASP found in their spheres.

| Atom | From the defect (Å) | Offset x, y, z (Å) | Moved (Å) | Moment (μB) |
|---|---|---|---|---|
| Ca77 (the defect's) | 0.00 | 0.00 0.00 0.00 | 0.01 | 0.00 |
| Cl54 | 2.68 | −0.01 0.00 −2.68 | 0.04 | 0.00 |
| Cl59 | 2.68 | −0.01 0.02 2.68 | 0.05 | 0.00 |
| Cl69 | 2.69 | 1.90 1.90 −0.02 | 0.02 | 0.00 |
| Cl51 | 2.69 | −1.91 −1.89 −0.01 | 0.01 | 0.00 |
| Cl58 | 2.69 | −1.90 1.90 −0.03 | 0.02 | 0.00 |
| Cl40 | 2.69 | 1.90 −1.91 −0.02 | 0.01 | 0.00 |
| Cs93 | 4.56 | 0.00 −3.82 −2.50 | 0.02 | 0.00 |
| Cs88 | 4.56 | 3.81 0.00 2.51 | 0.02 | 0.00 |
| Cs99 | 4.56 | −3.82 −0.01 −2.50 | 0.03 | 0.00 |
| Cs94 | 4.56 | 0.00 3.81 2.51 | 0.02 | 0.00 |
| Cs87 | 4.56 | 3.82 0.00 −2.50 | 0.03 | 0.00 |
| Cs100 | 4.57 | −3.81 0.01 2.51 | 0.03 | 0.00 |
| Cs105 | 4.57 | −0.01 3.82 −2.50 | 0.03 | 0.00 |

E_defect − E_perfect = −2078.4183 − (−2114.8757) = 36.457 eV.

The error bar lacks the part for the sampling of k, which wasn't measured. The error bar is √(0.000² + 0.004²), which is rounded to 0.01 eV.

Against the pure elements, E_f = 36.457 − (−6.749) + (−49.057) = −5.85 ± 0.01 eV. It becomes −5.85 − (−6.09) + (−0.12) = 0.12 eV when Cs-rich and −5.85 − (−6.16) + (−0.19) = 0.12 eV when Cs-poor.

#### The Hg vacancy, on site Hg1

##### Charge 0

VASP printed this energy after each step of the relaxation, in eV, and then these last iterations.

```
   1 F= -.20650831E+04 E0= -.20650255E+04  d E =-.115303E+00  mag=    -0.1319
   1 F= -.20654722E+04 E0= -.20654180E+04  d E =-.206547E+04  mag=    -0.1232
   2 F= -.20655442E+04 E0= -.20654884E+04  d E =-.206554E+04  mag=    -0.1181
   3 F= -.20655725E+04 E0= -.20655175E+04  d E =-.206557E+04  mag=    -0.1066
   4 F= -.20655775E+04 E0= -.20655220E+04  d E =-.206558E+04  mag=    -0.0959
   5 F= -.20655815E+04 E0= -.20655255E+04  d E =-.206558E+04  mag=    -0.0822
   6 F= -.20655846E+04 E0= -.20655288E+04  d E =-.206558E+04  mag=    -0.0820
   7 F= -.20655864E+04 E0= -.20655307E+04  d E =-.206559E+04  mag=    -0.0842
   8 F= -.20655900E+04 E0= -.20655342E+04  d E =-.206559E+04  mag=    -0.0814
   9 F= -.20655906E+04 E0= -.20655345E+04  d E =-.206559E+04  mag=    -0.0760
  10 F= -.20655903E+04 E0= -.20655342E+04  d E =-.206559E+04  mag=    -0.0792
  11 F= -.20655915E+04 E0= -.20655353E+04  d E =-.206559E+04  mag=    -0.0777
  12 F= -.20655925E+04 E0= -.20655363E+04  d E =-.206559E+04  mag=    -0.0776
  13 F= -.20655909E+04 E0= -.20655348E+04  d E =-.206559E+04  mag=    -0.0781
  14 F= -.20655919E+04 E0= -.20655357E+04  d E =-.206559E+04  mag=    -0.0769
  15 F= -.20655916E+04 E0= -.20655353E+04  d E =-.206559E+04  mag=    -0.0808
   1 F= -.20655932E+04 E0= -.20655370E+04  d E =-.112464E+00  mag=    -0.0844

       N       E                     dE             d eps       ncg     rms          rms(c)
...
DAV:  20    -0.206559621911E+04    0.21992E-02   -0.23203E-03  9330   0.822E-01    0.357E-01
DAV:  21    -0.206559517296E+04    0.10462E-02   -0.20709E-03 10905   0.305E-01    0.353E-01
DAV:  22    -0.206559460053E+04    0.57243E-03   -0.82807E-04  7755   0.343E-01    0.191E-01
DAV:  23    -0.206559373511E+04    0.86542E-03   -0.10204E-03  8505   0.259E-01    0.246E-01
DAV:  24    -0.206559317648E+04    0.55863E-03   -0.18575E-03  9690   0.316E-01    0.201E-01
DAV:  25    -0.206559318623E+04   -0.97503E-05   -0.16781E-03  9915   0.139E-01
   1 F= -.20655932E+04 E0= -.20655370E+04  d E =-.112464E+00  mag=    -0.0844

  free  energy   TOTEN  =     -2065.59318623 eV
  energy  without entropy=    -2065.48072250  energy(sigma->0) =    -2065.53695436
```

It started from PET-OMat's structure, slightly shaken. In 17 steps F fell by 0.51 eV, E0 ended at −2065.5370 eV, and the largest force ended at 0.032 eV/Å. The cell's moment is −0.07 μB, against 0.00 without the defect. The relaxation took 390 min of wall time on 60 CPU cores.

Its atoms are Cl 1 to 72, Ca 73 to 76, Sr 77 to 80, Cs 81 to 104, Eu 105 to 108, Hg 109 to 115 and Pb 116 to 119. These are the relaxed atoms nearest to the defect, and any others that moved far, with the moments that VASP found in their spheres.

| Atom | From the defect (Å) | Offset x, y, z (Å) | Moved (Å) | Moment (μB) |
|---|---|---|---|---|
| Cl48 | 2.73 | 0.00 0.00 −2.73 | 0.07 | 0.00 |
| Cl53 | 2.82 | 0.00 0.00 2.82 | 0.10 | −0.02 |
| Cl27 | 2.93 | 2.07 2.07 0.01 | 0.25 | 0.00 |
| Cl70 | 2.93 | −2.07 2.07 0.01 | 0.25 | 0.00 |
| Cl52 | 2.93 | 2.07 −2.07 0.01 | 0.25 | 0.00 |
| Cl9 | 2.94 | −2.08 −2.08 0.01 | 0.25 | 0.00 |
| Cs97 | 4.43 | 3.74 0.00 2.37 | 0.13 | 0.00 |
| Cs91 | 4.43 | −0.01 3.74 2.37 | 0.13 | 0.00 |
| Cs103 | 4.43 | 0.00 −3.74 2.37 | 0.13 | 0.00 |
| Cs85 | 4.43 | −3.74 −0.01 2.37 | 0.13 | 0.00 |
| Cs96 | 4.50 | 3.74 −0.01 −2.50 | 0.06 | 0.00 |
| Cs102 | 4.50 | −0.01 −3.74 −2.50 | 0.05 | 0.00 |
| Cs90 | 4.50 | 0.00 3.74 −2.50 | 0.05 | 0.00 |
| Cs84 | 4.50 | −3.75 0.00 −2.50 | 0.05 | 0.00 |

E_defect − E_perfect = −2065.5370 − (−2114.8757) = 49.339 eV.

The error bar lacks the part for the sampling of k, which wasn't measured. The error bar is √(0.000² + 0.006²), which is rounded to 0.01 eV.

Against the pure elements, E_f = 49.339 + (−49.057) = 0.28 ± 0.01 eV. It becomes 0.28 + (−0.12) = 0.16 eV when Cs-rich and 0.28 + (−0.19) = 0.09 eV when Cs-poor.

#### The Hg-on-Cs antisite, on site Cs2

##### Charge 0

VASP printed this energy after each step of the relaxation, in eV, and then these last iterations.

```
   1 F= -.21351940E+04 E0= -.21351429E+04  d E =-.102027E+00  mag=     0.0053
   1 F= -.21352738E+04 E0= -.21352238E+04  d E =-.100148E+00  mag=    -0.0117

       N       E                     dE             d eps       ncg     rms          rms(c)
...
DAV:  26    -0.213527588014E+04    0.10100E-02   -0.78864E-04  7425   0.332E-01    0.240E-01
DAV:  27    -0.213527499260E+04    0.88754E-03   -0.19488E-03  9750   0.326E-01    0.233E-01
DAV:  28    -0.213527468518E+04    0.30742E-03   -0.15697E-03 10110   0.227E-01    0.186E-01
DAV:  29    -0.213527437136E+04    0.31382E-03   -0.50423E-04  7020   0.259E-01    0.114E-01
DAV:  30    -0.213527402229E+04    0.34907E-03   -0.64784E-04  7200   0.210E-01    0.123E-01
DAV:  31    -0.213527384914E+04    0.17315E-03   -0.65324E-04  7095   0.228E-01
   1 F= -.21352738E+04 E0= -.21352238E+04  d E =-.100148E+00  mag=    -0.0117

  free  energy   TOTEN  =     -2135.27384914 eV
  energy  without entropy=    -2135.17370069  energy(sigma->0) =    -2135.22377492
```

It started from PET-OMat's structure, slightly shaken. In 2 steps F fell by 0.08 eV, E0 ended at −2135.2238 eV, and the largest force ended at 0.118 eV/Å. The cell's moment is 0.00 μB, against 0.00 without the defect. The relaxation took 390 min of wall time on 60 CPU cores.

Its atoms are Cl 1 to 72, Ca 73 to 76, Sr 77 to 80, Cs 81 to 103, Eu 104 to 107, Hg 108 to 116 and Pb 117 to 120. These are the relaxed atoms nearest to the defect, and any others that moved far, with the moments that VASP found in their spheres.

| Atom | From the defect (Å) | Offset x, y, z (Å) | Moved (Å) | Moment (μB) |
|---|---|---|---|---|
| Hg112 (the defect's) | 0.00 | 0.00 0.00 0.00 | 0.11 | 0.00 |
| Cl2 | 3.72 | −1.29 1.42 −3.19 | 0.24 | 0.00 |
| Cl10 | 3.74 | −1.86 −1.96 2.58 | 0.13 | 0.00 |
| Cl56 | 3.76 | 1.51 −1.38 −3.16 | 0.21 | 0.00 |
| Cl21 | 3.77 | −1.88 2.00 2.58 | 0.12 | 0.00 |
| Cl64 | 3.82 | 2.06 1.96 2.56 | 0.10 | 0.00 |
| Cl39 | 3.85 | 2.09 −1.97 2.56 | 0.10 | 0.00 |
| Cl6 | 3.86 | −3.86 0.01 −0.21 | 0.18 | 0.01 |
| Cl24 | 3.94 | 0.10 −3.93 −0.22 | 0.15 | −0.01 |
| Cl60 | 3.96 | 0.11 3.95 −0.22 | 0.16 | −0.01 |
| Cl42 | 4.05 | 4.04 0.01 −0.21 | 0.15 | 0.01 |
| Ca73 | 4.44 | −3.66 0.01 2.52 | 0.04 | 0.00 |
| Ca74 | 4.53 | 0.11 −3.77 2.52 | 0.04 | 0.00 |
| Ca76 | 4.55 | 0.11 3.79 2.51 | 0.04 | 0.00 |

E_defect − E_perfect = −2135.2238 − (−2114.8757) = −20.348 eV.

The error bar lacks the part for the sampling of k, which wasn't measured. The error bar is √(0.000² + 0.080²), which is rounded to 0.08 eV.

Against the pure elements, E_f = −20.348 + (−24.564) − (−49.057) = 4.15 ± 0.08 eV. It becomes 4.15 + (−3.34) − (−0.12) = 0.92 eV when Cs-rich and 4.15 + (−3.49) − (−0.19) = 0.84 eV when Cs-poor.

#### The Hg-on-Eu antisite, on site Eu1

##### Charge 0

VASP printed this energy after each step of the relaxation, in eV, and then these last iterations.

```
   1 F= -.21192919E+04 E0= -.21192676E+04  d E =-.484978E-01  mag=    -6.8950
   1 F= -.21193697E+04 E0= -.21193456E+04  d E =-.211937E+04  mag=    -6.9350
   2 F= -.21193860E+04 E0= -.21193635E+04  d E =-.211939E+04  mag=    -6.9707
   3 F= -.21193924E+04 E0= -.21193708E+04  d E =-.211939E+04  mag=    -6.9714
   4 F= -.21193928E+04 E0= -.21193704E+04  d E =-.211939E+04  mag=    -6.9785
   5 F= -.21193948E+04 E0= -.21193729E+04  d E =-.211939E+04  mag=    -6.9818
   6 F= -.21193966E+04 E0= -.21193751E+04  d E =-.211940E+04  mag=    -6.9903
   7 F= -.21193952E+04 E0= -.21193741E+04  d E =-.211940E+04  mag=    -7.0062
   8 F= -.21193977E+04 E0= -.21193765E+04  d E =-.211940E+04  mag=    -6.9981
   9 F= -.21193953E+04 E0= -.21193741E+04  d E =-.211940E+04  mag=    -6.9990
  10 F= -.21193977E+04 E0= -.21193766E+04  d E =-.211940E+04  mag=    -7.0015
  11 F= -.21193933E+04 E0= -.21193726E+04  d E =-.211939E+04  mag=    -7.0182
  12 F= -.21193990E+04 E0= -.21193782E+04  d E =-.211940E+04  mag=    -7.0116
   1 F= -.21193992E+04 E0= -.21193784E+04  d E =-.417394E-01  mag=    -7.0082

       N       E                     dE             d eps       ncg     rms          rms(c)
DAV:   1    -0.211940057097E+04   -0.21194E+04   -0.29559E-03  7845   0.221E-01    0.981E-01
DAV:   2    -0.211939714717E+04    0.34238E-02   -0.23646E-02 11100   0.885E-01    0.124E+00
DAV:   3    -0.211939913199E+04   -0.19848E-02   -0.32591E-03  9630   0.189E-01    0.112E+00
DAV:   4    -0.211939896370E+04    0.16829E-03   -0.59936E-03  8820   0.429E-01    0.297E-01
DAV:   5    -0.211939920697E+04   -0.24328E-03   -0.97976E-04  9060   0.718E-02    0.203E-01
DAV:   6    -0.211939924954E+04   -0.42562E-04   -0.18986E-04  6090   0.722E-02
   1 F= -.21193992E+04 E0= -.21193784E+04  d E =-.417394E-01  mag=    -7.0082

  free  energy   TOTEN  =     -2119.39924954 eV
  energy  without entropy=    -2119.35751013  energy(sigma->0) =    -2119.37837983
```

It started from PET-OMat's structure, slightly shaken. In 14 steps F fell by 0.11 eV, E0 ended at −2119.3784 eV, and the largest force ended at 0.031 eV/Å. The cell's moment is −7.02 μB, against 0.00 without the defect. The relaxation and the second sampling of k took 247 min of wall time on 60 CPU cores.

Its atoms are Cl 1 to 72, Ca 73 to 76, Sr 77 to 80, Cs 81 to 104, Eu 105 to 107, Hg 108 to 116 and Pb 117 to 120. These are the relaxed atoms nearest to the defect, and any others that moved far, with the moments that VASP found in their spheres.

| Atom | From the defect (Å) | Offset x, y, z (Å) | Moved (Å) | Moment (μB) |
|---|---|---|---|---|
| Hg112 (the defect's) | 0.00 | 0.00 0.00 0.00 | 0.03 | 0.00 |
| Cl2 | 2.67 | −1.38 −2.28 0.04 | 0.20 | 0.01 |
| Cl49 | 2.67 | 2.28 −1.38 0.04 | 0.20 | 0.01 |
| Cl67 | 2.67 | −2.28 1.38 0.04 | 0.21 | 0.01 |
| Cl20 | 2.67 | 1.38 2.28 0.04 | 0.20 | 0.01 |
| Cl53 | 2.72 | 0.00 0.00 −2.72 | 0.06 | 0.00 |
| Cl60 | 2.80 | 0.00 0.00 2.80 | 0.07 | 0.00 |
| Cs100 | 4.75 | 3.72 0.01 2.95 | 0.11 | 0.00 |
| Cs82 | 4.75 | −0.01 3.72 2.95 | 0.11 | 0.00 |
| Cs94 | 4.75 | 0.01 −3.72 2.95 | 0.11 | 0.00 |
| Cs88 | 4.76 | −3.73 −0.01 2.95 | 0.11 | 0.00 |
| Cs97 | 4.76 | 3.72 0.01 −2.97 | 0.08 | 0.00 |
| Cs103 | 4.77 | 0.00 −3.73 −2.97 | 0.07 | 0.00 |
| Cs91 | 4.77 | −0.01 3.73 −2.97 | 0.07 | 0.00 |

E_defect − E_perfect = −2119.3784 − (−2114.8757) = −4.503 eV.

With the second sampling of k the same atoms gave this.

```
   1 F= -.21194040E+04 E0= -.21193921E+04  d E =-.237755E-01  mag=    -6.9648
```

There the difference is −2119.3921 − (−2114.8779) = −4.514 eV, which is the one used, as that mesh is denser. The error bar is √(0.011² + 0.001²), which is rounded to 0.01 eV.

Against the pure elements, E_f = −4.514 + (−38.499) − (−49.057) = 6.04 ± 0.01 eV. It becomes 6.04 + (−6.18) − (−0.12) = −0.02 eV when Cs-rich and 6.04 + (−6.18) − (−0.19) = 0.05 eV when Cs-poor.

#### The Hg-on-Pb antisite, on site Pb1

##### Charge 0

VASP printed this energy after each step of the relaxation, in eV, and then these last iterations.

```
   1 F= -.21063527E+04 E0= -.21063296E+04  d E =-.462484E-01  mag=    -0.0140
   1 F= -.21063583E+04 E0= -.21063302E+04  d E =-.210636E+04  mag=    -0.0003
   2 F= -.21063612E+04 E0= -.21063331E+04  d E =-.210636E+04  mag=     0.0053
   3 F= -.21063766E+04 E0= -.21063486E+04  d E =-.210638E+04  mag=    -0.0002
   4 F= -.21063740E+04 E0= -.21063460E+04  d E =-.210637E+04  mag=    -0.0075
   5 F= -.21063777E+04 E0= -.21063502E+04  d E =-.210638E+04  mag=    -0.0005
   6 F= -.21063659E+04 E0= -.21063383E+04  d E =-.210637E+04  mag=     0.0050
   7 F= -.21063776E+04 E0= -.21063497E+04  d E =-.210638E+04  mag=    -0.0025
   8 F= -.21063393E+04 E0= -.21063120E+04  d E =-.210634E+04  mag=    -0.0161
   9 F= -.21063780E+04 E0= -.21063505E+04  d E =-.210638E+04  mag=    -0.0065
  10 F= -.21063751E+04 E0= -.21063478E+04  d E =-.210638E+04  mag=    -0.0103
  11 F= -.21063795E+04 E0= -.21063522E+04  d E =-.210638E+04  mag=    -0.0070
  12 F= -.21063749E+04 E0= -.21063479E+04  d E =-.210637E+04  mag=    -0.0124
   1 F= -.21063757E+04 E0= -.21063480E+04  d E =-.553946E-01  mag=    -0.0315

       N       E                     dE             d eps       ncg     rms          rms(c)
...
DAV:   2    -0.210635947435E+04    0.32806E-01   -0.23221E-01 15300   0.227E+00    0.324E+00
DAV:   3    -0.210637771806E+04   -0.18244E-01   -0.33079E-02 13920   0.722E-01    0.316E+00
DAV:   4    -0.210637416759E+04    0.35505E-02   -0.28458E-02 12090   0.952E-01    0.120E+00
DAV:   5    -0.210637524311E+04   -0.10755E-02   -0.10283E-02 11655   0.344E-01    0.472E-01
DAV:   6    -0.210637592237E+04   -0.67926E-03   -0.18511E-03  9735   0.172E-01    0.795E-01
DAV:   7    -0.210637571168E+04    0.21070E-03   -0.12763E-03  8175   0.208E-01
   1 F= -.21063757E+04 E0= -.21063480E+04  d E =-.553946E-01  mag=    -0.0315

  free  energy   TOTEN  =     -2106.37571168 eV
  energy  without entropy=    -2106.32031712  energy(sigma->0) =    -2106.34801440
```

It started from PET-OMat's structure, slightly shaken. In 14 steps F fell by 0.02 eV, E0 ended at −2106.3480 eV, and the largest force ended at 0.115 eV/Å. The cell's moment is 0.01 μB, against 0.00 without the defect. The relaxation and the second sampling of k took 345 min of wall time on 60 CPU cores.

Its atoms are Cl 1 to 72, Ca 73 to 76, Sr 77 to 80, Cs 81 to 104, Eu 105 to 108, Hg 109 to 117 and Pb 118 to 120. These are the relaxed atoms nearest to the defect, and any others that moved far, with the moments that VASP found in their spheres.

| Atom | From the defect (Å) | Offset x, y, z (Å) | Moved (Å) | Moment (μB) |
|---|---|---|---|---|
| Hg117 (the defect's) | 0.00 | 0.00 0.00 0.00 | 0.01 | 0.00 |
| Cl55 | 2.64 | −1.36 2.27 −0.01 | 0.25 | 0.00 |
| Cl26 | 2.64 | 2.27 1.36 0.00 | 0.25 | 0.00 |
| Cl8 | 2.64 | −2.27 −1.36 0.02 | 0.25 | 0.00 |
| Cl37 | 2.65 | 1.35 −2.27 0.01 | 0.24 | 0.00 |
| Cl48 | 2.80 | 0.00 0.00 2.80 | 0.07 | 0.00 |
| Cl41 | 2.82 | 0.00 −0.01 −2.82 | 0.06 | 0.00 |
| Cs102 | 4.78 | −0.01 −3.73 2.99 | 0.08 | 0.00 |
| Cs81 | 4.78 | −3.74 0.00 −2.98 | 0.07 | 0.00 |
| Cs93 | 4.78 | 3.73 −0.01 −2.99 | 0.07 | 0.00 |
| Cs96 | 4.78 | 3.73 0.00 2.99 | 0.08 | 0.00 |
| Cs99 | 4.78 | −0.01 −3.74 −2.99 | 0.07 | 0.00 |
| Cs90 | 4.78 | 0.00 3.74 2.99 | 0.08 | 0.00 |
| Cs87 | 4.79 | 0.00 3.74 −2.99 | 0.07 | 0.00 |

E_defect − E_perfect = −2106.3480 − (−2114.8757) = 8.528 eV.

With the second sampling of k the same atoms gave this.

```
   1 F= -.21063546E+04 E0= -.21063344E+04  d E =-.404338E-01  mag=     0.0035
```

There the difference is −2106.3344 − (−2114.8779) = 8.544 eV, which is the one used, as that mesh is denser. The error bar is √(0.016² + 0.010²), which is rounded to 0.02 eV.

Against the pure elements, E_f = 8.544 − (−49.057) + (−55.900) = 1.70 ± 0.02 eV. It becomes 1.70 − (−0.12) + (−1.85) = −0.03 eV when Cs-rich and 1.70 − (−0.19) + (−1.96) = −0.07 eV when Cs-poor.

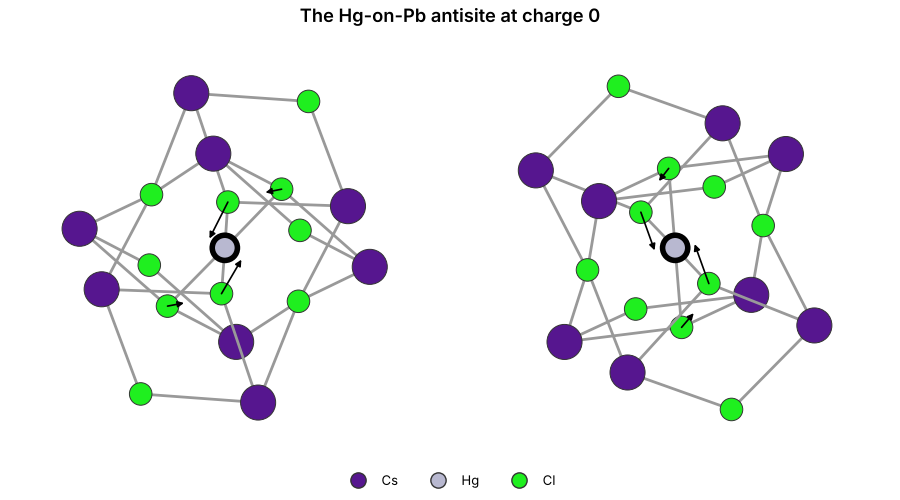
The relaxed atoms within 5.3 Å of the Hg-on-Pb antisite at charge 0, in two views. The defect's own atom has a thick black ring. An arrow starts at an atom's new place and shows the move that brought it there, 5 times enlarged, where that is over 0.1 Å.

#### The Pb-on-Cs antisite, on site Cs1

##### Charge 0

VASP printed this energy after each step of the relaxation, in eV, and then these last iterations.

```
   1 F= -.21430500E+04 E0= -.21430253E+04  d E =-.493762E-01  mag=    -0.0035
   1 F= -.21432133E+04 E0= -.21432034E+04  d E =-.214321E+04  mag=     0.0678
   2 F= -.21432173E+04 E0= -.21431942E+04  d E =-.214322E+04  mag=    -0.0157
   3 F= -.21432383E+04 E0= -.21432273E+04  d E =-.214324E+04  mag=    -0.0123
   4 F= -.21432524E+04 E0= -.21432404E+04  d E =-.214325E+04  mag=    -0.0092
   5 F= -.21432419E+04 E0= -.21432284E+04  d E =-.214324E+04  mag=     0.0049
   6 F= -.21432495E+04 E0= -.21432379E+04  d E =-.214325E+04  mag=     0.0053
   7 F= -.21432611E+04 E0= -.21432496E+04  d E =-.214326E+04  mag=     0.0059
   8 F= -.21432655E+04 E0= -.21432523E+04  d E =-.214327E+04  mag=     0.0036
   9 F= -.21432647E+04 E0= -.21432521E+04  d E =-.214326E+04  mag=     0.0039
  10 F= -.21432658E+04 E0= -.21432532E+04  d E =-.214327E+04  mag=     0.0037
  11 F= -.21432693E+04 E0= -.21432571E+04  d E =-.214327E+04  mag=     0.0043
  12 F= -.21432719E+04 E0= -.21432592E+04  d E =-.214327E+04  mag=     0.0038
  13 F= -.21432720E+04 E0= -.21432587E+04  d E =-.214327E+04  mag=     0.0007
  14 F= -.21432728E+04 E0= -.21432597E+04  d E =-.214327E+04  mag=    -0.0003
  15 F= -.21432735E+04 E0= -.21432604E+04  d E =-.214327E+04  mag=     0.0034
  16 F= -.21432759E+04 E0= -.21432627E+04  d E =-.214328E+04  mag=     0.0009
  17 F= -.21432767E+04 E0= -.21432633E+04  d E =-.214328E+04  mag=     0.0010
  18 F= -.21432759E+04 E0= -.21432625E+04  d E =-.214328E+04  mag=     0.0016
  19 F= -.21432740E+04 E0= -.21432606E+04  d E =-.214327E+04  mag=     0.0015
   1 F= -.21432763E+04 E0= -.21432641E+04  d E =-.245158E-01  mag=     0.0006

       N       E                     dE             d eps       ncg     rms          rms(c)
...
DAV:   8    -0.214328260337E+04    0.36624E-02   -0.53409E-03 13815   0.258E-01    0.711E-01
DAV:   9    -0.214328034202E+04    0.22614E-02   -0.20990E-03 11025   0.142E-01    0.618E-01
DAV:  10    -0.214327786389E+04    0.24781E-02   -0.32861E-03 13410   0.191E-01    0.413E-01
DAV:  11    -0.214327616723E+04    0.16967E-02   -0.56914E-03 14430   0.280E-01    0.378E-01
DAV:  12    -0.214327628393E+04   -0.11671E-03   -0.47452E-03 13755   0.128E-01    0.490E-01
DAV:  13    -0.214327632349E+04   -0.39554E-04   -0.34092E-04  6435   0.820E-02
   1 F= -.21432763E+04 E0= -.21432641E+04  d E =-.245158E-01  mag=     0.0006

  free  energy   TOTEN  =     -2143.27632349 eV
  energy  without entropy=    -2143.25180771  energy(sigma->0) =    -2143.26406560
```

It started from PET-OMat's structure, slightly shaken. In 21 steps F fell by 0.23 eV, E0 ended at −2143.2641 eV, and the largest force ended at 0.029 eV/Å. The cell's moment is 0.00 μB, against 0.00 without the defect. The relaxation and the second sampling of k took 299 min of wall time on 60 CPU cores.

Its atoms are Cl 1 to 72, Ca 73 to 76, Sr 77 to 80, Cs 81 to 103, Eu 104 to 107, Hg 108 to 115 and Pb 116 to 120. These are the relaxed atoms nearest to the defect, and any others that moved far, with the moments that VASP found in their spheres.

| Atom | From the defect (Å) | Offset x, y, z (Å) | Moved (Å) | Moment (μB) |
|---|---|---|---|---|
| Pb118 (the defect's) | 0.00 | 0.00 0.00 0.00 | 0.86 | 0.00 |
| Cl5 | 2.88 | 2.87 −0.05 0.23 | 0.59 | 0.00 |
| Cl44 | 2.94 | 0.64 −1.84 2.21 | 0.86 | 0.00 |
| Cl23 | 2.95 | −0.19 2.94 0.23 | 0.54 | 0.00 |
| Cl26 | 3.03 | −1.81 0.64 2.34 | 0.74 | 0.00 |
| Cl4 | 3.09 | 1.24 1.31 −2.51 | 0.04 | 0.00 |
| Cl69 | 3.22 | 1.12 −2.23 −2.03 | 0.52 | 0.00 |
| Cl15 | 3.40 | −2.36 1.23 −2.13 | 0.40 | 0.00 |
| Hg111 | 4.08 | 3.18 −0.59 −2.50 | 0.05 | 0.00 |
| Cl19 | 4.14 | 1.84 1.91 3.18 | 0.12 | 0.00 |
| Hg109 | 4.15 | −0.67 3.26 −2.49 | 0.06 | 0.00 |
| Cl58 | 4.27 | −2.53 −2.45 −2.41 | 0.07 | 0.00 |
| Pb116 | 4.44 | 3.14 −0.56 3.09 | 0.04 | 0.00 |
| Pb117 | 4.49 | −0.64 3.21 3.08 | 0.03 | 0.00 |
| Cl59 | 4.75 | −0.72 −4.69 0.21 | 0.33 | 0.00 |

E_defect − E_perfect = −2143.2641 − (−2114.8757) = −28.388 eV.

With the second sampling of k the same atoms gave this.

```
   1 F= -.21432820E+04 E0= -.21432629E+04  d E =-.382333E-01  mag=     0.0033
```

There the difference is −2143.2629 − (−2114.8779) = −28.385 eV, which is the one used, as that mesh is denser. The error bar is √(0.003² + 0.005²), which is rounded to 0.01 eV.

Against the pure elements, E_f = −28.385 + (−24.564) − (−55.900) = 2.95 ± 0.01 eV. It becomes 2.95 + (−3.34) − (−1.85) = 1.46 eV when Cs-rich and 2.95 + (−3.49) − (−1.96) = 1.42 eV when Cs-poor.

#### The Pb-on-Sr antisite, on site Sr1

##### Charge 0

VASP printed this energy after each step of the relaxation, in eV, and then these last iterations.

```
   1 F= -.21516309E+04 E0= -.21516041E+04  d E =-.536577E-01  mag=    -0.0011
   1 F= -.21516510E+04 E0= -.21516237E+04  d E =-.547241E-01  mag=    -0.0060

       N       E                     dE             d eps       ncg     rms          rms(c)
DAV:   1    -0.215165245981E+04   -0.21517E+04   -0.35220E-02 11865   0.412E-01    0.158E+00
DAV:   2    -0.215165157887E+04    0.88094E-03   -0.43979E-03  6645   0.395E-01    0.126E+00
DAV:   3    -0.215165105000E+04    0.52887E-03   -0.13898E-03  6060   0.278E-01
   1 F= -.21516510E+04 E0= -.21516237E+04  d E =-.547241E-01  mag=    -0.0060

  free  energy   TOTEN  =     -2151.65105000 eV
  energy  without entropy=    -2151.59632588  energy(sigma->0) =    -2151.62368794
```

It started from PET-OMat's structure, slightly shaken. In 2 steps F fell by 0.02 eV, E0 ended at −2151.6237 eV, and the largest force ended at 0.066 eV/Å. The cell's moment is −0.09 μB, against 0.00 without the defect. The relaxation took 390 min of wall time on 60 CPU cores.

Its atoms are Cl 1 to 72, Ca 73 to 76, Sr 77 to 79, Cs 80 to 103, Eu 104 to 107, Hg 108 to 115 and Pb 116 to 120. These are the relaxed atoms nearest to the defect, and any others that moved far, with the moments that VASP found in their spheres.

| Atom | From the defect (Å) | Offset x, y, z (Å) | Moved (Å) | Moment (μB) |
|---|---|---|---|---|
| Pb118 (the defect's) | 0.00 | 0.00 0.00 0.00 | 0.02 | 0.00 |
| Cl61 | 2.81 | −1.28 2.50 −0.03 | 0.03 | 0.00 |
| Cl50 | 2.81 | −2.49 −1.30 −0.05 | 0.01 | 0.00 |
| Cl68 | 2.83 | 2.53 1.27 −0.04 | 0.04 | 0.00 |
| Cl43 | 2.83 | 1.29 −2.52 −0.03 | 0.03 | 0.00 |
| Cl54 | 2.84 | −0.01 −0.01 2.84 | 0.01 | 0.00 |
| Cl47 | 2.92 | 0.00 0.00 −2.92 | 0.02 | 0.00 |
| Cs97 | 4.84 | −3.80 −0.01 3.00 | 0.00 | 0.00 |
| Cs88 | 4.84 | −0.01 −3.80 −3.00 | 0.01 | 0.00 |
| Cs100 | 4.84 | 0.00 3.79 −3.01 | 0.01 | 0.00 |
| Cs85 | 4.84 | 3.80 −0.02 3.00 | 0.01 | 0.00 |
| Cs82 | 4.84 | 3.79 −0.01 −3.01 | 0.01 | 0.00 |
| Cs94 | 4.84 | −3.80 0.00 −3.01 | 0.00 | 0.00 |
| Cs91 | 4.85 | −0.01 −3.80 3.00 | 0.01 | 0.00 |

E_defect − E_perfect = −2151.6237 − (−2114.8757) = −36.748 eV.

The error bar lacks the part for the sampling of k, which wasn't measured. The error bar is √(0.000² + 0.005²), which is rounded to 0.01 eV.

Against the pure elements, E_f = −36.748 + (−14.833) − (−55.900) = 4.32 ± 0.01 eV. It becomes 4.32 + (−6.20) − (−1.85) = −0.03 eV when Cs-rich and 4.32 + (−6.32) − (−1.96) = −0.03 eV when Cs-poor.

#### The Pb-on-Ca antisite, on site Ca1

##### Charge 0

VASP printed this energy after each step of the relaxation, in eV, and then these last iterations.

```
   1 F= -.21594794E+04 E0= -.21594523E+04  d E =-.543458E-01  mag=     0.0158
   1 F= -.21595269E+04 E0= -.21595011E+04  d E =-.215953E+04  mag=     0.0230
   2 F= -.21595181E+04 E0= -.21594933E+04  d E =-.215952E+04  mag=     0.0166
   3 F= -.21595259E+04 E0= -.21595007E+04  d E =-.215953E+04  mag=     0.0158
   4 F= -.21595292E+04 E0= -.21595057E+04  d E =-.215953E+04  mag=     0.0138
   5 F= -.21595239E+04 E0= -.21594980E+04  d E =-.215952E+04  mag=     0.0315
   6 F= -.21595107E+04 E0= -.21594888E+04  d E =-.215951E+04  mag=     0.0552
   7 F= -.21595123E+04 E0= -.21594919E+04  d E =-.215951E+04  mag=     0.0568
   8 F= -.21595213E+04 E0= -.21594953E+04  d E =-.215952E+04  mag=     0.0540
   9 F= -.21595383E+04 E0= -.21595225E+04  d E =-.215954E+04  mag=     0.0544
   1 F= -.21595284E+04 E0= -.21595026E+04  d E =-.516922E-01  mag=     0.0314

       N       E                     dE             d eps       ncg     rms          rms(c)
...
DAV:  23    -0.215953128636E+04    0.21050E-02   -0.27486E-03 11865   0.185E-01    0.155E-01
DAV:  24    -0.215952976169E+04    0.15247E-02   -0.24952E-03 12720   0.160E-01    0.153E-01
DAV:  25    -0.215952921421E+04    0.54747E-03   -0.24990E-03 11985   0.159E-01    0.120E-01
DAV:  26    -0.215952886505E+04    0.34916E-03   -0.51182E-04  7320   0.114E-01    0.941E-02
DAV:  27    -0.215952862066E+04    0.24439E-03   -0.35788E-04  6315   0.137E-01    0.596E-02
DAV:  28    -0.215952843816E+04    0.18250E-03   -0.35237E-04  6300   0.132E-01
   1 F= -.21595284E+04 E0= -.21595026E+04  d E =-.516922E-01  mag=     0.0314

  free  energy   TOTEN  =     -2159.52843816 eV
  energy  without entropy=    -2159.47674594  energy(sigma->0) =    -2159.50259205
```

It started from PET-OMat's structure, slightly shaken. In 11 steps F fell by 0.05 eV, E0 ended at −2159.5026 eV, and the largest force ended at 0.052 eV/Å. The cell's moment is 0.03 μB, against 0.00 without the defect. The relaxation took 390 min of wall time on 60 CPU cores.

Its atoms are Cl 1 to 72, Ca 73 to 75, Sr 76 to 79, Cs 80 to 103, Eu 104 to 107, Hg 108 to 115 and Pb 116 to 120. These are the relaxed atoms nearest to the defect, and any others that moved far, with the moments that VASP found in their spheres.

| Atom | From the defect (Å) | Offset x, y, z (Å) | Moved (Å) | Moment (μB) |
|---|---|---|---|---|
| Pb118 (the defect's) | 0.00 | 0.00 0.00 0.00 | 0.02 | 0.00 |
| Cl64 | 2.75 | −1.98 1.91 −0.06 | 0.10 | 0.00 |
| Cl39 | 2.76 | −1.91 −1.99 −0.04 | 0.09 | 0.00 |
| Cl57 | 2.77 | 1.93 1.98 −0.04 | 0.08 | 0.00 |
| Cl46 | 2.77 | 1.99 −1.92 −0.02 | 0.07 | 0.00 |
| Cl47 | 2.80 | 0.01 0.00 2.80 | 0.12 | 0.00 |
| Cl42 | 2.85 | 0.02 −0.01 −2.85 | 0.13 | 0.01 |
| Cs99 | 4.59 | 0.01 3.79 −2.59 | 0.03 | 0.00 |
| Cs93 | 4.59 | −3.79 −0.02 −2.60 | 0.03 | 0.00 |
| Cs87 | 4.60 | 0.02 −3.80 −2.59 | 0.02 | 0.00 |
| Cs94 | 4.60 | −3.80 −0.02 2.60 | 0.03 | 0.00 |
| Cs100 | 4.61 | 0.00 3.80 2.60 | 0.02 | 0.00 |
| Cs81 | 4.61 | 3.81 0.00 −2.59 | 0.03 | 0.00 |
| Cs88 | 4.62 | 0.02 −3.82 2.60 | 0.03 | 0.00 |

E_defect − E_perfect = −2159.5026 − (−2114.8757) = −44.627 eV.

The error bar lacks the part for the sampling of k, which wasn't measured. The error bar is √(0.000² + 0.016²), which is rounded to 0.02 eV.

Against the pure elements, E_f = −44.627 + (−6.749) − (−55.900) = 4.52 ± 0.02 eV. It becomes 4.52 + (−6.09) − (−1.85) = 0.29 eV when Cs-rich and 4.52 + (−6.16) − (−1.96) = 0.33 eV when Cs-poor.

#### The Pb-on-Eu antisite, on site Eu1

##### Charge 0

VASP printed this energy after each step of the relaxation, in eV, and then these last iterations.

```
   1 F= -.21280201E+04 E0= -.21279966E+04  d E =-.469787E-01  mag=    -6.8535
   1 F= -.21280723E+04 E0= -.21280468E+04  d E =-.508657E-01  mag=    -6.8317

       N       E                     dE             d eps       ncg     rms          rms(c)
DAV:   1    -0.212807225425E+04   -0.21281E+04   -0.26365E-02 12030   0.500E-01    0.888E-01
DAV:   2    -0.212807229635E+04   -0.42095E-04   -0.35987E-03  6825   0.248E-01    0.756E-01
DAV:   3    -0.212807225409E+04    0.42255E-04   -0.10468E-03  6225   0.224E-01
   1 F= -.21280723E+04 E0= -.21280468E+04  d E =-.508657E-01  mag=    -6.8317

  free  energy   TOTEN  =     -2128.07225409 eV
  energy  without entropy=    -2128.02138843  energy(sigma->0) =    -2128.04682126
```

It started from PET-OMat's structure, slightly shaken. In 2 steps F fell by 0.05 eV, E0 ended at −2128.0468 eV, and the largest force ended at 0.130 eV/Å. The cell's moment is −6.80 μB, against 0.00 without the defect. The relaxation took 390 min of wall time on 60 CPU cores.

Its atoms are Cl 1 to 72, Ca 73 to 76, Sr 77 to 80, Cs 81 to 104, Eu 105 to 107, Hg 108 to 115 and Pb 116 to 120. These are the relaxed atoms nearest to the defect, and any others that moved far, with the moments that VASP found in their spheres.

| Atom | From the defect (Å) | Offset x, y, z (Å) | Moved (Å) | Moment (μB) |
|---|---|---|---|---|
| Pb118 (the defect's) | 0.00 | 0.00 0.00 0.00 | 0.05 | 0.00 |
| Cl20 | 2.81 | 1.30 2.49 0.06 | 0.02 | 0.01 |
| Cl53 | 2.81 | −0.02 −0.02 −2.81 | 0.04 | 0.00 |
| Cl49 | 2.83 | 2.51 −1.31 0.06 | 0.05 | 0.01 |
| Cl67 | 2.83 | −2.51 1.31 0.04 | 0.04 | 0.01 |
| Cl2 | 2.85 | −1.32 −2.52 0.08 | 0.05 | 0.01 |
| Cl60 | 2.91 | −0.01 0.00 2.91 | 0.02 | 0.00 |
| Cs100 | 4.85 | 3.76 0.00 3.07 | 0.03 | 0.00 |
| Cs103 | 4.85 | −0.01 −3.81 −3.00 | 0.02 | 0.00 |
| Cs97 | 4.85 | 3.80 0.00 −3.02 | 0.03 | 0.00 |
| Cs88 | 4.86 | −3.78 −0.01 3.06 | 0.03 | 0.00 |
| Cs91 | 4.86 | −0.02 3.81 −3.02 | 0.03 | 0.00 |
| Cs94 | 4.86 | −0.01 −3.78 3.06 | 0.02 | 0.00 |
| Cs85 | 4.87 | −3.82 −0.01 −3.01 | 0.02 | 0.00 |

E_defect − E_perfect = −2128.0468 − (−2114.8757) = −13.171 eV.

The error bar lacks the part for the sampling of k, which wasn't measured. The error bar is √(0.000² + 0.052²), which is rounded to 0.05 eV.

Against the pure elements, E_f = −13.171 + (−38.499) − (−55.900) = 4.23 ± 0.05 eV. It becomes 4.23 + (−6.18) − (−1.85) = −0.10 eV when Cs-rich and 4.23 + (−6.18) − (−1.96) = 0.01 eV when Cs-poor.

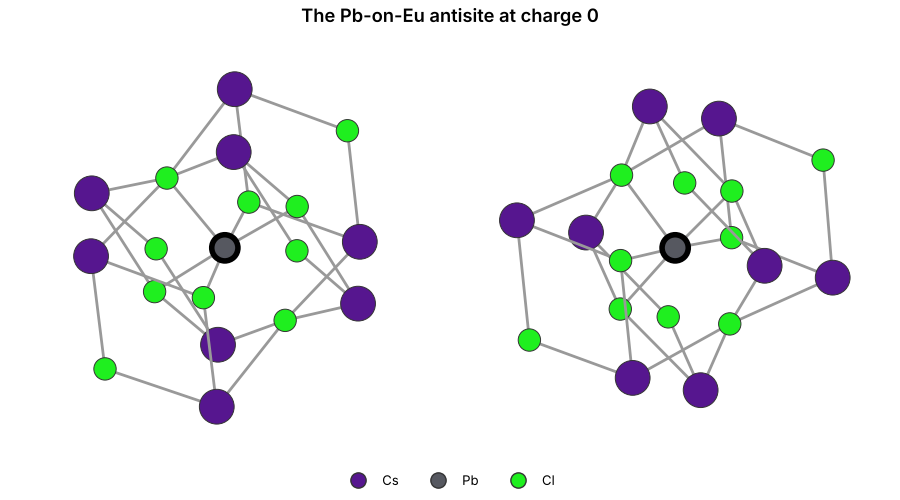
The relaxed atoms within 5.3 Å of the Pb-on-Eu antisite at charge 0, in two views. The defect's own atom has a thick black ring. No atom here has moved over 0.1 Å.

#### The Pb-on-Hg antisite, on site Hg2

##### Charge 0

VASP printed this energy after each step of the relaxation, in eV, and then these last iterations.

```
   1 F= -.21233075E+04 E0= -.21232839E+04  d E =-.470974E-01  mag=    -0.0018
   1 F= -.21233415E+04 E0= -.21233192E+04  d E =-.212334E+04  mag=     0.0084
   2 F= -.21233516E+04 E0= -.21233306E+04  d E =-.212335E+04  mag=     0.0058
   3 F= -.21233535E+04 E0= -.21233326E+04  d E =-.212335E+04  mag=     0.0014
   4 F= -.21233551E+04 E0= -.21233346E+04  d E =-.212336E+04  mag=    -0.0036
   5 F= -.21233577E+04 E0= -.21233377E+04  d E =-.212336E+04  mag=    -0.0058
   6 F= -.21233580E+04 E0= -.21233381E+04  d E =-.212336E+04  mag=    -0.0078
   7 F= -.21233583E+04 E0= -.21233386E+04  d E =-.212336E+04  mag=    -0.0089
   8 F= -.21233588E+04 E0= -.21233392E+04  d E =-.212336E+04  mag=    -0.0102
   9 F= -.21233582E+04 E0= -.21233385E+04  d E =-.212336E+04  mag=    -0.0100
  10 F= -.21233586E+04 E0= -.21233387E+04  d E =-.212336E+04  mag=    -0.0109
  11 F= -.21233588E+04 E0= -.21233393E+04  d E =-.212336E+04  mag=    -0.0120
  12 F= -.21233588E+04 E0= -.21233395E+04  d E =-.212336E+04  mag=    -0.0141
   1 F= -.21233587E+04 E0= -.21233393E+04  d E =-.386690E-01  mag=    -0.0162

       N       E                     dE             d eps       ncg     rms          rms(c)
...
DAV:  12    -0.212336223459E+04    0.23965E-02   -0.35632E-03 14310   0.201E-01    0.299E-01
DAV:  13    -0.212336181000E+04    0.42459E-03   -0.21687E-03 13050   0.125E-01    0.295E-01
DAV:  14    -0.212336076778E+04    0.10422E-02   -0.28608E-04  6435   0.119E-01    0.247E-01
DAV:  15    -0.212335933895E+04    0.14288E-02   -0.15984E-03 10515   0.162E-01    0.193E-01
DAV:  16    -0.212335884269E+04    0.49626E-03   -0.20430E-03 11625   0.165E-01    0.130E-01
DAV:  17    -0.212335867280E+04    0.16989E-03   -0.89698E-04  8520   0.114E-01
   1 F= -.21233587E+04 E0= -.21233393E+04  d E =-.386690E-01  mag=    -0.0162

  free  energy   TOTEN  =     -2123.35867280 eV
  energy  without entropy=    -2123.32000383  energy(sigma->0) =    -2123.33933831
```

It started from PET-OMat's structure, slightly shaken. In 14 steps F fell by 0.05 eV, E0 ended at −2123.3393 eV, and the largest force ended at 0.036 eV/Å. The cell's moment is −0.02 μB, against 0.00 without the defect. The relaxation and the second sampling of k took 259 min of wall time on 60 CPU cores.

Its atoms are Cl 1 to 72, Ca 73 to 76, Sr 77 to 80, Cs 81 to 104, Eu 105 to 108, Hg 109 to 115 and Pb 116 to 120. These are the relaxed atoms nearest to the defect, and any others that moved far, with the moments that VASP found in their spheres.

| Atom | From the defect (Å) | Offset x, y, z (Å) | Moved (Å) | Moment (μB) |
|---|---|---|---|---|
| Pb118 (the defect's) | 0.00 | 0.00 0.00 0.00 | 0.01 | 0.00 |
| Cl58 | 2.78 | −1.96 1.97 −0.02 | 0.10 | 0.00 |
| Cl51 | 2.78 | −1.97 −1.96 −0.01 | 0.10 | 0.00 |
| Cl69 | 2.78 | 1.97 1.96 −0.03 | 0.09 | 0.00 |
| Cl40 | 2.78 | 1.96 −1.97 −0.02 | 0.09 | 0.00 |
| Cl59 | 2.79 | 0.00 0.01 2.79 | 0.17 | 0.00 |
| Cl54 | 2.79 | 0.00 0.00 −2.79 | 0.13 | 0.00 |
| Cs92 | 4.61 | 0.01 −3.85 −2.54 | 0.06 | 0.00 |
| Cs86 | 4.61 | 3.85 0.01 −2.54 | 0.06 | 0.00 |
| Cs98 | 4.61 | −3.85 −0.02 −2.55 | 0.07 | 0.00 |
| Cs87 | 4.62 | 3.85 −0.01 2.54 | 0.09 | 0.00 |
| Cs81 | 4.62 | −0.01 −3.85 2.54 | 0.09 | 0.00 |
| Cs104 | 4.62 | −0.01 3.85 −2.55 | 0.07 | 0.00 |
| Cs99 | 4.62 | −3.85 0.02 2.54 | 0.10 | 0.00 |

E_defect − E_perfect = −2123.3393 − (−2114.8757) = −8.464 eV.

With the second sampling of k the same atoms gave this.

```
   1 F= -.21233645E+04 E0= -.21233503E+04  d E =-.285967E-01  mag=    -0.0114
```

There the difference is −2123.3502 − (−2114.8779) = −8.472 eV, which is the one used, as that mesh is denser. The error bar is √(0.009² + 0.004²), which is rounded to 0.01 eV.

Against the pure elements, E_f = −8.472 + (−49.057) − (−55.900) = −1.63 ± 0.01 eV. It becomes −1.63 + (−0.12) − (−1.85) = 0.10 eV when Cs-rich and −1.63 + (−0.19) − (−1.96) = 0.14 eV when Cs-poor.

### All the formation energies

| Defect | Cs-rich (eV) | Cs-poor (eV) | Error bar (eV) |
|---|---|---|---|
| Cs vacancy | 0.62 | 0.47 | 0.01 |
| Cs interstitial | 1.72 | 1.87 | 0.01 |
| Cs-on-Sr antisite | 1.43 | 1.46 | 0.04 |
| Sr-on-Ca antisite | 0.27 | 0.31 | 0.01 |
| Sr-on-Eu antisite | −0.07 | 0.04 | 0.01 |
| Sr-on-Hg antisite | 0.31 | 0.35 | 0.01 |
| Sr-on-Pb antisite | 0.10 | 0.10 | 0.01 |
| Ca vacancy | 1.44 | 1.36 | 0.02 |
| Ca interstitial | 3.01 | 3.08 | 0.60 |
| Ca-on-Sr antisite | −0.06 | −0.10 | 0.01 |
| Ca-on-Hg antisite | 0.12 | 0.12 | 0.01 |
| Hg vacancy | 0.16 | 0.09 | 0.01 |
| Hg-on-Cs antisite | 0.92 | 0.84 | 0.08 |
| Hg-on-Eu antisite | −0.02 | 0.05 | 0.01 |
| Hg-on-Pb antisite | −0.03 | −0.07 | 0.02 |
| Pb-on-Cs antisite | 1.46 | 1.42 | 0.01 |
| Pb-on-Sr antisite | −0.03 | −0.03 | 0.01 |
| Pb-on-Ca antisite | 0.29 | 0.33 | 0.02 |
| Pb-on-Eu antisite | −0.10 | 0.01 | 0.05 |
| Pb-on-Hg antisite | 0.10 | 0.14 | 0.01 |

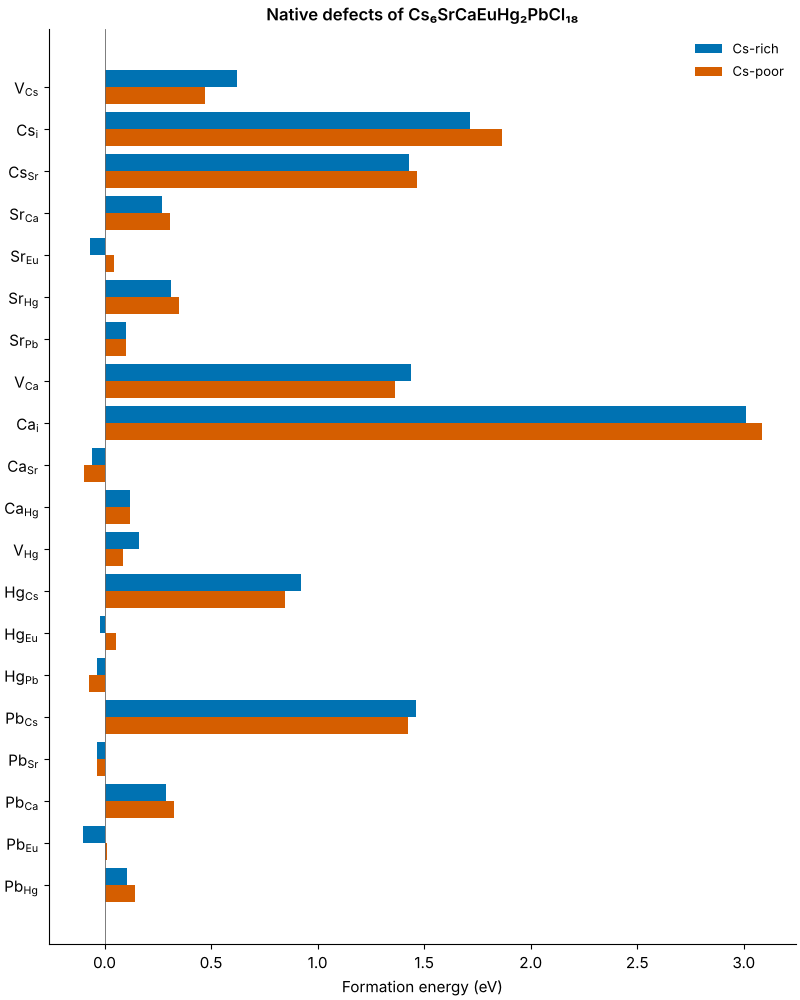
Each defect's formation energy under Cs-rich and Cs-poor conditions. V is a vacancy. A subscript i marks an interstitial. A pair of elements is an atom of the first on a site of the second.

### Disorder that keeps the composition

A set of defects that keeps the composition has an energy that depends on no chemical potential. Its members are far apart. In its error bar their changes with k add with their signs.

| Set | Defects | Their E_f against the pure elements (eV) | Sum (eV) | For each defect (eV) |
|---|---|---|---|---|
| Sr–Pb exchange | Sr-on-Pb antisite, Pb-on-Sr antisite | (−4.25) + (4.32) | 0.07 ± 0.01 | 0.03 |
| Hg–Pb exchange | Hg-on-Pb antisite, Pb-on-Hg antisite | (1.70) + (−1.63) | 0.07 ± 0.02 | 0.04 |
| Sr–Ca exchange | Sr-on-Ca antisite, Ca-on-Sr antisite | (0.15) + (0.06) | 0.21 ± 0.02 | 0.10 |
| Cs Frenkel pair | Cs vacancy, Cs interstitial | (3.96) + (−1.63) | 2.34 ± 0.01 | 1.17 |
| Ca Frenkel pair | Ca vacancy, Ca interstitial | (7.53) + (−3.08) | 4.45 ± 0.61 | 2.22 |

### Limits

The supercell has 120 atoms, and no larger one was tried. Each kind was calculated on one site, from one start. Clusters and impurities are left out, so the cheapest defect is only that among defects of single atoms. The diagrams, the sets and the equilibrium lack the Cs-on-Ca antisite at 0, Cs-on-Eu antisite at 0, Cs-on-Hg antisite at 0, Cs-on-Pb antisite at 0, Sr vacancy at 0, Sr interstitial at 0, Sr-on-Cs antisite at 0, Ca-on-Cs antisite at 0, Ca-on-Eu antisite at 0, Ca-on-Pb antisite at 0, Eu vacancy at 0, Eu interstitial at 0, Eu-on-Cs antisite at 0, Eu-on-Sr antisite at 0, Eu-on-Ca antisite at 0, Eu-on-Hg antisite at 0, Eu-on-Pb antisite at 0, Hg interstitial at 0, Hg-on-Sr antisite at 0, Hg-on-Ca antisite at 0, Pb vacancy at 0, Pb interstitial at 0, Cl vacancy at 0 and Cl interstitial at 0, for which no run reached a usable energy. Of the 20 states that count, 1 hadn't finished relaxing. In 4 of the others the energy had nearly stopped falling, but a force of over 0.1 eV/Å was left. The Cs-on-Ca antisite, Cs-on-Eu antisite, Cs-on-Hg antisite, Cs-on-Pb antisite, Sr vacancy, Sr interstitial, Sr-on-Cs antisite, Ca-on-Cs antisite, Ca-on-Eu antisite, Ca-on-Pb antisite, Eu vacancy, Eu interstitial, Eu-on-Cs antisite, Eu-on-Sr antisite, Eu-on-Ca antisite, Eu-on-Hg antisite, Eu-on-Pb antisite, Hg interstitial, Hg-on-Sr antisite, Hg-on-Ca antisite, Pb vacancy, Pb interstitial, Cl vacancy and Cl interstitial have no usable state. The error bars cover the k-points, and the unfinished relaxation, and leave out the cell's size, the functional and any lower minimum that no start found. The filling of the shells with U wasn't controlled, so part of an energy's change with k may be a change of filling. Spin–orbit coupling is left out. The balance between an ion's charges, and so the levels and chemical potentials, depends on U. Only one of the polymorph's orderings was used, and it stands for orderings with 63% of the weight at 300 K. The ions' moments start with 1 Eu up and 1 Eu down in the cell of 60 atoms, an order taken from the study of its magnetism. A Hubbard term is added, with U − J = 5.7 eV on the f shell of Eu (fitted to give HSE06's gap), in the crystal and in every phase that holds that element.
